# Simulated properties of K16CaPb11Br32O4, polymorph F1 (part 3 of 7)

The nominal charges in K16CaPb11Br32O4 are K +1, Ca +2, Pb +2, Br -1 and O -2. A structure search gave the polymorphs and their orderings their names. Our DFT code, like VASP, is a plane-wave DFT code. These logs supplement a report on the compound, whose other calculations supply the inputs that aren't derived here.

F1-1, one ordering of polymorph F1, as relaxed in r²SCAN+rVV10 with no U, in fractional coordinates:
P1; a 11.716, b 12.006, c 17.185, α 99.7, β 100.9, γ 115.5
K 0.653 0.109 0.617
K 0.877 0.738 0.737
K 0.007 0.112 0.132
K 0.856 0.420 0.368
K 0.696 0.971 0.323
K 0.177 0.820 0.020
K 0.109 0.232 0.950
K 0.030 0.508 0.637
K 0.641 0.102 0.110
K 0.331 0.565 0.341
K 0.880 0.737 0.232
K 0.997 0.098 0.625
K 0.860 0.419 0.865
K 0.708 0.997 0.828
K 0.180 0.821 0.522
K 0.031 0.514 0.131
Ca 0.699 0.748 0.967
Pb 0.465 0.336 0.175
Pb 0.548 0.399 0.973
Pb 0.699 0.757 0.471
Pb 0.455 0.609 0.088
Pb 0.325 0.957 0.321
Pb 0.350 0.550 0.855
Pb 0.454 0.324 0.669
Pb 0.549 0.403 0.474
Pb 0.450 0.604 0.584
Pb 0.328 0.953 0.819
Pb 0.106 0.245 0.446
Br 0.730 0.873 0.649
Br 0.111 0.691 0.322
Br 0.937 0.217 0.288
Br 0.370 0.114 0.022
Br 0.362 0.795 0.197
Br 0.183 0.533 0.975
Br 0.860 0.217 0.499
Br 0.130 0.943 0.689
Br 0.510 0.854 0.937
Br 0.607 0.630 0.284
Br 0.745 0.413 0.176
Br 0.300 0.280 0.837
Br 0.562 0.159 0.291
Br 0.560 0.166 0.793
Br 0.228 0.392 0.153
Br 0.870 0.631 0.521
Br 0.737 0.873 0.137
Br 0.110 0.694 0.824
Br 0.931 0.226 0.772
Br 0.932 0.928 0.933
Br 0.980 0.959 0.418
Br 0.169 0.527 0.478
Br 0.851 0.224 0.007
Br 0.128 0.939 0.184
Br 0.505 0.869 0.443
Br 0.596 0.621 0.788
Br 0.739 0.418 0.672
Br 0.294 0.268 0.343
Br 0.364 0.797 0.696
Br 0.380 0.109 0.524
Br 0.220 0.382 0.652
Br 0.856 0.624 0.017
O 0.515 0.579 0.965
O 0.452 0.417 0.569
O 0.531 0.585 0.474
O 0.472 0.430 0.076
K has 6 to 8 Br/O at 2.84–3.79 Å (uncounted ones from 3.81); Ca has 6 Br/O at 2.22–3.01 Å; Pb has 3 to 6 Br/O at 2.17–3.39 Å (uncounted ones from 3.35).
By those neighbours, the K polyhedra share corners, edges and faces with one another and form a three-dimensional network; no two Ca share an anion; the Pb polyhedra share corners and edges with one another and form isolated groups and chains. All the bonds between cations and anions together form a three-dimensional network.

F1-40, an ordering of polymorph F1, as relaxed in r²SCAN+rVV10 with no U, in fractional coordinates:
P1; a 11.637, b 11.855, c 17.294, α 97.8, β 102.2, γ 115.9
K 0.627 0.087 0.621
K 0.323 0.557 0.846
K 0.878 0.725 0.717
K 0.861 0.468 0.351
K 0.717 0.988 0.336
K 0.168 0.816 0.996
K 0.138 0.234 0.972
K 0.996 0.467 0.613
K 0.622 0.085 0.122
K 0.329 0.560 0.349
K 0.880 0.727 0.215
K 0.864 0.464 0.851
K 0.715 0.990 0.834
K 0.171 0.816 0.500
K 0.142 0.230 0.471
K 0.000 0.480 0.115
Ca 0.024 0.133 0.687
Pb 0.446 0.320 0.169
Pb 0.537 0.402 0.976
Pb 0.706 0.767 0.471
Pb 0.448 0.609 0.087
Pb 0.334 0.969 0.315
Pb 0.024 0.134 0.183
Pb 0.444 0.316 0.668
Pb 0.541 0.404 0.478
Pb 0.699 0.763 0.966
Pb 0.449 0.609 0.589
Pb 0.332 0.974 0.813
Br 0.757 0.894 0.652
Br 0.117 0.678 0.299
Br 0.927 0.244 0.292
Br 0.374 0.110 0.017
Br 0.406 0.846 0.195
Br 0.169 0.533 0.983
Br 0.872 0.149 0.535
Br 0.133 0.965 0.660
Br 0.491 0.870 0.932
Br 0.608 0.600 0.290
Br 0.722 0.402 0.155
Br 0.281 0.250 0.835
Br 0.589 0.194 0.320
Br 0.588 0.195 0.821
Br 0.216 0.391 0.166
Br 0.867 0.628 0.519
Br 0.746 0.887 0.148
Br 0.115 0.677 0.795
Br 0.929 0.243 0.791
Br 0.970 0.924 0.890
Br 0.972 0.921 0.388
Br 0.171 0.530 0.485
Br 0.864 0.161 0.033
Br 0.140 0.949 0.164
Br 0.497 0.868 0.437
Br 0.604 0.600 0.787
Br 0.723 0.401 0.656
Br 0.290 0.256 0.335
Br 0.399 0.852 0.688
Br 0.376 0.110 0.517
Br 0.212 0.377 0.665
Br 0.861 0.627 0.015
O 0.529 0.594 0.980
O 0.427 0.409 0.567
O 0.536 0.597 0.484
O 0.426 0.410 0.067
K has 6 to 8 Br/O at 2.78–3.79 Å; Ca has 6 Br at 2.76–3.10 Å; Pb has 3 to 6 Br/O at 2.20–3.37 Å (uncounted ones from 3.38).
By those neighbours, the K polyhedra share corners, edges and faces with one another and form a three-dimensional network; no two Ca share an anion; the Pb polyhedra share corners and edges with one another and form a three-dimensional network. All the bonds between cations and anions together form a three-dimensional network.

A calculation below may use another cell or other axes, or relax the structure again.

## Permittivity and Born charges: polymorph F1 of K16CaPb11Br32O4

Polymorph F1 of K16CaPb11Br32O4 has several orderings, and each that is calculated stands for those nearest to it. At 300 K, ordering F1-1 (P1) stands for 77% and ordering F1-40 (P1) stands for 23% of the polymorph.

### Ordering F1-1 (P1)

#### The electrons' response

A steady field polarises the electrons while the nuclei stay where they are. Density-functional perturbation theory gives that response, local fields included, here in r²SCAN in our DFT code, starting from a mesh of 2×2×2 k-points. The cell is the one that was relaxed for the vibrations, in r²SCAN+rVV10, and the axes are its Cartesian ones. The gap in this run is 3.69 eV.

It printed the following, with the sites numbered from 0 in the order O1, O2, O3, O4, K1, K2, K3, K4, K5, K6, K7, K8, K9, K10, K11, K12, K13, K14, K15, K16, Ca1, Br1, Br2, Br3, Br4, Br5, Br6, Br7, Br8, Br9, Br10, Br11, Br12, Br13, Br14, Br15, Br16, Br17, Br18, Br19, Br20, Br21, Br22, Br23, Br24, Br25, Br26, Br27, Br28, Br29, Br30, Br31, Br32, Pb1, Pb2, Pb3, Pb4, Pb5, Pb6, Pb7, Pb8, Pb9, Pb10, Pb11.

```
  ε∞ (high-frequency dielectric tensor):
        3.427338    -0.019590    -0.028475
       -0.019590     3.454935     0.054423
       -0.028475     0.054423     3.512136
  Born effective charges Z* (e; rows j = field, columns β = displacement):
    site 0:
        -2.05022    0.13692    0.05795
         0.33144   -2.22198    0.33024
        -0.19552    0.54286   -3.13019
    site 1:
        -1.75112    0.77419    0.55988
         0.58818   -2.77398    1.02141
         0.77223    0.62888   -2.37221
    site 2:
        -1.93677   -0.52698    0.73235
        -0.40342   -3.39807    0.27322
         0.93365    0.59981   -1.69508
    site 3:
        -1.67405    0.95878    0.68326
         0.68702   -2.65673    0.95334
         1.01608    0.74536   -2.84182
    site 4:
         1.28111   -0.08002   -0.12313
        -0.12993    1.22000   -0.01994
        -0.04994    0.06146    1.17831
    site 5:
         1.33060    0.16127    0.08136
         0.16703    1.06380    0.00698
         0.08231    0.00570    1.14319
    site 6:
         1.13570    0.06767    0.11814
         0.05691    1.29824    0.02928
         0.07060   -0.02846    1.31712
    site 7:
         1.41907   -0.04662    0.09334
         0.00934    1.26601    0.03029
         0.12916   -0.04506    1.12590
    site 8:
         1.21433    0.08630    0.10110
         0.05693    1.23620    0.06461
         0.05531    0.10255    1.10513
    site 9:
         1.22416   -0.07193   -0.07726
         0.03809    1.18887   -0.03550
        -0.08165    0.03296    1.34563
    site 10:
         1.15810    0.17759    0.05545
         0.16049    1.19569   -0.00998
         0.04087    0.00896    1.11424
    site 11:
         1.51331   -0.12173   -0.00741
        -0.03743    1.14073    0.11571
         0.03612    0.11444    1.15106
    site 12:
         1.22796   -0.11552   -0.08687
        -0.17397    1.24887    0.01800
        -0.00988    0.04966    1.30806
    site 13:
         1.02566   -0.06455   -0.07049
        -0.07409    1.17180   -0.11524
        -0.03453   -0.10355    1.16334
    site 14:
         1.26990    0.15091    0.06674
         0.10827    1.09272    0.15380
         0.06924    0.07726    1.13204
    site 15:
         1.14588    0.12305    0.03556
         0.10954    1.33144   -0.01260
         0.11832   -0.01616    1.19602
    site 16:
         1.42409    0.06104    0.11476
         0.09476    1.24310    0.02968
         0.02683    0.00683    1.22014
    site 17:
         1.16271    0.03455    0.03340
         0.01124    1.24307    0.01454
        -0.02098    0.05131    1.19230
    site 18:
         1.22595    0.00525   -0.06135
        -0.07657    1.30930   -0.07775
        -0.04694    0.00418    1.26733
    site 19:
         1.53117   -0.00226   -0.04042
         0.06169    1.15007    0.15881
         0.00478    0.10811    1.18302
    site 20:
         2.34407    0.30067    0.09393
         0.23277    2.18935    0.04417
         0.13775   -0.09032    2.31536
    site 21:
        -1.03707   -0.27148    0.14307
        -0.18452   -1.28357   -0.20335
         0.25360   -0.16090   -1.85625
    site 22:
        -1.21086   -0.40519   -0.08302
        -0.27790   -1.81373   -0.03899
         0.01726    0.09434   -0.98986
    site 23:
        -1.18632    0.01077   -0.49335
        -0.03292   -0.83236   -0.00039
        -0.54777    0.10705   -1.89180
    site 24:
        -0.83752    0.25591    0.38518
         0.14166   -1.67394   -0.66138
         0.29386   -0.52195   -2.04704
    site 25:
        -1.39527    0.45250    0.68972
         0.48394   -1.12771   -0.57283
         0.65638   -0.50527   -1.64804
    site 26:
        -1.89889   -0.18391    0.14180
        -0.10063   -0.78164    0.11899
         0.01567    0.08297   -1.57139
    site 27:
        -1.88875   -0.19091    0.27467
        -0.23834   -1.06944    0.07821
         0.29235    0.04576   -1.05324
    site 28:
        -1.42155    0.14860   -0.78299
         0.22497   -0.94924    0.29637
        -0.59274    0.16651   -1.43026
    site 29:
        -1.31952    0.49040   -0.15437
         0.41188   -1.76819   -0.14969
        -0.34044    0.06076   -1.15030
    site 30:
        -0.77688    0.10737    0.21419
        -0.01077   -1.27683   -0.30231
        -0.00507   -0.65145   -2.59959
    site 31:
        -1.90237   -0.35900   -0.12124
        -0.14781   -1.08752    0.07835
        -0.16031    0.02666   -1.02634
    site 32:
        -1.08130    0.23219   -0.23652
         0.18627   -1.56510   -0.03807
        -0.37619   -0.16196   -1.43131
    site 33:
        -1.37043   -0.23241    0.13843
        -0.46538   -1.97264    0.31290
         0.04539    0.19186   -0.97377
    site 34:
        -1.26530   -0.22814    0.12722
        -0.40025   -2.06136    0.30851
         0.06332    0.19020   -1.02487
    site 35:
        -1.71420    0.05685   -0.04440
        -0.03360   -1.22741    0.07395
         0.07789    0.18659   -1.03629
    site 36:
        -2.05146    0.19719   -0.34299
         0.14465   -1.34777    0.08309
        -0.34255    0.09201   -0.92055
    site 37:
        -1.06906   -0.28516    0.01446
        -0.21892   -1.32424   -0.13028
         0.02039   -0.25014   -1.37909
    site 38:
        -1.30219   -0.34067   -0.09317
        -0.34446   -1.83378   -0.04128
        -0.01349    0.17317   -0.98454
    site 39:
        -1.28132   -0.09483   -0.01610
        -0.09871   -1.18312   -0.06211
        -0.05832   -0.08662   -1.29845
    site 40:
        -1.20754   -0.26190   -0.00913
        -0.27970   -1.33156    0.00304
        -0.04981   -0.02384   -1.12620
    site 41:
        -1.04417   -0.22513    0.03864
        -0.26340   -2.35426   -0.20592
         0.01516   -0.20058   -0.89527
    site 42:
        -1.49237    0.01130   -0.30534
         0.19486   -1.72678   -0.30259
        -0.34696   -0.27978   -1.04905
    site 43:
        -1.25862   -0.05004   -0.01224
        -0.03913   -1.27210   -0.00174
         0.00179    0.01329   -1.23905
    site 44:
        -1.41626    0.15241   -0.77344
         0.17654   -0.90428    0.23883
        -0.56522    0.12786   -1.57479
    site 45:
        -1.88617    0.56834   -0.37645
         0.78476   -1.33043    0.28334
        -0.49320    0.33658   -1.14729
    site 46:
        -1.26160   -0.14676    0.26780
        -0.23776   -1.15296   -0.18694
         0.43783   -0.22224   -1.97691
    site 47:
        -1.86180   -0.32468   -0.16268
        -0.21692   -1.06770    0.09995
        -0.14041   -0.00305   -1.03418
    site 48:
        -1.95556   -0.38050    0.26023
        -0.50934   -0.98256   -0.05325
         0.04722    0.00189   -1.46693
    site 49:
        -1.31511    0.43000    0.67239
         0.49771   -1.11863   -0.59475
         0.63111   -0.42600   -1.60320
    site 50:
        -0.89535    0.33311    0.44450
         0.22021   -1.57599   -0.74402
         0.30659   -0.56210   -2.00170
    site 51:
        -1.59281    0.09727   -0.19480
         0.00307   -1.03203   -0.06381
         0.11257   -0.20711   -1.97229
    site 52:
        -1.72338   -0.17222   -0.23787
        -0.11316   -1.15865   -0.02202
        -0.26161   -0.06903   -0.97602
    site 53:
         2.78132   -0.35591   -0.16563
        -0.33570    3.06528   -0.49776
        -0.07387   -0.07405    3.22578
    site 54:
         2.41762   -0.14527   -0.05091
        -0.17252    2.31220   -0.07540
        -0.08634   -0.03965    2.99979
    site 55:
         2.91564    0.11684   -0.08613
         0.17488    2.99084   -0.17220
        -0.13367   -0.48129    3.05165
    site 56:
         2.54444   -0.42398   -0.39749
        -0.36006    2.81091    0.01205
        -0.43852   -0.02041    3.25481
    site 57:
         2.94268   -0.14359    0.13131
         0.00433    3.36136    0.17070
        -0.02156    0.07430    3.17073
    site 58:
         2.52229   -0.24325   -0.33255
        -0.19320    2.86482   -0.02907
        -0.12436   -0.13689    3.41140
    site 59:
         2.73469   -0.49151   -0.14473
        -0.40914    2.86913   -0.52428
        -0.17146   -0.14998    3.12865
    site 60:
         2.27343    0.11333    0.08807
        -0.00120    2.71844    0.18806
        -0.16364    0.14399    2.43568
    site 61:
         2.80695   -0.22598   -0.65785
         0.04126    2.89075   -0.02224
        -0.56159    0.01614    2.51495
    site 62:
         2.67209   -0.04338    0.06199
        -0.04106    3.52281    0.12830
        -0.05007   -0.04348    2.89372
    site 63:
         3.08823    0.44281   -0.17854
         0.21716    3.24246    0.24899
        -0.22301    0.28904    2.86984
  Z* charge neutrality: 3.706e-1 e pre-enforcement
  solved inside a basis spanned on kpoints, on 4×4×4 k-points, taken by the longest dipole's decay: ε∞ is read to err by 1.6e-2, Z* by 1.1e-1 e
```

From the change between its meshes, our DFT code puts the error of ε∞ at 0.016 and that of the charges at 0.11 e.

The principal values of the electronic permittivity ε∞ are 3.417, 3.423 and 3.554, with a mean of 3.465. Their square roots, 1.849, 1.850 and 1.885, are the refractive indices well below the gap and above the vibrations.

#### Born charges

A Born charge Z*(αβ) is the dipole along α that appears for each Å that the atom moves along β, which is also the force along β in a field along α. The charges have to sum to zero over the cell. Our DFT code's raw ones missed that by 0.37 e, which it took off itself. The printed tensors come to the following in e, for one atom of each site:

| Site | Atoms | Mean | Principal values of the symmetric part |
| --- | --- | --- | --- |
| O1 | 1 | -2.467 | -3.32 -2.23 -1.85 |
| O2 | 1 | -2.299 | -3.44 -2.67 -0.79 |
| O3 | 1 | -2.343 | -3.77 -2.29 -0.97 |
| O4 | 1 | -2.391 | -3.61 -2.96 -0.60 |
| K1 | 1 | 1.226 | 1.11 1.18 1.39 |
| K2 | 1 | 1.179 | 0.98 1.13 1.43 |
| K3 | 1 | 1.250 | 1.08 1.30 1.37 |
| K4 | 1 | 1.270 | 1.09 1.26 1.46 |
| K5 | 1 | 1.185 | 1.05 1.15 1.35 |
| K6 | 1 | 1.253 | 1.17 1.20 1.39 |
| K7 | 1 | 1.156 | 1.00 1.12 1.35 |
| K8 | 1 | 1.268 | 1.02 1.25 1.53 |
| K9 | 1 | 1.262 | 1.09 1.28 1.41 |
| K10 | 1 | 1.120 | 0.95 1.13 1.28 |
| K11 | 1 | 1.165 | 0.98 1.12 1.39 |
| K12 | 1 | 1.224 | 1.05 1.23 1.39 |
| K13 | 1 | 1.296 | 1.20 1.22 1.47 |
| K14 | 1 | 1.199 | 1.16 1.18 1.26 |
| K15 | 1 | 1.268 | 1.17 1.30 1.33 |
| K16 | 1 | 1.288 | 1.03 1.30 1.53 |
| Ca1 | 1 | 2.283 | 1.97 2.31 2.57 |
| Br1 | 1 | -1.392 | -1.93 -1.41 -0.83 |
| Br2 | 1 | -1.338 | -1.97 -1.08 -0.97 |
| Br3 | 1 | -1.303 | -2.17 -0.92 -0.82 |
| Br4 | 1 | -1.520 | -2.57 -1.24 -0.75 |
| Br5 | 1 | -1.390 | -2.56 -0.84 -0.77 |
| Br6 | 1 | -1.417 | -1.94 -1.56 -0.75 |
| Br7 | 1 | -1.337 | -2.03 -1.02 -0.97 |
| Br8 | 1 | -1.267 | -2.18 -0.88 -0.73 |
| Br9 | 1 | -1.413 | -2.06 -1.33 -0.85 |
| Br10 | 1 | -1.551 | -2.76 -1.12 -0.77 |
| Br11 | 1 | -1.339 | -1.99 -1.10 -0.92 |
| Br12 | 1 | -1.359 | -1.65 -1.60 -0.83 |
| Br13 | 1 | -1.439 | -2.19 -1.21 -0.91 |
| Br14 | 1 | -1.451 | -2.23 -1.16 -0.97 |
| Br15 | 1 | -1.326 | -1.71 -1.29 -0.97 |
| Br16 | 1 | -1.440 | -2.19 -1.31 -0.82 |
| Br17 | 1 | -1.257 | -1.60 -1.29 -0.89 |
| Br18 | 1 | -1.374 | -2.00 -1.17 -0.95 |
| Br19 | 1 | -1.254 | -1.40 -1.25 -1.11 |
| Br20 | 1 | -1.222 | -1.55 -1.13 -0.99 |
| Br21 | 1 | -1.431 | -2.42 -1.02 -0.85 |
| Br22 | 1 | -1.423 | -1.84 -1.65 -0.78 |
| Br23 | 1 | -1.257 | -1.31 -1.24 -1.22 |
| Br24 | 1 | -1.298 | -2.22 -0.86 -0.82 |
| Br25 | 1 | -1.455 | -2.54 -0.95 -0.87 |
| Br26 | 1 | -1.464 | -2.14 -1.38 -0.87 |
| Br27 | 1 | -1.321 | -1.96 -1.09 -0.91 |
| Br28 | 1 | -1.468 | -2.15 -1.45 -0.80 |
| Br29 | 1 | -1.346 | -2.48 -0.82 -0.74 |
| Br30 | 1 | -1.491 | -2.60 -1.10 -0.77 |
| Br31 | 1 | -1.532 | -1.99 -1.60 -1.01 |
| Br32 | 1 | -1.286 | -1.83 -1.13 -0.90 |
| Pb1 | 1 | 3.024 | 2.46 3.15 3.47 |
| Pb2 | 1 | 2.577 | 2.19 2.53 3.01 |
| Pb3 | 1 | 2.986 | 2.69 2.86 3.41 |
| Pb4 | 1 | 2.870 | 2.15 2.97 3.49 |
| Pb5 | 1 | 3.158 | 2.91 3.14 3.42 |
| Pb6 | 1 | 2.933 | 2.36 2.97 3.47 |
| Pb7 | 1 | 2.911 | 2.22 3.12 3.40 |
| Pb8 | 1 | 2.476 | 2.24 2.39 2.80 |
| Pb9 | 1 | 2.738 | 2.03 2.88 3.30 |
| Pb10 | 1 | 3.030 | 2.67 2.89 3.53 |
| Pb11 | 1 | 3.067 | 2.52 3.16 3.52 |

The mean Born charges are -2.38 on O (nominally -2), +1.23 on K (nominally +1), +2.28 on Ca (nominally +2), -1.38 on Br (nominally -1) and +2.89 on Pb (nominally +2). A Born charge differs from the ion's own charge because electrons shift along the bonds as their lengths change. The nominal charges are only those assumed for the formula, and needn't be the ions' own.

#### The lattice's part

In a slow field the ions move too, along the modes that were calculated for the vibrations at Γ. A mode with the mass-weighted eigenvector e has the dipole p(α) = Σ Z*(αβ) e(β)/√m, summed over the atoms, and adds 4π(e²/4πε₀) p(α) p(β)/(V ω²) to the permittivity, where e²/4πε₀ = 14.400 eV Å.

For the mode that adds most, at 64 cm⁻¹ (A), |p|² is 0.10605 e²/amu, ω² is 0.01506 eV/Å²/amu and V is 2051.26 Å³. So it adds 4π × 14.400 × 0.10605/(2051.26 × 0.01506) = 0.621 to the trace, or 0.207 to the mean. All the real modes that carry a dipole follow.

| cm⁻¹ | Symmetry | Dipole p (e/√amu) | Δε xx | yy | zz | yz | xz | xy | Mean |
| --- | --- | --- | --- | --- | --- | --- | --- | --- | --- |
| 13.5 | A | 0.0000 -0.0295 -0.0130 | 0.000 | 0.115 | 0.022 | 0.050 | 0.000 | 0.000 | 0.046 |
| 19.2 | A | -0.0198 -0.0279 -0.0086 | 0.025 | 0.050 | 0.005 | 0.015 | 0.011 | 0.036 | 0.027 |
| 19.7 | A | 0.0440 0.0148 0.0098 | 0.119 | 0.013 | 0.006 | 0.009 | 0.027 | 0.040 | 0.046 |
| 21.9 | A | -0.0333 -0.0354 0.0399 | 0.055 | 0.062 | 0.080 | -0.070 | -0.066 | 0.059 | 0.066 |
| 23.0 | A | 0.0153 0.0155 0.0419 | 0.011 | 0.011 | 0.080 | 0.030 | 0.029 | 0.011 | 0.034 |
| 25.1 | A | -0.0178 -0.0449 -0.0017 | 0.012 | 0.077 | 0.000 | 0.003 | 0.001 | 0.031 | 0.030 |
| 25.5 | A | -0.0006 0.0140 0.0021 | 0.000 | 0.007 | 0.000 | 0.001 | 0.000 | 0.000 | 0.002 |
| 27.7 | A | 0.0169 0.0725 -0.0027 | 0.009 | 0.165 | 0.000 | -0.006 | -0.001 | 0.038 | 0.058 |
| 29.0 | A | -0.0346 -0.0580 -0.0242 | 0.034 | 0.096 | 0.017 | 0.040 | 0.024 | 0.057 | 0.049 |
| 30.1 | A | -0.0655 -0.0183 -0.0041 | 0.113 | 0.009 | 0.000 | 0.002 | 0.007 | 0.032 | 0.041 |
| 31.5 | A | -0.0295 0.0201 0.0297 | 0.021 | 0.010 | 0.021 | 0.014 | -0.021 | -0.014 | 0.017 |
| 32.1 | A | 0.0033 -0.0570 0.0022 | 0.000 | 0.076 | 0.000 | -0.003 | 0.000 | -0.004 | 0.025 |
| 32.3 | A | 0.0033 0.0622 -0.0104 | 0.000 | 0.089 | 0.002 | -0.015 | -0.001 | 0.005 | 0.031 |
| 33.9 | A | -0.0361 0.0733 -0.0238 | 0.027 | 0.112 | 0.012 | -0.036 | 0.018 | -0.055 | 0.050 |
| 34.9 | A | -0.0495 -0.0778 -0.0277 | 0.048 | 0.119 | 0.015 | 0.042 | 0.027 | 0.076 | 0.061 |
| 36.5 | A | 0.0177 -0.0469 -0.0417 | 0.006 | 0.040 | 0.031 | 0.035 | -0.013 | -0.015 | 0.026 |
| 37.0 | A | -0.0022 0.0660 -0.0902 | 0.000 | 0.076 | 0.142 | -0.104 | 0.003 | -0.003 | 0.073 |
| 37.5 | A | -0.0053 -0.0195 -0.0128 | 0.000 | 0.006 | 0.003 | 0.004 | 0.001 | 0.002 | 0.003 |
| 39.1 | A | 0.0601 -0.0348 -0.0594 | 0.057 | 0.019 | 0.056 | 0.033 | -0.056 | -0.033 | 0.044 |
| 39.6 | A | -0.0075 0.0490 -0.0216 | 0.001 | 0.037 | 0.007 | -0.016 | 0.002 | -0.006 | 0.015 |
| 39.9 | A | 0.0527 -0.0293 0.0560 | 0.042 | 0.013 | 0.047 | -0.025 | 0.044 | -0.023 | 0.034 |
| 40.4 | A | -0.0358 0.0474 0.0171 | 0.019 | 0.033 | 0.004 | 0.012 | -0.009 | -0.025 | 0.019 |
| 41.0 | A | 0.0213 -0.0460 0.0371 | 0.007 | 0.030 | 0.020 | -0.024 | 0.011 | -0.014 | 0.019 |
| 41.5 | A | 0.0182 -0.0467 0.0134 | 0.005 | 0.030 | 0.003 | -0.009 | 0.003 | -0.012 | 0.012 |
| 42.0 | A | -0.0190 0.1182 -0.0498 | 0.005 | 0.190 | 0.034 | -0.080 | 0.013 | -0.031 | 0.076 |
| 42.8 | A | -0.0242 -0.0297 -0.0561 | 0.008 | 0.012 | 0.041 | 0.022 | 0.018 | 0.009 | 0.020 |
| 43.7 | A | 0.0085 0.0269 0.0118 | 0.001 | 0.009 | 0.002 | 0.004 | 0.001 | 0.003 | 0.004 |
| 44.2 | A | 0.0256 -0.0908 -0.0387 | 0.008 | 0.101 | 0.018 | 0.043 | -0.012 | -0.029 | 0.043 |
| 44.4 | A | -0.0231 -0.0136 -0.0417 | 0.006 | 0.002 | 0.021 | 0.007 | 0.012 | 0.004 | 0.010 |
| 45.1 | A | 0.0040 0.0049 0.0724 | 0.000 | 0.000 | 0.062 | 0.004 | 0.003 | 0.000 | 0.021 |
| 45.7 | A | -0.0643 0.0533 -0.0239 | 0.048 | 0.033 | 0.007 | -0.015 | 0.018 | -0.039 | 0.029 |
| 45.9 | A | 0.0438 0.0055 0.0192 | 0.022 | 0.000 | 0.004 | 0.001 | 0.010 | 0.003 | 0.009 |
| 46.6 | A | -0.0243 0.0488 -0.0032 | 0.007 | 0.026 | 0.000 | -0.002 | 0.001 | -0.013 | 0.011 |
| 47.8 | A | 0.1550 -0.1368 0.0077 | 0.252 | 0.197 | 0.001 | -0.011 | 0.013 | -0.223 | 0.150 |
| 47.8 | A | 0.0196 0.0270 -0.0538 | 0.004 | 0.008 | 0.030 | -0.015 | -0.011 | 0.006 | 0.014 |
| 49.1 | A | 0.0255 0.0522 0.0139 | 0.006 | 0.027 | 0.002 | 0.007 | 0.004 | 0.013 | 0.012 |
| 49.5 | A | -0.0168 0.0220 0.0703 | 0.003 | 0.005 | 0.048 | 0.015 | -0.012 | -0.004 | 0.019 |
| 49.9 | A | -0.0076 -0.0360 0.0527 | 0.001 | 0.012 | 0.027 | -0.018 | -0.004 | 0.003 | 0.013 |
| 50.9 | A | 0.0221 0.0300 0.1038 | 0.004 | 0.008 | 0.100 | 0.029 | 0.021 | 0.006 | 0.037 |
| 51.5 | A | 0.0572 0.0714 0.0163 | 0.030 | 0.046 | 0.002 | 0.011 | 0.008 | 0.037 | 0.026 |
| 52.3 | A | -0.0559 -0.0735 -0.0270 | 0.027 | 0.047 | 0.006 | 0.017 | 0.013 | 0.036 | 0.027 |
| 53.7 | A | -0.0435 -0.0319 0.0041 | 0.016 | 0.008 | 0.000 | -0.001 | -0.001 | 0.012 | 0.008 |
| 54.1 | A | -0.0362 -0.0209 -0.0972 | 0.011 | 0.004 | 0.077 | 0.017 | 0.029 | 0.006 | 0.031 |
| 54.8 | A | -0.0330 0.0348 -0.0569 | 0.009 | 0.010 | 0.026 | -0.016 | 0.015 | -0.009 | 0.015 |
| 55.3 | A | 0.0091 -0.1382 0.1930 | 0.001 | 0.150 | 0.292 | -0.209 | 0.014 | -0.010 | 0.148 |
| 55.8 | A | -0.0114 -0.0665 -0.0122 | 0.001 | 0.034 | 0.001 | 0.006 | 0.001 | 0.006 | 0.012 |
| 56.7 | A | 0.0022 -0.1158 0.0712 | 0.000 | 0.100 | 0.038 | -0.061 | 0.001 | -0.002 | 0.046 |
| 57.1 | A | 0.0178 0.1211 -0.0066 | 0.002 | 0.108 | 0.000 | -0.006 | -0.001 | 0.016 | 0.037 |
| 57.7 | A | 0.0420 0.0234 0.0366 | 0.013 | 0.004 | 0.010 | 0.006 | 0.011 | 0.007 | 0.009 |
| 58.7 | A | -0.0386 -0.0109 0.0574 | 0.010 | 0.001 | 0.023 | -0.004 | -0.015 | 0.003 | 0.011 |
| 59.4 | A | 0.0290 0.1146 -0.0767 | 0.006 | 0.089 | 0.040 | -0.060 | -0.015 | 0.023 | 0.045 |
| 59.8 | A | 0.0541 -0.0546 0.1259 | 0.020 | 0.020 | 0.106 | -0.046 | 0.046 | -0.020 | 0.049 |
| 61.4 | A | -0.0320 0.1636 -0.0330 | 0.007 | 0.170 | 0.007 | -0.034 | 0.007 | -0.033 | 0.061 |
| 61.6 | A | -0.0147 0.0961 0.0354 | 0.001 | 0.058 | 0.008 | 0.022 | -0.003 | -0.009 | 0.023 |
| 62.2 | A | 0.0556 -0.0141 0.0445 | 0.019 | 0.001 | 0.012 | -0.004 | 0.015 | -0.005 | 0.011 |
| 62.4 | A | -0.0111 -0.1497 0.1350 | 0.001 | 0.138 | 0.112 | -0.125 | -0.009 | 0.010 | 0.084 |
| 63.2 | A | 0.1067 0.0682 -0.0463 | 0.068 | 0.028 | 0.013 | -0.019 | -0.030 | 0.044 | 0.036 |
| 63.6 | A | 0.1112 0.0024 -0.0856 | 0.073 | 0.000 | 0.043 | -0.001 | -0.056 | 0.002 | 0.039 |
| 64.0 | A | 0.0747 0.2275 -0.2207 | 0.033 | 0.303 | 0.285 | -0.294 | -0.097 | 0.100 | 0.207 |
| 64.8 | A | 0.0663 0.0961 0.2416 | 0.025 | 0.053 | 0.333 | 0.133 | 0.091 | 0.036 | 0.137 |
| 65.5 | A | 0.2413 -0.0391 -0.0739 | 0.326 | 0.009 | 0.031 | 0.016 | -0.100 | -0.053 | 0.122 |
| 66.1 | A | -0.0534 0.0358 0.0557 | 0.016 | 0.007 | 0.017 | 0.011 | -0.016 | -0.010 | 0.013 |
| 66.3 | A | 0.0609 0.0907 0.1036 | 0.020 | 0.045 | 0.059 | 0.051 | 0.034 | 0.030 | 0.041 |
| 68.2 | A | -0.0351 -0.0635 -0.0942 | 0.006 | 0.021 | 0.046 | 0.031 | 0.017 | 0.012 | 0.024 |
| 68.7 | A | -0.0343 -0.0275 0.0372 | 0.006 | 0.004 | 0.007 | -0.005 | -0.006 | 0.005 | 0.006 |
| 69.1 | A | -0.0229 -0.0360 -0.0659 | 0.003 | 0.007 | 0.022 | 0.012 | 0.008 | 0.004 | 0.010 |
| 69.9 | A | -0.0524 0.0647 0.0810 | 0.013 | 0.021 | 0.032 | 0.026 | -0.021 | -0.017 | 0.022 |
| 70.1 | A | 0.0322 0.0938 -0.0686 | 0.005 | 0.043 | 0.023 | -0.031 | -0.011 | 0.015 | 0.024 |
| 70.6 | A | 0.0961 0.0751 0.1180 | 0.044 | 0.027 | 0.067 | 0.043 | 0.054 | 0.035 | 0.046 |
| 71.5 | A | 0.1402 -0.1929 0.0725 | 0.092 | 0.175 | 0.025 | -0.066 | 0.048 | -0.127 | 0.097 |
| 71.9 | A | 0.0747 0.0257 0.0849 | 0.026 | 0.003 | 0.033 | 0.010 | 0.029 | 0.009 | 0.021 |
| 72.3 | A | -0.0925 -0.0647 -0.1442 | 0.039 | 0.019 | 0.096 | 0.043 | 0.061 | 0.027 | 0.051 |
| 72.5 | A | 0.1419 0.0869 0.0102 | 0.092 | 0.034 | 0.000 | 0.004 | 0.007 | 0.056 | 0.042 |
| 72.9 | A | 0.0660 -0.0018 0.0635 | 0.020 | 0.000 | 0.018 | -0.001 | 0.019 | -0.001 | 0.013 |
| 73.2 | A | 0.2682 -0.1636 -0.0158 | 0.322 | 0.120 | 0.001 | 0.012 | -0.019 | -0.196 | 0.148 |
| 74.7 | A | -0.1474 -0.0159 0.1093 | 0.093 | 0.001 | 0.051 | -0.007 | -0.069 | 0.010 | 0.049 |
| 75.5 | A | 0.0716 0.1322 0.0406 | 0.022 | 0.074 | 0.007 | 0.023 | 0.012 | 0.040 | 0.034 |
| 75.6 | A | -0.0865 0.0018 -0.1957 | 0.031 | 0.000 | 0.161 | -0.001 | 0.071 | -0.001 | 0.064 |
| 76.7 | A | -0.1137 -0.2724 -0.0346 | 0.053 | 0.302 | 0.005 | 0.038 | 0.016 | 0.126 | 0.120 |
| 77.1 | A | -0.0229 0.0272 -0.1149 | 0.002 | 0.003 | 0.053 | -0.013 | 0.011 | -0.003 | 0.019 |
| 77.5 | A | -0.0529 -0.0653 -0.1422 | 0.011 | 0.017 | 0.081 | 0.037 | 0.030 | 0.014 | 0.036 |
| 78.4 | A | 0.2603 -0.0541 0.1443 | 0.264 | 0.011 | 0.081 | -0.030 | 0.147 | -0.055 | 0.119 |
| 78.6 | A | 0.0378 0.0567 -0.0677 | 0.006 | 0.012 | 0.018 | -0.015 | -0.010 | 0.008 | 0.012 |
| 79.6 | A | 0.0418 0.2098 -0.0490 | 0.007 | 0.167 | 0.009 | -0.039 | -0.008 | 0.033 | 0.061 |
| 79.9 | A | 0.0264 0.0203 0.0253 | 0.003 | 0.002 | 0.002 | 0.002 | 0.003 | 0.002 | 0.002 |
| 80.9 | A | -0.0874 -0.0580 -0.1746 | 0.028 | 0.012 | 0.112 | 0.037 | 0.056 | 0.019 | 0.051 |
| 81.1 | A | -0.0406 0.0279 0.0018 | 0.006 | 0.003 | 0.000 | 0.000 | 0.000 | -0.004 | 0.003 |
| 81.6 | A | 0.1631 0.0630 -0.2903 | 0.096 | 0.014 | 0.304 | -0.066 | -0.171 | 0.037 | 0.138 |
| 82.3 | A | -0.1288 -0.0069 0.1964 | 0.059 | 0.000 | 0.136 | -0.005 | -0.089 | 0.003 | 0.065 |
| 83.1 | A | -0.1766 -0.2134 0.1288 | 0.108 | 0.158 | 0.058 | -0.095 | -0.079 | 0.131 | 0.108 |
| 83.7 | A | 0.0340 -0.0168 -0.0005 | 0.004 | 0.001 | 0.000 | 0.000 | 0.000 | -0.002 | 0.002 |
| 84.1 | A | 0.0244 0.0716 0.0511 | 0.002 | 0.017 | 0.009 | 0.012 | 0.004 | 0.006 | 0.009 |
| 84.7 | A | 0.1085 0.0589 -0.0213 | 0.039 | 0.012 | 0.002 | -0.004 | -0.008 | 0.021 | 0.018 |
| 84.8 | A | 0.0190 0.1796 -0.1334 | 0.001 | 0.107 | 0.059 | -0.080 | -0.008 | 0.011 | 0.056 |
| 85.7 | A | -0.0468 -0.0409 -0.2279 | 0.007 | 0.005 | 0.170 | 0.030 | 0.035 | 0.006 | 0.061 |
| 87.1 | A | -0.0708 -0.2321 0.0206 | 0.016 | 0.170 | 0.001 | -0.015 | -0.005 | 0.052 | 0.063 |
| 88.1 | A | -0.0205 -0.0145 -0.1232 | 0.001 | 0.001 | 0.047 | 0.006 | 0.008 | 0.001 | 0.016 |
| 88.4 | A | -0.2089 0.2204 0.0021 | 0.134 | 0.149 | 0.000 | 0.001 | -0.001 | -0.141 | 0.094 |
| 89.6 | A | -0.1101 -0.0355 0.0479 | 0.036 | 0.004 | 0.007 | -0.005 | -0.016 | 0.012 | 0.016 |
| 90.3 | A | -0.1908 -0.0799 -0.0754 | 0.107 | 0.019 | 0.017 | 0.018 | 0.042 | 0.045 | 0.048 |
| 90.6 | A | 0.0242 -0.1133 0.2317 | 0.002 | 0.038 | 0.157 | -0.077 | 0.016 | -0.008 | 0.065 |
| 91.6 | A | 0.0426 -0.0014 0.0135 | 0.005 | 0.000 | 0.001 | 0.000 | 0.002 | 0.000 | 0.002 |
| 92.4 | A | -0.2883 0.1030 -0.0558 | 0.233 | 0.030 | 0.009 | -0.016 | 0.045 | -0.083 | 0.091 |
| 93.2 | A | 0.1778 0.2752 0.1632 | 0.087 | 0.209 | 0.074 | 0.124 | 0.080 | 0.135 | 0.123 |
| 93.5 | A | 0.1218 0.0922 0.1097 | 0.041 | 0.023 | 0.033 | 0.028 | 0.037 | 0.031 | 0.032 |
| 93.9 | A | -0.0164 -0.0283 0.0424 | 0.001 | 0.002 | 0.005 | -0.003 | -0.002 | 0.001 | 0.003 |
| 95.0 | A | 0.0359 -0.1757 -0.0033 | 0.003 | 0.082 | 0.000 | 0.002 | 0.000 | -0.017 | 0.028 |
| 95.9 | A | -0.0591 -0.0429 -0.1214 | 0.009 | 0.005 | 0.038 | 0.014 | 0.019 | 0.007 | 0.017 |
| 97.4 | A | 0.1253 -0.0391 -0.1671 | 0.040 | 0.004 | 0.071 | 0.017 | -0.053 | -0.012 | 0.038 |
| 97.7 | A | -0.0685 -0.0596 0.2215 | 0.012 | 0.009 | 0.123 | -0.033 | -0.038 | 0.010 | 0.048 |
| 99.6 | A | 0.0158 -0.0735 -0.0129 | 0.001 | 0.013 | 0.000 | 0.002 | 0.000 | -0.003 | 0.005 |
| 100.8 | A | -0.0170 -0.0503 -0.2437 | 0.001 | 0.006 | 0.140 | 0.029 | 0.010 | 0.002 | 0.049 |
| 101.0 | A | -0.2402 0.0446 0.1195 | 0.136 | 0.005 | 0.034 | 0.013 | -0.067 | -0.025 | 0.058 |
| 101.4 | A | 0.1460 -0.0543 0.0170 | 0.050 | 0.007 | 0.001 | -0.002 | 0.006 | -0.018 | 0.019 |
| 102.1 | A | -0.1878 0.0013 0.1184 | 0.081 | 0.000 | 0.032 | 0.000 | -0.051 | -0.001 | 0.038 |
| 102.8 | A | 0.0385 0.1950 0.2714 | 0.003 | 0.086 | 0.167 | 0.120 | 0.024 | 0.017 | 0.086 |
| 103.6 | A | -0.1632 -0.2231 -0.1272 | 0.060 | 0.111 | 0.036 | 0.063 | 0.046 | 0.081 | 0.069 |
| 104.3 | A | 0.0726 0.1516 -0.0090 | 0.012 | 0.051 | 0.000 | -0.003 | -0.001 | 0.024 | 0.021 |
| 104.9 | A | 0.2254 -0.0424 -0.0843 | 0.111 | 0.004 | 0.016 | 0.008 | -0.041 | -0.021 | 0.043 |
| 106.0 | A | 0.0625 0.1083 -0.0462 | 0.008 | 0.025 | 0.005 | -0.011 | -0.006 | 0.014 | 0.013 |
| 106.7 | A | -0.1162 -0.1742 -0.2117 | 0.028 | 0.064 | 0.094 | 0.078 | 0.052 | 0.043 | 0.062 |
| 107.9 | A | -0.0376 -0.1279 -0.0140 | 0.003 | 0.034 | 0.000 | 0.004 | 0.001 | 0.010 | 0.012 |
| 108.5 | A | 0.0635 -0.0426 -0.1014 | 0.008 | 0.004 | 0.021 | 0.009 | -0.013 | -0.006 | 0.011 |
| 109.1 | A | 0.0751 -0.0160 0.1281 | 0.011 | 0.001 | 0.033 | -0.004 | 0.019 | -0.002 | 0.015 |
| 109.6 | A | -0.1549 -0.0567 -0.0920 | 0.048 | 0.006 | 0.017 | 0.010 | 0.028 | 0.018 | 0.024 |
| 109.8 | A | -0.2726 0.0617 0.0178 | 0.148 | 0.008 | 0.001 | 0.002 | -0.010 | -0.033 | 0.052 |
| 110.9 | A | 0.0559 -0.0288 -0.0503 | 0.006 | 0.002 | 0.005 | 0.003 | -0.005 | -0.003 | 0.004 |
| 111.9 | A | 0.1948 -0.0529 0.1438 | 0.073 | 0.005 | 0.040 | -0.015 | 0.054 | -0.020 | 0.039 |
| 112.8 | A | 0.1456 0.2130 0.0906 | 0.040 | 0.086 | 0.015 | 0.036 | 0.025 | 0.059 | 0.047 |
| 113.2 | A | -0.0638 -0.0212 0.0159 | 0.008 | 0.001 | 0.000 | -0.001 | -0.002 | 0.003 | 0.003 |
| 113.4 | A | 0.1374 -0.0564 0.2040 | 0.035 | 0.006 | 0.078 | -0.021 | 0.052 | -0.014 | 0.040 |
| 115.0 | A | 0.0129 0.2583 0.0464 | 0.000 | 0.121 | 0.004 | 0.022 | 0.001 | 0.006 | 0.042 |
| 115.5 | A | 0.0371 0.1134 -0.0110 | 0.002 | 0.023 | 0.000 | -0.002 | -0.001 | 0.008 | 0.009 |
| 115.8 | A | 0.0247 0.0738 -0.0039 | 0.001 | 0.010 | 0.000 | -0.001 | 0.000 | 0.003 | 0.004 |
| 116.7 | A | 0.1189 -0.0330 -0.1150 | 0.025 | 0.002 | 0.023 | 0.007 | -0.024 | -0.007 | 0.017 |
| 117.4 | A | 0.0304 0.0652 0.2582 | 0.002 | 0.007 | 0.116 | 0.029 | 0.014 | 0.003 | 0.042 |
| 117.9 | A | -0.0680 0.0174 -0.1709 | 0.008 | 0.001 | 0.050 | -0.005 | 0.020 | -0.002 | 0.020 |
| 119.6 | A | 0.2577 0.1559 0.0360 | 0.111 | 0.041 | 0.002 | 0.009 | 0.016 | 0.067 | 0.051 |
| 120.2 | A | -0.2142 0.1064 -0.0647 | 0.076 | 0.019 | 0.007 | -0.011 | 0.023 | -0.038 | 0.034 |
| 120.5 | A | -0.1597 -0.0126 -0.0600 | 0.042 | 0.000 | 0.006 | 0.001 | 0.016 | 0.003 | 0.016 |
| 121.8 | A | 0.0450 -0.2824 -0.1131 | 0.003 | 0.129 | 0.021 | 0.052 | -0.008 | -0.021 | 0.051 |
| 122.2 | A | -0.0997 0.0306 0.1293 | 0.016 | 0.002 | 0.027 | 0.006 | -0.021 | -0.005 | 0.015 |
| 123.7 | A | -0.0121 0.0069 0.0855 | 0.000 | 0.000 | 0.011 | 0.001 | -0.002 | 0.000 | 0.004 |
| 124.1 | A | -0.1340 -0.1135 -0.2611 | 0.028 | 0.020 | 0.106 | 0.046 | 0.055 | 0.024 | 0.051 |
| 124.4 | A | -0.2464 -0.1911 0.1480 | 0.094 | 0.057 | 0.034 | -0.044 | -0.057 | 0.073 | 0.062 |
| 125.0 | A | 0.0295 -0.0540 0.1230 | 0.001 | 0.004 | 0.023 | -0.010 | 0.006 | -0.002 | 0.010 |
| 125.8 | A | 0.0541 0.0595 0.0763 | 0.004 | 0.005 | 0.009 | 0.007 | 0.006 | 0.005 | 0.006 |
| 126.2 | A | 0.0166 -0.0758 0.0174 | 0.000 | 0.009 | 0.000 | -0.002 | 0.000 | -0.002 | 0.003 |
| 127.6 | A | 0.0875 -0.2999 0.1060 | 0.011 | 0.133 | 0.017 | -0.047 | 0.014 | -0.039 | 0.053 |
| 127.9 | A | -0.0280 0.1736 0.1839 | 0.001 | 0.044 | 0.050 | 0.047 | -0.008 | -0.007 | 0.032 |
| 129.0 | A | -0.0046 -0.1184 -0.0376 | 0.000 | 0.020 | 0.002 | 0.006 | 0.000 | 0.001 | 0.007 |
| 130.3 | A | 0.0254 0.0962 -0.1300 | 0.001 | 0.013 | 0.024 | -0.018 | -0.005 | 0.003 | 0.013 |
| 130.8 | A | 0.3764 -0.2148 -0.0678 | 0.199 | 0.065 | 0.006 | 0.020 | -0.036 | -0.113 | 0.090 |
| 130.9 | A | 0.0628 -0.0868 -0.0033 | 0.006 | 0.011 | 0.000 | 0.000 | 0.000 | -0.008 | 0.005 |
| 133.1 | A | 0.0864 -0.1337 -0.1099 | 0.010 | 0.024 | 0.016 | 0.020 | -0.013 | -0.016 | 0.017 |
| 133.7 | A | 0.0164 0.0872 -0.0102 | 0.000 | 0.010 | 0.000 | -0.001 | 0.000 | 0.002 | 0.004 |
| 134.2 | A | -0.0694 -0.0665 0.0102 | 0.006 | 0.006 | 0.000 | -0.001 | -0.001 | 0.006 | 0.004 |
| 137.4 | A | -0.1158 -0.0547 -0.0094 | 0.017 | 0.004 | 0.000 | 0.001 | 0.001 | 0.008 | 0.007 |
| 138.2 | A | -0.0234 0.0548 0.1447 | 0.001 | 0.004 | 0.026 | 0.010 | -0.004 | -0.002 | 0.010 |
| 139.1 | A | -0.0071 -0.0886 0.0067 | 0.000 | 0.010 | 0.000 | -0.001 | 0.000 | 0.001 | 0.003 |
| 140.2 | A | 0.0735 -0.0750 0.1296 | 0.007 | 0.007 | 0.020 | -0.012 | 0.012 | -0.007 | 0.011 |
| 141.4 | A | -0.2278 -0.0708 0.0536 | 0.062 | 0.006 | 0.003 | -0.005 | -0.015 | 0.019 | 0.024 |
| 141.4 | A | -0.2675 0.1244 0.0576 | 0.086 | 0.019 | 0.004 | 0.009 | -0.018 | -0.040 | 0.036 |
| 144.7 | A | -0.0938 -0.0497 -0.0234 | 0.010 | 0.003 | 0.001 | 0.001 | 0.003 | 0.005 | 0.005 |
| 146.9 | A | 0.0996 -0.1253 -0.0136 | 0.011 | 0.017 | 0.000 | 0.002 | -0.002 | -0.014 | 0.010 |
| 147.9 | A | -0.1167 -0.2343 0.0637 | 0.015 | 0.060 | 0.004 | -0.016 | -0.008 | 0.030 | 0.027 |
| 151.4 | A | 0.2533 -0.1922 -0.3306 | 0.067 | 0.039 | 0.114 | 0.066 | -0.088 | -0.051 | 0.073 |
| 153.7 | A | -0.0390 0.1314 0.1270 | 0.002 | 0.018 | 0.016 | 0.017 | -0.005 | -0.005 | 0.012 |
| 154.0 | A | 0.1291 -0.1636 0.0429 | 0.017 | 0.027 | 0.002 | -0.007 | 0.006 | -0.021 | 0.015 |
| 156.6 | A | 0.0533 0.0517 0.1413 | 0.003 | 0.003 | 0.020 | 0.007 | 0.007 | 0.003 | 0.008 |
| 158.9 | A | -0.1680 -0.0270 0.0855 | 0.027 | 0.001 | 0.007 | -0.002 | -0.014 | 0.004 | 0.011 |
| 160.8 | A | 0.0262 -0.0472 0.2154 | 0.001 | 0.002 | 0.043 | -0.009 | 0.005 | -0.001 | 0.015 |
| 163.5 | A | 0.1814 -0.1737 0.0830 | 0.030 | 0.027 | 0.006 | -0.013 | 0.014 | -0.028 | 0.021 |
| 167.9 | A | 0.0361 -0.0325 0.1019 | 0.001 | 0.001 | 0.009 | -0.003 | 0.003 | -0.001 | 0.004 |
| 181.8 | A | -0.1678 0.1160 0.0472 | 0.020 | 0.010 | 0.002 | 0.004 | -0.006 | -0.014 | 0.011 |
| 185.6 | A | -0.1595 0.0282 -0.0562 | 0.018 | 0.001 | 0.002 | -0.001 | 0.006 | -0.003 | 0.007 |
| 195.8 | A | -0.0488 -0.0497 -0.3176 | 0.001 | 0.002 | 0.063 | 0.010 | 0.010 | 0.002 | 0.022 |
| 200.7 | A | -0.0477 -0.0542 0.1808 | 0.001 | 0.002 | 0.019 | -0.006 | -0.005 | 0.002 | 0.008 |
| 222.2 | A | -0.1476 -0.1139 0.0233 | 0.011 | 0.006 | 0.000 | -0.001 | -0.002 | 0.008 | 0.006 |
| 270.1 | A | 0.1343 -0.0870 0.3158 | 0.006 | 0.002 | 0.033 | -0.009 | 0.014 | -0.004 | 0.014 |
| 311.3 | A | 0.3266 -0.1751 -0.2432 | 0.026 | 0.008 | 0.015 | 0.011 | -0.020 | -0.014 | 0.016 |
| 345.6 | A | -0.2243 0.0577 0.3009 | 0.010 | 0.001 | 0.018 | 0.003 | -0.014 | -0.003 | 0.010 |
| 380.8 | A | 0.2738 -0.4008 0.8628 | 0.012 | 0.027 | 0.123 | -0.057 | 0.039 | -0.018 | 0.054 |
| 408.2 | A | -0.2802 -0.6673 0.2285 | 0.011 | 0.064 | 0.008 | -0.022 | -0.009 | 0.027 | 0.028 |
| 459.8 | A | 0.0854 -1.0011 0.2157 | 0.001 | 0.114 | 0.005 | -0.025 | 0.002 | -0.010 | 0.040 |
| 466.5 | A | -0.8610 -0.0276 0.7426 | 0.082 | 0.000 | 0.061 | -0.002 | -0.070 | 0.003 | 0.048 |
| 473.4 | A | 0.2094 -0.7105 -0.0507 | 0.005 | 0.054 | 0.000 | 0.004 | -0.001 | -0.016 | 0.020 |
| 534.8 | A | -0.0045 -0.3634 0.5551 | 0.000 | 0.011 | 0.026 | -0.017 | 0.000 | 0.000 | 0.012 |
| 546.7 | A | -0.1553 -0.0195 -0.1584 | 0.002 | 0.000 | 0.002 | 0.000 | 0.002 | 0.000 | 0.001 |

With ε∞, the static permittivity is:

```
 9.468   0.272   0.248
 0.272  10.797  -0.214
 0.248  -0.214  10.241
```

Its principal values are 9.32, 10.29 and 10.89, with a mean of 10.17, of which the lattice gives 66%. It is the value at fixed cell shape, harmonic and at 0 K.

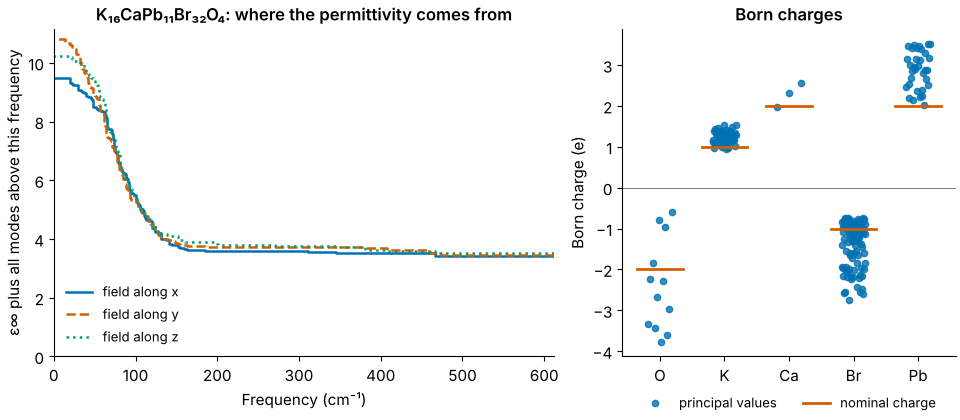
Left: the diagonal entries of the permittivity of ordering F1-1 (P1), as ε∞ plus what each real polar mode adds, summed from the highest mode down, so that they reach the static values at zero frequency. Right: the three principal values of the Born charge of each site, by element.

#### Longitudinal modes

A long longitudinal wave of polarisation carries its own field, which stiffens it. For a wave along the unit vector q, the dynamical matrix gains 4π(e²/4πε₀) (q·p)(q·p)′/(V q·ε∞·q) between any two polar modes. The table has the polar modes' frequencies in cm⁻¹, in order, without that field and for waves along each axis. A row needn't be one mode throughout, since the field mixes them.

| No field | q along x | q along y | q along z |
| --- | --- | --- | --- |
| 13.5 | 13.5 | 13.6 | 13.5 |
| 19.2 | 19.3 | 19.3 | 19.3 |
| 19.7 | 19.9 | 19.7 | 19.7 |
| 21.9 | 22.0 | 22.0 | 22.0 |
| 23.0 | 23.0 | 23.0 | 23.1 |
| 25.1 | 25.1 | 25.1 | 25.1 |
| 25.5 | 25.5 | 25.5 | 25.5 |
| 27.7 | 27.7 | 27.8 | 27.7 |
| 29.0 | 29.1 | 29.1 | 29.0 |
| 30.1 | 30.3 | 30.2 | 30.1 |
| 31.5 | 31.6 | 31.5 | 31.6 |
| 32.1 | 32.1 | 32.1 | 32.1 |
| 32.3 | 32.3 | 32.4 | 32.3 |
| 33.9 | 33.9 | 34.0 | 33.9 |
| 34.9 | 35.0 | 35.1 | 35.0 |
| 36.5 | 36.5 | 36.5 | 36.5 |
| 37.0 | 37.0 | 37.2 | 37.3 |
| 37.5 | 37.5 | 37.5 | 37.5 |
| 39.1 | 39.1 | 39.1 | 39.1 |
| 39.6 | 39.6 | 39.6 | 39.6 |
| 39.9 | 40.0 | 39.9 | 40.0 |
| 40.4 | 40.4 | 40.4 | 40.4 |
| 41.0 | 41.0 | 41.0 | 41.0 |
| 41.5 | 41.5 | 41.5 | 41.5 |
| 42.0 | 42.0 | 42.3 | 42.0 |
| 42.8 | 42.8 | 42.8 | 42.9 |
| 43.7 | 43.7 | 43.7 | 43.7 |
| 44.2 | 44.2 | 44.4 | 44.2 |
| 44.4 | 44.4 | 44.4 | 44.5 |
| 45.1 | 45.1 | 45.1 | 45.2 |
| 45.7 | 45.7 | 45.7 | 45.7 |
| 45.9 | 45.9 | 45.9 | 45.9 |
| 46.6 | 46.6 | 46.7 | 46.6 |
| 47.8 | 47.8 | 47.8 | 47.8 |
| 47.8 | 48.4 | 48.2 | 47.9 |
| 49.1 | 49.1 | 49.2 | 49.1 |
| 49.5 | 49.5 | 49.5 | 49.5 |
| 49.9 | 49.9 | 49.9 | 49.9 |
| 50.9 | 51.0 | 51.0 | 51.1 |
| 51.5 | 51.6 | 51.6 | 51.5 |
| 52.3 | 52.4 | 52.4 | 52.3 |
| 53.7 | 53.8 | 53.7 | 53.7 |
| 54.1 | 54.1 | 54.1 | 54.2 |
| 54.8 | 54.8 | 54.8 | 54.8 |
| 55.3 | 55.3 | 55.5 | 55.8 |
| 55.8 | 55.8 | 55.9 | 55.9 |
| 56.7 | 56.7 | 56.8 | 56.8 |
| 57.1 | 57.1 | 57.4 | 57.1 |
| 57.7 | 57.8 | 57.8 | 57.8 |
| 58.7 | 58.7 | 58.7 | 58.7 |
| 59.4 | 59.4 | 59.5 | 59.4 |
| 59.8 | 59.8 | 59.8 | 60.0 |
| 61.4 | 61.4 | 61.5 | 61.4 |
| 61.6 | 61.6 | 61.8 | 61.6 |
| 62.2 | 62.3 | 62.2 | 62.2 |
| 62.4 | 62.4 | 62.7 | 62.5 |
| 63.2 | 63.3 | 63.3 | 63.2 |
| 63.6 | 63.7 | 63.6 | 63.6 |
| 64.0 | 64.1 | 64.6 | 64.3 |
| 64.8 | 64.8 | 65.3 | 65.4 |
| 65.5 | 66.0 | 65.6 | 65.9 |
| 66.1 | 66.2 | 66.1 | 66.2 |
| 66.3 | 66.6 | 66.7 | 66.9 |
| 68.2 | 68.2 | 68.3 | 68.4 |
| 68.7 | 68.7 | 68.7 | 68.7 |
| 69.1 | 69.1 | 69.1 | 69.2 |
| 69.9 | 69.9 | 69.9 | 70.0 |
| 70.1 | 70.1 | 70.2 | 70.2 |
| 70.6 | 70.7 | 70.7 | 70.9 |
| 71.5 | 71.6 | 71.9 | 71.6 |
| 71.9 | 71.9 | 72.0 | 72.0 |
| 72.3 | 72.3 | 72.3 | 72.5 |
| 72.5 | 72.6 | 72.6 | 72.6 |
| 72.9 | 72.9 | 72.9 | 73.0 |
| 73.2 | 74.1 | 73.7 | 73.2 |
| 74.7 | 75.1 | 74.7 | 74.8 |
| 75.5 | 75.5 | 75.6 | 75.5 |
| 75.6 | 75.9 | 75.6 | 76.1 |
| 76.7 | 76.9 | 77.0 | 76.8 |
| 77.1 | 77.1 | 77.4 | 77.2 |
| 77.5 | 77.5 | 77.9 | 77.8 |
| 78.4 | 78.6 | 78.5 | 78.5 |
| 78.6 | 79.5 | 78.7 | 78.8 |
| 79.6 | 79.7 | 79.9 | 79.7 |
| 79.9 | 80.0 | 80.5 | 79.9 |
| 80.9 | 81.0 | 81.0 | 81.0 |
| 81.1 | 81.1 | 81.2 | 81.1 |
| 81.6 | 81.9 | 81.7 | 82.1 |
| 82.3 | 82.6 | 82.3 | 82.9 |
| 83.1 | 83.7 | 83.6 | 83.7 |
| 83.7 | 83.9 | 83.7 | 83.9 |
| 84.1 | 84.1 | 84.2 | 84.2 |
| 84.7 | 84.8 | 84.7 | 84.7 |
| 84.8 | 85.1 | 85.4 | 85.1 |
| 85.7 | 85.7 | 85.7 | 87.0 |
| 87.1 | 87.1 | 87.7 | 87.2 |
| 88.1 | 88.1 | 88.1 | 88.4 |
| 88.4 | 88.9 | 89.5 | 88.6 |
| 89.6 | 89.7 | 89.7 | 89.6 |
| 90.3 | 90.6 | 90.4 | 90.3 |
| 90.6 | 90.8 | 91.0 | 91.6 |
| 91.6 | 91.6 | 91.6 | 91.7 |
| 92.4 | 92.9 | 92.5 | 92.5 |
| 93.2 | 93.5 | 93.5 | 93.4 |
| 93.5 | 93.9 | 93.9 | 93.9 |
| 93.9 | 94.9 | 94.5 | 94.3 |
| 95.0 | 95.3 | 95.8 | 95.0 |
| 95.9 | 96.0 | 97.0 | 96.1 |
| 97.4 | 97.6 | 97.5 | 97.5 |
| 97.7 | 98.0 | 98.0 | 98.8 |
| 99.6 | 99.6 | 99.7 | 99.6 |
| 100.8 | 100.8 | 100.8 | 101.0 |
| 101.0 | 101.3 | 101.1 | 101.4 |
| 101.4 | 101.7 | 101.4 | 101.6 |
| 102.1 | 102.7 | 102.1 | 102.3 |
| 102.8 | 102.9 | 103.1 | 103.4 |
| 103.6 | 104.0 | 104.0 | 104.3 |
| 104.3 | 104.4 | 104.8 | 104.7 |
| 104.9 | 105.8 | 105.3 | 105.4 |
| 106.0 | 106.2 | 106.2 | 106.0 |
| 106.7 | 107.1 | 107.4 | 107.8 |
| 107.9 | 107.9 | 108.4 | 107.9 |
| 108.5 | 108.6 | 108.9 | 108.7 |
| 109.1 | 109.1 | 109.1 | 109.4 |
| 109.6 | 109.7 | 109.7 | 109.8 |
| 109.8 | 110.8 | 110.0 | 110.3 |
| 110.9 | 111.2 | 111.0 | 111.0 |
| 111.9 | 112.4 | 111.9 | 112.2 |
| 112.8 | 113.1 | 113.2 | 112.9 |
| 113.2 | 113.2 | 113.3 | 113.2 |
| 113.4 | 114.9 | 113.6 | 114.6 |
| 115.0 | 115.0 | 115.4 | 115.1 |
| 115.5 | 115.5 | 115.7 | 115.5 |
| 115.8 | 115.8 | 116.6 | 115.8 |
| 116.7 | 117.0 | 117.0 | 116.8 |
| 117.4 | 117.4 | 117.6 | 117.8 |
| 117.9 | 118.0 | 117.9 | 119.5 |
| 119.6 | 119.9 | 119.9 | 119.8 |
| 120.2 | 120.4 | 120.4 | 120.3 |
| 120.5 | 121.7 | 120.5 | 120.7 |
| 121.8 | 122.0 | 122.2 | 121.9 |
| 122.2 | 122.8 | 123.0 | 122.6 |
| 123.7 | 123.7 | 123.7 | 123.8 |
| 124.1 | 124.1 | 124.1 | 124.3 |
| 124.4 | 125.0 | 124.9 | 124.9 |
| 125.0 | 125.7 | 125.3 | 125.7 |
| 125.8 | 126.2 | 125.8 | 126.2 |
| 126.2 | 126.9 | 126.3 | 126.9 |
| 127.6 | 127.8 | 127.8 | 127.7 |
| 127.9 | 128.0 | 128.9 | 129.0 |
| 129.0 | 129.0 | 129.9 | 129.9 |
| 130.3 | 130.3 | 130.4 | 130.7 |
| 130.8 | 130.9 | 130.8 | 130.9 |
| 130.9 | 132.9 | 132.7 | 132.5 |
| 133.1 | 133.7 | 133.6 | 133.7 |
| 133.7 | 134.1 | 134.2 | 134.2 |
| 134.2 | 136.1 | 137.1 | 135.7 |
| 137.4 | 138.0 | 137.9 | 137.4 |
| 138.2 | 138.3 | 138.5 | 139.1 |
| 139.1 | 139.1 | 139.7 | 139.2 |
| 140.2 | 140.2 | 140.5 | 141.0 |
| 141.4 | 141.4 | 141.4 | 141.4 |
| 141.4 | 144.4 | 143.2 | 142.6 |
| 144.7 | 146.2 | 144.8 | 144.7 |
| 146.9 | 147.4 | 147.1 | 146.9 |
| 147.9 | 149.1 | 149.8 | 148.0 |
| 151.4 | 153.4 | 152.7 | 153.2 |
| 153.7 | 153.8 | 153.8 | 154.0 |
| 154.0 | 156.3 | 156.5 | 155.3 |
| 156.6 | 157.3 | 158.7 | 157.8 |
| 158.9 | 160.7 | 159.5 | 159.2 |
| 160.8 | 161.4 | 161.0 | 163.0 |
| 163.5 | 167.5 | 166.7 | 165.3 |
| 167.9 | 168.8 | 168.1 | 168.9 |
| 181.8 | 182.8 | 182.4 | 181.9 |
| 185.6 | 187.1 | 185.6 | 185.7 |
| 195.8 | 195.9 | 195.8 | 197.9 |
| 200.7 | 200.7 | 200.7 | 202.1 |
| 222.2 | 222.7 | 222.4 | 222.2 |
| 270.1 | 270.4 | 270.2 | 271.5 |
| 311.3 | 312.6 | 311.6 | 311.9 |
| 345.6 | 346.1 | 345.6 | 346.4 |
| 380.8 | 381.5 | 382.0 | 387.7 |
| 408.2 | 408.9 | 411.6 | 408.8 |
| 459.8 | 459.8 | 465.4 | 460.1 |
| 466.5 | 471.6 | 466.5 | 471.2 |
| 473.4 | 474.8 | 480.3 | 473.5 |
| 534.8 | 534.8 | 536.0 | 537.1 |
| 546.7 | 546.9 | 546.7 | 546.9 |

The Lyddane–Sachs–Teller relation checks the bookkeeping: the product of the squared frequencies with the field, over that without it, has to equal ε(0)/ε∞ along q. Along x the product is 2.762, and 9.468/3.427 = 2.762. Along y the product is 3.125, and 10.797/3.455 = 3.125. Along z the product is 2.916, and 10.241/3.512 = 2.916.

Over all directions the highest polar vibration reaches 547 cm⁻¹, against 547 without the field.

#### Error bars

The response was calculated again on the same structure in HSE06, from a mesh of 2×2×1, to see how much rests on the functional. That run printed:

```
  ε∞ (high-frequency dielectric tensor):
        3.356111    -0.017174    -0.017415
       -0.017174     3.378623     0.056932
       -0.017415     0.056932     3.410307
  Born effective charges Z* (e; rows j = field, columns β = displacement):
    site 0:
        -2.08782    0.16893    0.05872
         0.36020   -2.24672    0.33126
        -0.18914    0.53873   -3.16373
    site 1:
        -1.79842    0.78572    0.57519
         0.60084   -2.82487    1.02946
         0.78916    0.65202   -2.42187
    site 2:
        -1.97961   -0.51964    0.74685
        -0.39443   -3.45852    0.28351
         0.93107    0.59201   -1.72672
    site 3:
        -1.71702    0.96948    0.69765
         0.70670   -2.70759    0.96081
         1.02667    0.76434   -2.88004
    site 4:
         1.29619   -0.07673   -0.12281
        -0.12595    1.22670   -0.01407
        -0.04805    0.06612    1.19778
    site 5:
         1.34695    0.16338    0.07699
         0.16563    1.07893    0.00811
         0.07631    0.00483    1.15254
    site 6:
         1.14653    0.07016    0.11434
         0.06058    1.31064    0.03014
         0.06765   -0.02738    1.32509
    site 7:
         1.42697   -0.04036    0.09222
         0.01511    1.27839    0.03537
         0.12704   -0.03886    1.14475
    site 8:
         1.23045    0.09144    0.09884
         0.06339    1.24702    0.06701
         0.05385    0.10303    1.12103
    site 9:
         1.23142   -0.06581   -0.08006
         0.04262    1.20354   -0.03290
        -0.08455    0.03672    1.36227
    site 10:
         1.17301    0.17992    0.04908
         0.16235    1.20704   -0.00811
         0.03302    0.00885    1.13157
    site 11:
         1.52816   -0.11707   -0.01111
        -0.03227    1.14765    0.12041
         0.03122    0.11822    1.16684
    site 12:
         1.24166   -0.11129   -0.09235
        -0.16891    1.25793    0.02161
        -0.01364    0.05306    1.32190
    site 13:
         1.04276   -0.06017   -0.07525
        -0.07024    1.18430   -0.11052
        -0.03927   -0.09777    1.17794
    site 14:
         1.28517    0.15254    0.06266
         0.10850    1.10760    0.15261
         0.06405    0.07479    1.14082
    site 15:
         1.15667    0.12118    0.03127
         0.11053    1.34119   -0.01514
         0.11253   -0.01719    1.20660
    site 16:
         1.43109    0.06619    0.11265
         0.10010    1.25671    0.03544
         0.02557    0.01213    1.23705
    site 17:
         1.17851    0.03966    0.02997
         0.01676    1.25207    0.01573
        -0.02307    0.05015    1.21240
    site 18:
         1.23425    0.01103   -0.06445
        -0.06773    1.32465   -0.07392
        -0.05044    0.00927    1.28364
    site 19:
         1.54503    0.00332   -0.04468
         0.06631    1.15756    0.16245
         0.00145    0.11356    1.19791
    site 20:
         2.33846    0.28660    0.09102
         0.22113    2.17745    0.04785
         0.13562   -0.08339    2.32049
    site 21:
        -1.04915   -0.26963    0.15119
        -0.18065   -1.29205   -0.19386
         0.25179   -0.16019   -1.85897
    site 22:
        -1.21959   -0.40103   -0.08011
        -0.27826   -1.81888   -0.03776
         0.01485    0.09062   -1.00564
    site 23:
        -1.19446    0.01447   -0.49151
        -0.03050   -0.83475   -0.00021
        -0.54306    0.10541   -1.90208
    site 24:
        -0.84688    0.24012    0.37682
         0.13415   -1.66935   -0.65481
         0.29514   -0.52290   -2.04816
    site 25:
        -1.41145    0.45325    0.69273
         0.48127   -1.13062   -0.57887
         0.66243   -0.51575   -1.65960
    site 26:
        -1.90291   -0.18254    0.14032
        -0.10836   -0.80018    0.11362
         0.01258    0.08559   -1.57776
    site 27:
        -1.88385   -0.19173    0.27522
        -0.24139   -1.07519    0.07439
         0.29381    0.04617   -1.06775
    site 28:
        -1.43923    0.15287   -0.78690
         0.22421   -0.94799    0.29745
        -0.60317    0.17377   -1.44835
    site 29:
        -1.32381    0.48069   -0.15838
         0.40578   -1.77184   -0.14668
        -0.33929    0.06016   -1.16052
    site 30:
        -0.78486    0.09844    0.20617
        -0.01730   -1.28070   -0.31143
         0.00010   -0.64562   -2.59689
    site 31:
        -1.91170   -0.36337   -0.11615
        -0.15921   -1.09753    0.07411
        -0.15277    0.02392   -1.03645
    site 32:
        -1.10198    0.22958   -0.24244
         0.18841   -1.57812   -0.04235
        -0.37327   -0.15637   -1.42856
    site 33:
        -1.38107   -0.24372    0.13532
        -0.46756   -1.97739    0.31029
         0.04746    0.19384   -0.97639
    site 34:
        -1.27774   -0.23983    0.12279
        -0.40449   -2.06499    0.30651
         0.06395    0.19287   -1.02417
    site 35:
        -1.72212    0.05797   -0.05239
        -0.02894   -1.23783    0.06939
         0.06969    0.17651   -1.04400
    site 36:
        -2.05913    0.20812   -0.33781
         0.15985   -1.35633    0.08531
        -0.34131    0.09235   -0.93059
    site 37:
        -1.08052   -0.28282    0.01710
        -0.21489   -1.32743   -0.12865
         0.01980   -0.24010   -1.37813
    site 38:
        -1.30602   -0.34261   -0.09346
        -0.34778   -1.83624   -0.03936
        -0.01109    0.16525   -1.00276
    site 39:
        -1.28862   -0.09387   -0.01411
        -0.09977   -1.17900   -0.06716
        -0.05427   -0.08904   -1.31225
    site 40:
        -1.20737   -0.25797   -0.00806
        -0.27714   -1.33441   -0.00123
        -0.04623   -0.02717   -1.13897
    site 41:
        -1.04416   -0.21994    0.03649
        -0.25293   -2.35946   -0.21383
         0.01688   -0.20586   -0.90898
    site 42:
        -1.50008    0.01648   -0.30044
         0.18852   -1.74905   -0.30175
        -0.34346   -0.28193   -1.06313
    site 43:
        -1.26690   -0.05503   -0.00996
        -0.04429   -1.27560   -0.00574
         0.00480    0.01119   -1.25199
    site 44:
        -1.43105    0.15711   -0.77519
         0.17623   -0.90048    0.23866
        -0.57454    0.13563   -1.58937
    site 45:
        -1.90685    0.57087   -0.37868
         0.77948   -1.33536    0.27955
        -0.49556    0.33365   -1.16235
    site 46:
        -1.26608   -0.15390    0.26728
        -0.24619   -1.15154   -0.19078
         0.43584   -0.22089   -1.95678
    site 47:
        -1.86927   -0.33131   -0.15764
        -0.22554   -1.08062    0.09360
        -0.13302   -0.00566   -1.04266
    site 48:
        -1.97348   -0.38507    0.25177
        -0.50718   -0.98678   -0.05086
         0.04681    0.00045   -1.47299
    site 49:
        -1.33308    0.43329    0.67956
         0.49783   -1.12227   -0.60207
         0.64104   -0.43966   -1.61748
    site 50:
        -0.90409    0.31909    0.44146
         0.21226   -1.56929   -0.74118
         0.31280   -0.57064   -2.01556
    site 51:
        -1.60242    0.10265   -0.19645
         0.01066   -1.04095   -0.07067
         0.09471   -0.20389   -1.96132
    site 52:
        -1.72014   -0.16762   -0.23017
        -0.11105   -1.16565   -0.02367
        -0.25369   -0.07113   -0.98891
    site 53:
         2.80409   -0.35715   -0.15917
        -0.33587    3.07285   -0.49541
        -0.07907   -0.09144    3.23309
    site 54:
         2.46034   -0.15565   -0.05277
        -0.17700    2.33197   -0.08108
        -0.09588   -0.04309    3.02505
    site 55:
         2.93411    0.10343   -0.08001
         0.16523    3.01453   -0.17075
        -0.11888   -0.47078    3.05983
    site 56:
         2.56924   -0.43451   -0.39651
        -0.37303    2.84069    0.02147
        -0.43479   -0.02575    3.26723
    site 57:
         2.95804   -0.14388    0.13835
        -0.00111    3.36370    0.16628
        -0.01303    0.06890    3.18489
    site 58:
         2.53951   -0.24694   -0.32291
        -0.20258    2.88276   -0.03386
        -0.12354   -0.13508    3.40228
    site 59:
         2.75665   -0.48861   -0.14263
        -0.41110    2.87881   -0.51912
        -0.17211   -0.15935    3.14334
    site 60:
         2.31794    0.10975    0.08374
        -0.01194    2.73852    0.17683
        -0.18028    0.13906    2.47059
    site 61:
         2.83346   -0.23843   -0.66402
         0.02729    2.92248   -0.01687
        -0.55732    0.01610    2.53912
    site 62:
         2.69445   -0.04256    0.06670
        -0.04417    3.52288    0.12782
        -0.04820   -0.04155    2.91388
    site 63:
         3.09183    0.42301   -0.18185
         0.20786    3.25705    0.23762
        -0.22368    0.27918    2.88197
  Z* charge neutrality: 3.626e-5 e pre-enforcement
```

Its mean ε∞ is 3.3817, and its Born charges differ from the first run's by at most 0.061 e. Our DFT code warns that this run's mesh is coarse for a field.

The mean of ε∞ is 3.46 ± 0.02. Worked out again, it changes by 0.016 with ε∞ raised by the program's estimate of its error. With the field's response in HSE06 instead it is 3.38, which the error bar leaves out.

The mean static permittivity is 10.17 ± 0.43. Worked out again, it changes by 0.012 with every frequency raised by 0.03%, as the tests moved the first frozen mode, with its noise added in quadrature; by 0.425 with the Born charges raised by the program's estimate of their error; by 0.016 with ε∞ raised by the program's estimate of its error. In quadrature those give 0.426. With the field's response in HSE06 instead it is 10.14, which the error bar leaves out.

The error bars are numerical, and rounded up. They leave out the functional's own error, which is usually the larger, and all effects of temperature.

### Ordering F1-40 (P1)

#### The electrons' response

A steady field polarises the electrons while the nuclei stay where they are. Density-functional perturbation theory gives that response, local fields included, here in r²SCAN in our DFT code, starting from a mesh of 2×2×2 k-points. The cell is the one that was relaxed for the vibrations, in r²SCAN+rVV10, and the axes are its Cartesian ones. The gap in this run is 3.49 eV.

It printed the following, with the sites numbered from 0 in the order O1, O2, O3, O4, Pb1, Pb2, Pb3, Pb4, Pb5, Pb6, Pb7, Pb8, Pb9, Pb10, Pb11, K1, K2, K3, K4, K5, K6, K7, K8, K9, K10, K11, K12, K13, K14, K15, K16, Br1, Br2, Br3, Br4, Br5, Br6, Br7, Br8, Br9, Br10, Br11, Br12, Br13, Br14, Br15, Br16, Br17, Br18, Br19, Br20, Br21, Br22, Br23, Br24, Br25, Br26, Br27, Br28, Br29, Br30, Br31, Br32, Ca1.

```
  ε∞ (high-frequency dielectric tensor):
        3.550440    -0.022682     0.017225
       -0.022682     3.529274     0.079767
        0.017225     0.079767     3.600295
  Born effective charges Z* (e; rows j = field, columns β = displacement):
    site 0:
        -2.06898   -0.54166    0.86725
        -0.35587   -3.35306    0.31269
         1.02148    0.63349   -1.77937
    site 1:
        -1.69126    0.70800    0.65160
         0.61498   -2.92345    0.84221
         0.82709    0.70734   -2.55136
    site 2:
        -2.02264   -0.55689    0.82219
        -0.36686   -3.35967    0.28594
         1.04927    0.54977   -1.72342
    site 3:
        -1.74033    0.69523    0.73380
         0.63107   -2.97472    0.89671
         0.80738    0.65402   -2.48604
    site 4:
         2.74931   -0.28223   -0.41670
        -0.05149    2.79662   -0.47593
        -0.34320    0.07990    3.40153
    site 5:
         2.13800   -0.00621   -0.19333
        -0.15455    3.02647    0.22276
        -0.28268    0.11771    2.92978
    site 6:
         3.11963    0.22439   -0.12629
         0.03828    3.20656    0.15379
        -0.26820   -0.20437    3.04217
    site 7:
         2.91379   -0.26862   -0.62109
        -0.06455    3.06742    0.01365
        -0.47349    0.02822    2.54583
    site 8:
         3.11368   -0.19238    0.40811
        -0.22982    3.40018   -0.00294
         0.01108   -0.02929    3.20135
    site 9:
         3.56790    0.27427    0.39544
         0.27897    3.27117    0.33260
         0.82082    0.14943    2.71680
    site 10:
         2.68706   -0.29861   -0.33742
        -0.15254    2.85995   -0.42961
        -0.36889    0.02813    3.45733
    site 11:
         2.12720    0.06238   -0.05252
        -0.13955    2.99377    0.24659
        -0.27232    0.18913    3.08454
    site 12:
         3.02897    0.23235   -0.08397
         0.00070    3.12164    0.23659
        -0.32448   -0.24585    3.15342
    site 13:
         2.76129   -0.36519   -0.51213
        -0.19199    2.80893    0.00846
        -0.42839   -0.01609    2.57714
    site 14:
         3.00872   -0.23399    0.21454
        -0.22059    3.48747    0.16252
        -0.02243    0.04386    3.25941
    site 15:
         1.32124   -0.11287   -0.06704
        -0.18842    1.13847   -0.01360
        -0.07877    0.00623    1.14189
    site 16:
         1.09239   -0.12335   -0.04776
        -0.12826    1.16457    0.03777
        -0.03655    0.02536    1.18775
    site 17:
         1.16258    0.12770    0.06828
         0.12718    1.07453    0.02469
         0.06362    0.05064    1.18110
    site 18:
         1.49514   -0.02676    0.02399
         0.07630    1.26057    0.07221
         0.03760    0.12675    1.20064
    site 19:
         1.30641    0.07043    0.02653
        -0.04765    1.12614   -0.12348
        -0.03834   -0.09491    1.22772
    site 20:
         1.30444   -0.01409   -0.11763
         0.01152    1.21409    0.03633
        -0.02998    0.00924    1.25848
    site 21:
         1.13135    0.10286   -0.01179
         0.13526    1.13492    0.07404
        -0.06812    0.04825    1.18582
    site 22:
         1.56199   -0.13365   -0.02339
        -0.08639    1.22880    0.05529
         0.01952    0.01483    1.06059
    site 23:
         1.36256   -0.09085   -0.06897
        -0.17578    1.11599   -0.03381
        -0.03971    0.01628    1.07204
    site 24:
         1.05398   -0.11192   -0.02012
        -0.13989    1.16809    0.07331
        -0.03652    0.04936    1.15564
    site 25:
         1.12664    0.12367    0.06177
         0.12337    1.11512   -0.00200
         0.06392    0.05018    1.12930
    site 26:
         1.45447    0.00843    0.05579
         0.07865    1.25640    0.06894
         0.06751    0.07717    1.23307
    site 27:
         1.27572    0.02671    0.06845
        -0.05780    1.13522   -0.08955
        -0.06081   -0.02431    1.30269
    site 28:
         1.29177   -0.02032   -0.07094
         0.01409    1.21071    0.00766
        -0.00721    0.01778    1.28119
    site 29:
         1.08927    0.11102    0.01008
         0.13258    1.14741    0.10175
        -0.02641    0.04733    1.20128
    site 30:
         1.51363   -0.15497   -0.02331
        -0.12032    1.24881    0.05004
         0.03139   -0.01715    0.99611
    site 31:
        -1.10630   -0.31677    0.05159
        -0.22941   -1.36412   -0.40973
         0.10573   -0.39422   -1.78420
    site 32:
        -1.20462   -0.31504   -0.15670
        -0.26282   -1.81101   -0.10869
        -0.06094   -0.04902   -0.98410
    site 33:
        -1.70816    0.23311    0.66405
         0.22899   -0.92710   -0.23971
         0.45218   -0.21774   -1.20355
    site 34:
        -0.91182    0.24807    0.45956
         0.18455   -1.61938   -0.63603
         0.35646   -0.43711   -2.04302
    site 35:
        -1.60997    0.33569    0.71147
         0.50143   -1.00474   -0.42356
         0.75045   -0.29886   -1.53358
    site 36:
        -1.82537   -0.02237   -0.41369
        -0.03099   -0.95419    0.00093
        -0.46806   -0.02140   -1.17365
    site 37:
        -1.14761   -0.06425   -0.17843
        -0.00737   -1.17466   -0.02291
        -0.14904    0.02627   -1.36129
    site 38:
        -1.55577    0.29962   -0.53588
         0.28013   -1.13411    0.15261
        -0.43914    0.12417   -1.44179
    site 39:
        -1.94502    0.63705   -0.49239
         0.88354   -1.34730    0.40459
        -0.56164    0.40501   -1.26227
    site 40:
        -0.85446    0.11198    0.21726
         0.01257   -1.36705   -0.52141
         0.11755   -0.83506   -2.49708
    site 41:
        -1.81698   -0.28328   -0.14256
        -0.21089   -1.02677    0.12151
        -0.10274    0.08231   -1.17537
    site 42:
        -1.29906   -0.00352   -0.33687
        -0.15246   -1.19819   -0.34797
        -0.55770   -0.35766   -1.88022
    site 43:
        -1.38110   -0.31468    0.07702
        -0.43123   -1.94090    0.06792
         0.03554    0.03351   -0.98718
    site 44:
        -1.32301   -0.27496    0.04720
        -0.46769   -1.94331    0.02952
        -0.01627   -0.00760   -1.03940
    site 45:
        -1.69307   -0.42079    0.01358
        -0.46850   -1.92631    0.13579
         0.13733    0.18746   -0.78755
    site 46:
        -1.92563    0.24713   -0.23527
         0.13533   -1.33402    0.07249
        -0.31768    0.10508   -0.99568
    site 47:
        -1.25358   -0.65010   -0.04840
        -0.54205   -1.80590   -0.59224
         0.04006   -0.50881   -1.73718
    site 48:
        -1.21170   -0.34527   -0.14279
        -0.24000   -1.79177   -0.11736
        -0.07148   -0.08446   -1.02209
    site 49:
        -1.42450    0.07148    0.21508
         0.08173   -1.08656   -0.11478
         0.17564   -0.12269   -1.21554
    site 50:
        -1.44889   -0.23785    0.13312
        -0.31249   -1.28085    0.06815
         0.08463    0.02648   -1.28015
    site 51:
        -1.43979   -0.24236    0.13276
        -0.31151   -1.29599    0.10465
         0.06908    0.06385   -1.26035
    site 52:
        -1.77694   -0.02081   -0.39801
         0.00391   -0.93687   -0.00106
        -0.48816   -0.06335   -1.19058
    site 53:
        -1.19604    0.10472   -0.52026
         0.04065   -1.04949    0.10020
        -0.45595    0.26746   -1.71270
    site 54:
        -1.84942    0.60759   -0.72145
         0.59712   -1.20361    0.25214
        -0.46086    0.10060   -1.40278
    site 55:
        -1.96334    0.62182   -0.46920
         0.87385   -1.33846    0.39038
        -0.53097    0.39287   -1.24977
    site 56:
        -0.81716    0.11233    0.19483
         0.04163   -1.33302   -0.51526
         0.13374   -0.82441   -2.63826
    site 57:
        -1.77797   -0.25899   -0.18503
        -0.19869   -1.01797    0.10601
        -0.13121    0.09563   -1.27396
    site 58:
        -1.43106   -0.13478   -0.60394
        -0.22445   -1.13755   -0.37310
        -0.77322   -0.44695   -2.19792
    site 59:
        -1.47982    0.29447    0.67045
         0.44856   -0.94820   -0.43107
         0.77658   -0.30005   -1.62821
    site 60:
        -0.89129    0.26616    0.43452
         0.19119   -1.61158   -0.64011
         0.38017   -0.43651   -2.07792
    site 61:
        -1.70573   -0.03608    0.00507
        -0.19665   -1.30267    0.07057
         0.14163    0.17687   -0.88844
    site 62:
        -1.89287    0.27102   -0.23533
         0.14360   -1.33181    0.07481
        -0.31500    0.14931   -0.98028
    site 63:
         2.63215    0.24678    0.17523
         0.24781    2.37628    0.19710
         0.52909    0.08060    2.26159
  Z* charge neutrality: 6.579e-1 e pre-enforcement
  solved inside a basis spanned on kpoints, on 4×4×4 k-points, taken by the longest dipole's decay: ε∞ is read to err by 1.5e-2, Z* by 1.2e-1 e
```

From the change between its meshes, our DFT code puts the error of ε∞ at 0.015 and that of the charges at 0.12 e.

The principal values of the electronic permittivity ε∞ are 3.468, 3.560 and 3.652, with a mean of 3.560. Their square roots, 1.862, 1.887 and 1.911, are the refractive indices well below the gap and above the vibrations.

#### Born charges

A Born charge Z*(αβ) is the dipole along α that appears for each Å that the atom moves along β, which is also the force along β in a field along α. The charges have to sum to zero over the cell. Our DFT code's raw ones missed that by 0.66 e, which it took off itself. The printed tensors come to the following in e, for one atom of each site:

| Site | Atoms | Mean | Principal values of the symmetric part |
| --- | --- | --- | --- |
| O1 | 1 | -2.400 | -3.81 -2.43 -0.97 |
| O2 | 1 | -2.389 | -3.54 -2.81 -0.82 |
| O3 | 1 | -2.369 | -3.77 -2.41 -0.93 |
| O4 | 1 | -2.400 | -3.55 -2.84 -0.81 |
| Pb1 | 1 | 2.982 | 2.42 2.93 3.59 |
| Pb2 | 1 | 2.698 | 2.07 2.83 3.20 |
| Pb3 | 1 | 3.123 | 2.87 3.13 3.37 |
| Pb4 | 1 | 2.842 | 2.15 3.00 3.38 |
| Pb5 | 1 | 3.238 | 2.89 3.27 3.55 |
| Pb6 | 1 | 3.185 | 2.39 3.12 4.05 |
| Pb7 | 1 | 3.001 | 2.38 3.01 3.61 |
| Pb8 | 1 | 2.735 | 2.10 2.82 3.28 |
| Pb9 | 1 | 3.101 | 2.85 3.13 3.33 |
| Pb10 | 1 | 2.716 | 2.14 2.75 3.26 |
| Pb11 | 1 | 3.252 | 2.88 3.29 3.59 |
| K1 | 1 | 1.201 | 1.04 1.14 1.42 |
| K2 | 1 | 1.148 | 1.00 1.16 1.29 |
| K3 | 1 | 1.139 | 0.98 1.13 1.30 |
| K4 | 1 | 1.319 | 1.13 1.33 1.50 |
| K5 | 1 | 1.220 | 1.06 1.29 1.31 |
| K6 | 1 | 1.259 | 1.19 1.23 1.36 |
| K7 | 1 | 1.151 | 0.99 1.21 1.26 |
| K8 | 1 | 1.284 | 1.05 1.20 1.60 |
| K9 | 1 | 1.184 | 1.03 1.09 1.43 |
| K10 | 1 | 1.126 | 0.97 1.12 1.28 |
| K11 | 1 | 1.124 | 0.99 1.11 1.27 |
| K12 | 1 | 1.315 | 1.17 1.29 1.49 |
| K13 | 1 | 1.238 | 1.12 1.28 1.32 |
| K14 | 1 | 1.261 | 1.21 1.25 1.33 |
| K15 | 1 | 1.146 | 0.98 1.17 1.28 |
| K16 | 1 | 1.253 | 0.99 1.19 1.57 |
| Br1 | 1 | -1.418 | -2.03 -1.38 -0.84 |
| Br2 | 1 | -1.333 | -1.94 -1.12 -0.94 |
| Br3 | 1 | -1.280 | -2.15 -0.91 -0.78 |
| Br4 | 1 | -1.525 | -2.54 -1.26 -0.78 |
| Br5 | 1 | -1.383 | -2.51 -0.85 -0.79 |
| Br6 | 1 | -1.318 | -2.05 -0.96 -0.95 |
| Br7 | 1 | -1.228 | -1.45 -1.18 -1.05 |
| Br8 | 1 | -1.377 | -2.09 -1.11 -0.93 |
| Br9 | 1 | -1.518 | -2.76 -0.98 -0.82 |
| Br10 | 1 | -1.573 | -2.83 -1.05 -0.84 |
| Br11 | 1 | -1.340 | -1.90 -1.23 -0.89 |
| Br12 | 1 | -1.459 | -2.24 -1.16 -0.97 |
| Br13 | 1 | -1.436 | -2.13 -1.20 -0.98 |
| Br14 | 1 | -1.435 | -2.12 -1.15 -1.04 |
| Br15 | 1 | -1.469 | -2.29 -1.35 -0.76 |
| Br16 | 1 | -1.418 | -2.06 -1.28 -0.92 |
| Br17 | 1 | -1.599 | -2.49 -1.53 -0.77 |
| Br18 | 1 | -1.342 | -1.93 -1.12 -0.97 |
| Br19 | 1 | -1.242 | -1.58 -1.14 -1.01 |
| Br20 | 1 | -1.337 | -1.69 -1.25 -1.07 |
| Br21 | 1 | -1.332 | -1.69 -1.22 -1.08 |
| Br22 | 1 | -1.301 | -2.02 -0.97 -0.92 |
| Br23 | 1 | -1.319 | -2.04 -1.02 -0.89 |
| Br24 | 1 | -1.485 | -2.53 -1.14 -0.78 |
| Br25 | 1 | -1.517 | -2.73 -0.99 -0.83 |
| Br26 | 1 | -1.596 | -2.94 -1.05 -0.80 |
| Br27 | 1 | -1.357 | -1.87 -1.30 -0.90 |
| Br28 | 1 | -1.589 | -2.73 -1.07 -0.97 |
| Br29 | 1 | -1.352 | -2.46 -0.84 -0.76 |
| Br30 | 1 | -1.527 | -2.56 -1.26 -0.76 |
| Br31 | 1 | -1.299 | -1.75 -1.29 -0.85 |
| Br32 | 1 | -1.402 | -2.04 -1.26 -0.90 |
| Ca1 | 1 | 2.423 | 2.05 2.24 2.98 |

The mean Born charges are -2.39 on O (nominally -2), +2.99 on Pb (nominally +2), +1.21 on K (nominally +1), -1.41 on Br (nominally -1) and +2.42 on Ca (nominally +2). A Born charge differs from the ion's own charge because electrons shift along the bonds as their lengths change. The nominal charges are only those assumed for the formula, and needn't be the ions' own.

#### The lattice's part

In a slow field the ions move too, along the modes that were calculated for the vibrations at Γ. A mode with the mass-weighted eigenvector e has the dipole p(α) = Σ Z*(αβ) e(β)/√m, summed over the atoms, and adds 4π(e²/4πε₀) p(α) p(β)/(V ω²) to the permittivity, where e²/4πε₀ = 14.400 eV Å.

For the mode that adds most, at 34 cm⁻¹ (A), |p|² is 0.05818 e²/amu, ω² is 0.00424 eV/Å²/amu and V is 2021.87 Å³. So it adds 4π × 14.400 × 0.05818/(2021.87 × 0.00424) = 1.227 to the trace, or 0.409 to the mean. All the real modes that carry a dipole follow.

| cm⁻¹ | Symmetry | Dipole p (e/√amu) | Δε xx | yy | zz | yz | xz | xy | Mean |
| --- | --- | --- | --- | --- | --- | --- | --- | --- | --- |
| 17.8 | A | -0.0461 -0.0038 0.0021 | 0.162 | 0.001 | 0.000 | -0.001 | -0.007 | 0.013 | 0.055 |
| 20.4 | A | 0.0830 0.0189 -0.0239 | 0.401 | 0.021 | 0.033 | -0.026 | -0.116 | 0.091 | 0.152 |
| 24.1 | A | -0.0024 -0.0050 -0.0143 | 0.000 | 0.001 | 0.009 | 0.003 | 0.001 | 0.000 | 0.003 |
| 25.1 | A | -0.0280 0.0074 0.0162 | 0.030 | 0.002 | 0.010 | 0.005 | -0.018 | -0.008 | 0.014 |
| 25.3 | A | 0.0298 -0.0304 0.0542 | 0.034 | 0.035 | 0.112 | -0.063 | 0.062 | -0.035 | 0.060 |
| 26.5 | A | -0.0252 0.0276 -0.0037 | 0.022 | 0.026 | 0.000 | -0.004 | 0.003 | -0.024 | 0.016 |
| 27.6 | A | -0.0400 0.0332 -0.0091 | 0.051 | 0.035 | 0.003 | -0.010 | 0.012 | -0.042 | 0.030 |
| 29.3 | A | 0.0076 0.0076 0.0291 | 0.002 | 0.002 | 0.024 | 0.006 | 0.006 | 0.002 | 0.009 |
| 31.1 | A | 0.0572 0.0454 -0.0081 | 0.082 | 0.052 | 0.002 | -0.009 | -0.012 | 0.065 | 0.045 |
| 32.1 | A | 0.0091 0.0377 -0.0014 | 0.002 | 0.034 | 0.000 | -0.001 | 0.000 | 0.008 | 0.012 |
| 32.6 | A | 0.0135 0.0007 0.0161 | 0.004 | 0.000 | 0.006 | 0.000 | 0.005 | 0.000 | 0.003 |
| 34.0 | A | 0.0515 -0.2353 0.0136 | 0.056 | 1.168 | 0.004 | -0.067 | 0.015 | -0.255 | 0.409 |
| 34.7 | A | 0.0300 0.0757 0.0069 | 0.018 | 0.116 | 0.001 | 0.010 | 0.004 | 0.046 | 0.045 |
| 35.4 | A | -0.0691 0.0371 -0.0162 | 0.093 | 0.027 | 0.005 | -0.012 | 0.022 | -0.050 | 0.041 |
| 36.0 | A | 0.0990 -0.0950 0.0548 | 0.184 | 0.170 | 0.057 | -0.098 | 0.102 | -0.177 | 0.137 |
| 36.5 | A | -0.0819 0.0395 -0.0410 | 0.123 | 0.028 | 0.031 | -0.030 | 0.061 | -0.059 | 0.061 |
| 38.1 | A | -0.1099 -0.0964 0.0388 | 0.203 | 0.156 | 0.025 | -0.063 | -0.072 | 0.178 | 0.128 |
| 38.6 | A | -0.0453 -0.0042 -0.0371 | 0.033 | 0.000 | 0.022 | 0.003 | 0.027 | 0.003 | 0.019 |
| 38.8 | A | 0.0843 0.0968 0.0334 | 0.115 | 0.151 | 0.018 | 0.052 | 0.045 | 0.132 | 0.095 |
| 39.5 | A | -0.0114 0.0436 0.0168 | 0.002 | 0.030 | 0.004 | 0.011 | -0.003 | -0.008 | 0.012 |
| 40.0 | A | -0.0102 -0.0163 0.0424 | 0.002 | 0.004 | 0.027 | -0.011 | -0.007 | 0.003 | 0.011 |
| 41.0 | A | -0.0284 -0.0544 0.0890 | 0.012 | 0.043 | 0.115 | -0.070 | -0.037 | 0.022 | 0.056 |
| 41.8 | A | 0.0560 -0.0859 -0.0393 | 0.044 | 0.103 | 0.022 | 0.047 | -0.031 | -0.067 | 0.056 |
| 42.5 | A | -0.0754 0.0097 0.0244 | 0.077 | 0.001 | 0.008 | 0.003 | -0.025 | -0.010 | 0.029 |
| 42.7 | A | 0.0241 0.0821 0.1030 | 0.008 | 0.090 | 0.142 | 0.113 | 0.033 | 0.026 | 0.080 |
| 44.4 | A | -0.0102 0.0459 0.0230 | 0.001 | 0.026 | 0.007 | 0.013 | -0.003 | -0.006 | 0.011 |
| 44.6 | A | 0.0727 -0.0120 -0.0046 | 0.065 | 0.002 | 0.000 | 0.001 | -0.004 | -0.011 | 0.022 |
| 45.0 | A | 0.0080 -0.0533 0.0572 | 0.001 | 0.034 | 0.039 | -0.037 | 0.006 | -0.005 | 0.025 |
| 45.7 | A | -0.1173 0.0171 0.1362 | 0.160 | 0.003 | 0.216 | 0.027 | -0.186 | -0.023 | 0.127 |
| 46.3 | A | -0.0223 0.1108 -0.1653 | 0.006 | 0.139 | 0.310 | -0.208 | 0.042 | -0.028 | 0.152 |
| 47.1 | A | -0.0161 0.0209 -0.1579 | 0.003 | 0.005 | 0.273 | -0.036 | 0.028 | -0.004 | 0.094 |
| 47.4 | A | 0.0120 -0.0578 -0.0139 | 0.002 | 0.036 | 0.002 | 0.009 | -0.002 | -0.008 | 0.013 |
| 48.0 | A | -0.0435 -0.0916 0.0355 | 0.020 | 0.088 | 0.013 | -0.034 | -0.016 | 0.042 | 0.041 |
| 49.0 | A | -0.1475 -0.0298 -0.0259 | 0.221 | 0.009 | 0.007 | 0.008 | 0.039 | 0.045 | 0.079 |
| 50.3 | A | 0.0272 0.0359 -0.0350 | 0.007 | 0.012 | 0.012 | -0.012 | -0.009 | 0.009 | 0.010 |
| 50.6 | A | -0.0847 0.0050 -0.0635 | 0.068 | 0.000 | 0.038 | -0.003 | 0.051 | -0.004 | 0.036 |
| 51.1 | A | 0.0719 -0.0493 0.0398 | 0.048 | 0.023 | 0.015 | -0.018 | 0.027 | -0.033 | 0.029 |
| 51.6 | A | 0.1369 -0.0376 0.0085 | 0.172 | 0.013 | 0.001 | -0.003 | 0.011 | -0.047 | 0.062 |
| 52.4 | A | 0.0410 -0.0197 0.0253 | 0.015 | 0.003 | 0.006 | -0.004 | 0.009 | -0.007 | 0.008 |
| 53.4 | A | -0.0023 -0.0610 0.0769 | 0.000 | 0.032 | 0.050 | -0.040 | -0.002 | 0.001 | 0.027 |
| 53.6 | A | -0.1371 -0.1035 -0.0924 | 0.159 | 0.091 | 0.072 | 0.081 | 0.107 | 0.120 | 0.107 |
| 54.5 | A | 0.0298 0.0583 0.1595 | 0.007 | 0.028 | 0.209 | 0.076 | 0.039 | 0.014 | 0.081 |
| 54.8 | A | -0.0017 0.0031 0.2263 | 0.000 | 0.000 | 0.414 | 0.006 | -0.003 | 0.000 | 0.138 |
| 56.1 | A | 0.0453 -0.1967 -0.0463 | 0.016 | 0.299 | 0.017 | 0.070 | -0.016 | -0.069 | 0.110 |
| 56.6 | A | 0.0683 0.0230 -0.0186 | 0.035 | 0.004 | 0.003 | -0.003 | -0.010 | 0.012 | 0.014 |
| 56.9 | A | 0.0332 0.1850 0.0473 | 0.008 | 0.258 | 0.017 | 0.066 | 0.012 | 0.046 | 0.094 |
| 57.4 | A | -0.0517 0.0412 -0.2209 | 0.020 | 0.013 | 0.360 | -0.067 | 0.084 | -0.016 | 0.131 |
| 58.3 | A | 0.1871 -0.0928 -0.2042 | 0.251 | 0.062 | 0.298 | 0.136 | -0.273 | -0.124 | 0.203 |
| 59.1 | A | 0.0672 0.0346 0.0602 | 0.031 | 0.008 | 0.025 | 0.015 | 0.028 | 0.016 | 0.022 |
| 59.5 | A | -0.1350 -0.0533 0.0273 | 0.125 | 0.020 | 0.005 | -0.010 | -0.025 | 0.049 | 0.050 |
| 59.7 | A | -0.0004 -0.0996 -0.0668 | 0.000 | 0.068 | 0.031 | 0.046 | 0.000 | 0.000 | 0.033 |
| 60.9 | A | -0.0558 0.0038 0.0122 | 0.020 | 0.000 | 0.001 | 0.000 | -0.004 | -0.001 | 0.007 |
| 61.4 | A | -0.1117 0.0497 0.0520 | 0.081 | 0.016 | 0.017 | 0.017 | -0.038 | -0.036 | 0.038 |
| 61.9 | A | -0.0231 -0.1027 -0.1804 | 0.003 | 0.067 | 0.207 | 0.118 | 0.027 | 0.015 | 0.092 |
| 62.1 | A | 0.0641 -0.1609 0.0718 | 0.026 | 0.164 | 0.033 | -0.073 | 0.029 | -0.065 | 0.074 |
| 62.6 | A | -0.0353 -0.0548 -0.0477 | 0.008 | 0.019 | 0.014 | 0.016 | 0.010 | 0.012 | 0.014 |
| 63.3 | A | 0.0030 0.0031 0.0610 | 0.000 | 0.000 | 0.023 | 0.001 | 0.001 | 0.000 | 0.008 |
| 63.6 | A | 0.0674 -0.1538 0.0409 | 0.027 | 0.142 | 0.010 | -0.038 | 0.017 | -0.062 | 0.060 |
| 65.0 | A | -0.0934 0.0609 -0.2103 | 0.050 | 0.021 | 0.254 | -0.074 | 0.113 | -0.033 | 0.109 |
| 65.3 | A | 0.1719 -0.0324 0.1124 | 0.169 | 0.006 | 0.072 | -0.021 | 0.110 | -0.032 | 0.082 |
| 65.7 | A | 0.0893 0.0163 0.0578 | 0.045 | 0.001 | 0.019 | 0.005 | 0.029 | 0.008 | 0.022 |
| 66.3 | A | 0.0167 0.0097 0.0778 | 0.002 | 0.001 | 0.033 | 0.004 | 0.007 | 0.001 | 0.012 |
| 67.0 | A | 0.0479 0.0751 -0.0746 | 0.012 | 0.031 | 0.030 | -0.030 | -0.019 | 0.020 | 0.024 |
| 67.7 | A | -0.0250 0.0142 0.0737 | 0.003 | 0.001 | 0.029 | 0.006 | -0.010 | -0.002 | 0.011 |
| 68.3 | A | 0.1697 -0.1616 0.2395 | 0.150 | 0.136 | 0.299 | -0.202 | 0.212 | -0.143 | 0.195 |
| 68.7 | A | -0.1008 -0.0499 -0.2143 | 0.052 | 0.013 | 0.237 | 0.055 | 0.111 | 0.026 | 0.101 |
| 69.3 | A | 0.0491 -0.0203 0.1030 | 0.012 | 0.002 | 0.054 | -0.011 | 0.026 | -0.005 | 0.023 |
| 70.0 | A | -0.0621 -0.0432 -0.2729 | 0.019 | 0.009 | 0.370 | 0.059 | 0.084 | 0.013 | 0.133 |
| 70.6 | A | 0.0466 -0.1547 -0.1191 | 0.011 | 0.117 | 0.069 | 0.090 | -0.027 | -0.035 | 0.066 |
| 71.0 | A | 0.0843 -0.0560 0.0733 | 0.034 | 0.015 | 0.026 | -0.020 | 0.030 | -0.023 | 0.025 |
| 71.7 | A | -0.2026 0.0298 0.0458 | 0.194 | 0.004 | 0.010 | 0.006 | -0.044 | -0.029 | 0.069 |
| 72.3 | A | -0.1740 0.1267 0.0468 | 0.141 | 0.075 | 0.010 | 0.028 | -0.038 | -0.103 | 0.075 |
| 72.8 | A | -0.0685 -0.0503 -0.0594 | 0.022 | 0.012 | 0.016 | 0.014 | 0.019 | 0.016 | 0.016 |
| 73.0 | A | 0.0184 0.0776 -0.0557 | 0.002 | 0.027 | 0.014 | -0.020 | -0.005 | 0.007 | 0.014 |
| 74.0 | A | 0.0203 0.0727 0.0432 | 0.002 | 0.024 | 0.008 | 0.014 | 0.004 | 0.007 | 0.011 |
| 74.7 | A | -0.1710 -0.0129 0.0096 | 0.128 | 0.001 | 0.000 | -0.001 | -0.007 | 0.010 | 0.043 |
| 75.8 | A | -0.1334 -0.1004 0.1483 | 0.075 | 0.043 | 0.093 | -0.063 | -0.084 | 0.057 | 0.070 |
| 76.3 | A | 0.3471 -0.0688 0.0761 | 0.504 | 0.020 | 0.024 | -0.022 | 0.110 | -0.100 | 0.183 |
| 76.4 | A | 0.0531 -0.0526 -0.0369 | 0.012 | 0.012 | 0.006 | 0.008 | -0.008 | -0.012 | 0.010 |
| 77.4 | A | 0.0774 0.0526 0.1032 | 0.024 | 0.011 | 0.043 | 0.022 | 0.032 | 0.017 | 0.026 |
| 78.8 | A | -0.0641 0.0428 -0.2162 | 0.016 | 0.007 | 0.183 | -0.036 | 0.054 | -0.011 | 0.069 |
| 79.4 | A | 0.0228 -0.0365 -0.0651 | 0.002 | 0.005 | 0.016 | 0.009 | -0.006 | -0.003 | 0.008 |
| 80.1 | A | 0.0757 -0.0017 0.0375 | 0.022 | 0.000 | 0.005 | 0.000 | 0.011 | 0.000 | 0.009 |
| 80.3 | A | -0.1488 -0.1376 -0.1306 | 0.084 | 0.072 | 0.064 | 0.068 | 0.073 | 0.077 | 0.073 |
| 81.3 | A | 0.0994 0.0261 0.2396 | 0.036 | 0.003 | 0.211 | 0.023 | 0.088 | 0.010 | 0.083 |
| 81.9 | A | 0.0200 0.0859 0.1072 | 0.001 | 0.027 | 0.042 | 0.033 | 0.008 | 0.006 | 0.023 |
| 82.0 | A | -0.0352 -0.2155 0.0362 | 0.004 | 0.168 | 0.005 | -0.028 | -0.005 | 0.027 | 0.059 |
| 82.8 | A | 0.0578 0.0338 -0.2315 | 0.012 | 0.004 | 0.190 | -0.028 | -0.047 | 0.007 | 0.069 |
| 82.9 | A | 0.0267 -0.0184 0.1416 | 0.003 | 0.001 | 0.071 | -0.009 | 0.013 | -0.002 | 0.025 |
| 83.7 | A | 0.1154 0.0774 0.0307 | 0.046 | 0.021 | 0.003 | 0.008 | 0.012 | 0.031 | 0.023 |
| 84.3 | A | 0.2120 0.0879 0.2759 | 0.154 | 0.026 | 0.261 | 0.083 | 0.200 | 0.064 | 0.147 |
| 85.6 | A | -0.1810 -0.2207 -0.1779 | 0.109 | 0.162 | 0.105 | 0.130 | 0.107 | 0.133 | 0.125 |
| 86.1 | A | 0.0096 0.0900 -0.0950 | 0.000 | 0.027 | 0.030 | -0.028 | -0.003 | 0.003 | 0.019 |
| 86.3 | A | -0.0631 -0.1571 -0.1421 | 0.013 | 0.081 | 0.066 | 0.073 | 0.029 | 0.032 | 0.053 |
| 86.7 | A | -0.0660 -0.4033 0.0340 | 0.014 | 0.526 | 0.004 | -0.044 | -0.007 | 0.086 | 0.181 |
| 87.9 | A | -0.0005 -0.0971 0.1384 | 0.000 | 0.030 | 0.060 | -0.042 | 0.000 | 0.000 | 0.030 |
| 88.1 | A | 0.0797 -0.1932 0.1129 | 0.020 | 0.117 | 0.040 | -0.068 | 0.028 | -0.048 | 0.059 |
| 89.1 | A | 0.1902 -0.0301 -0.0653 | 0.111 | 0.003 | 0.013 | 0.006 | -0.038 | -0.018 | 0.042 |
| 90.2 | A | -0.1725 0.0803 0.1525 | 0.089 | 0.019 | 0.069 | 0.037 | -0.079 | -0.041 | 0.059 |
| 91.4 | A | -0.1408 0.0366 0.0979 | 0.058 | 0.004 | 0.028 | 0.010 | -0.040 | -0.015 | 0.030 |
| 91.8 | A | -0.1065 0.0762 -0.0172 | 0.033 | 0.017 | 0.001 | -0.004 | 0.005 | -0.023 | 0.017 |
| 92.3 | A | -0.0691 -0.0006 -0.1784 | 0.014 | 0.000 | 0.091 | 0.000 | 0.035 | 0.000 | 0.035 |
| 92.5 | A | 0.0544 0.1497 0.0514 | 0.008 | 0.064 | 0.008 | 0.022 | 0.008 | 0.023 | 0.027 |
| 93.7 | A | 0.0073 0.0484 -0.0585 | 0.000 | 0.006 | 0.009 | -0.008 | -0.001 | 0.001 | 0.005 |
| 93.9 | A | 0.1035 -0.0916 0.0881 | 0.030 | 0.023 | 0.021 | -0.022 | 0.025 | -0.026 | 0.025 |
| 94.8 | A | -0.0316 0.0039 -0.0393 | 0.003 | 0.000 | 0.004 | 0.000 | 0.003 | 0.000 | 0.002 |
| 95.9 | A | -0.0076 0.0056 -0.1619 | 0.000 | 0.000 | 0.069 | -0.002 | 0.003 | 0.000 | 0.023 |
| 97.2 | A | 0.0864 -0.1280 -0.0944 | 0.019 | 0.042 | 0.023 | 0.031 | -0.021 | -0.028 | 0.028 |
| 97.9 | A | 0.0817 0.0586 0.1226 | 0.017 | 0.009 | 0.038 | 0.018 | 0.025 | 0.012 | 0.021 |
| 98.5 | A | -0.0632 -0.0892 0.1858 | 0.010 | 0.020 | 0.087 | -0.042 | -0.029 | 0.014 | 0.039 |
| 99.0 | A | 0.1474 0.0743 0.0188 | 0.054 | 0.014 | 0.001 | 0.003 | 0.007 | 0.027 | 0.023 |
| 99.7 | A | -0.0779 0.1487 -0.0391 | 0.015 | 0.054 | 0.004 | -0.014 | 0.007 | -0.028 | 0.024 |
| 100.4 | A | 0.0505 0.0166 -0.0916 | 0.006 | 0.001 | 0.020 | -0.004 | -0.011 | 0.002 | 0.009 |
| 100.6 | A | 0.0294 -0.0527 0.0038 | 0.002 | 0.007 | 0.000 | 0.000 | 0.000 | -0.004 | 0.003 |
| 102.0 | A | -0.1283 0.0162 -0.0735 | 0.038 | 0.001 | 0.013 | -0.003 | 0.022 | -0.005 | 0.017 |
| 102.5 | A | -0.0717 0.0200 -0.0942 | 0.012 | 0.001 | 0.021 | -0.004 | 0.016 | -0.003 | 0.011 |
| 102.8 | A | -0.0840 0.0255 0.0321 | 0.016 | 0.002 | 0.002 | 0.002 | -0.006 | -0.005 | 0.007 |
| 103.3 | A | 0.2932 0.1258 0.0480 | 0.196 | 0.036 | 0.005 | 0.014 | 0.032 | 0.084 | 0.079 |
| 103.7 | A | 0.0616 0.1396 0.1281 | 0.009 | 0.044 | 0.037 | 0.041 | 0.018 | 0.019 | 0.030 |
| 105.1 | A | -0.1638 0.1326 0.0035 | 0.059 | 0.039 | 0.000 | 0.001 | -0.001 | -0.048 | 0.033 |
| 105.3 | A | -0.4563 0.0674 0.0362 | 0.457 | 0.010 | 0.003 | 0.005 | -0.036 | -0.068 | 0.157 |
| 106.0 | A | -0.0764 0.2464 0.0588 | 0.013 | 0.131 | 0.007 | 0.031 | -0.010 | -0.041 | 0.051 |
| 106.5 | A | 0.0437 -0.0139 0.1708 | 0.004 | 0.000 | 0.063 | -0.005 | 0.016 | -0.001 | 0.022 |
| 107.2 | A | -0.2281 0.0068 0.1055 | 0.110 | 0.000 | 0.024 | 0.002 | -0.051 | -0.003 | 0.045 |
| 108.2 | A | 0.1159 0.0488 -0.0436 | 0.028 | 0.005 | 0.004 | -0.004 | -0.011 | 0.012 | 0.012 |
| 108.9 | A | 0.0590 -0.0086 0.1292 | 0.007 | 0.000 | 0.034 | -0.002 | 0.016 | -0.001 | 0.014 |
| 109.3 | A | 0.0725 0.2890 0.1128 | 0.011 | 0.170 | 0.026 | 0.066 | 0.017 | 0.043 | 0.069 |
| 110.5 | A | -0.1050 -0.1321 0.0784 | 0.022 | 0.035 | 0.012 | -0.021 | -0.016 | 0.028 | 0.023 |
| 111.3 | A | -0.0618 -0.1303 -0.1038 | 0.007 | 0.033 | 0.021 | 0.027 | 0.013 | 0.016 | 0.021 |
| 111.8 | A | -0.0936 -0.0134 -0.0043 | 0.017 | 0.000 | 0.000 | 0.000 | 0.001 | 0.002 | 0.006 |
| 112.5 | A | -0.0261 0.0455 0.0377 | 0.001 | 0.004 | 0.003 | 0.003 | -0.002 | -0.002 | 0.003 |
| 112.6 | A | -0.0694 -0.0307 0.1445 | 0.009 | 0.002 | 0.040 | -0.009 | -0.019 | 0.004 | 0.017 |
| 113.6 | A | -0.1174 -0.1859 0.0155 | 0.026 | 0.065 | 0.000 | -0.005 | -0.003 | 0.041 | 0.031 |
| 114.5 | A | 0.0789 0.0524 -0.2060 | 0.012 | 0.005 | 0.079 | -0.020 | -0.030 | 0.008 | 0.032 |
| 115.1 | A | -0.0019 -0.1512 -0.0976 | 0.000 | 0.042 | 0.018 | 0.027 | 0.000 | 0.001 | 0.020 |
| 117.2 | A | 0.1255 0.2004 0.1314 | 0.028 | 0.071 | 0.031 | 0.047 | 0.029 | 0.045 | 0.043 |
| 117.8 | A | 0.0220 -0.0425 -0.1191 | 0.001 | 0.003 | 0.025 | 0.009 | -0.005 | -0.002 | 0.010 |
| 118.2 | A | 0.0341 -0.1279 0.2443 | 0.002 | 0.028 | 0.104 | -0.054 | 0.015 | -0.008 | 0.045 |
| 119.0 | A | 0.0906 -0.1453 0.1422 | 0.014 | 0.036 | 0.035 | -0.036 | 0.022 | -0.023 | 0.028 |
| 120.5 | A | 0.1137 0.1362 -0.1166 | 0.022 | 0.031 | 0.023 | -0.027 | -0.022 | 0.026 | 0.025 |
| 122.2 | A | 0.0252 -0.0353 -0.0024 | 0.001 | 0.002 | 0.000 | 0.000 | 0.000 | -0.001 | 0.001 |
| 123.2 | A | 0.0296 -0.1384 -0.1227 | 0.001 | 0.031 | 0.024 | 0.027 | -0.006 | -0.007 | 0.019 |
| 123.8 | A | -0.0642 0.0788 0.0705 | 0.007 | 0.010 | 0.008 | 0.009 | -0.007 | -0.008 | 0.008 |
| 124.5 | A | -0.0507 -0.0334 -0.1307 | 0.004 | 0.002 | 0.027 | 0.007 | 0.010 | 0.003 | 0.011 |
| 125.3 | A | -0.0439 -0.0285 -0.1465 | 0.003 | 0.001 | 0.033 | 0.006 | 0.010 | 0.002 | 0.013 |
| 126.2 | A | -0.0102 -0.1639 0.0614 | 0.000 | 0.041 | 0.006 | -0.015 | -0.001 | 0.003 | 0.016 |
| 128.0 | A | -0.1332 0.0185 -0.0535 | 0.026 | 0.001 | 0.004 | -0.001 | 0.011 | -0.004 | 0.010 |
| 128.7 | A | -0.1145 -0.0755 0.0904 | 0.019 | 0.008 | 0.012 | -0.010 | -0.015 | 0.013 | 0.013 |
| 129.2 | A | -0.1633 -0.3513 0.0096 | 0.039 | 0.180 | 0.000 | -0.005 | -0.002 | 0.084 | 0.073 |
| 130.0 | A | -0.1387 0.0061 -0.0498 | 0.028 | 0.000 | 0.004 | 0.000 | 0.010 | -0.001 | 0.010 |
| 131.3 | A | -0.0961 -0.0996 0.0251 | 0.013 | 0.014 | 0.001 | -0.004 | -0.003 | 0.014 | 0.009 |
| 132.0 | A | -0.0045 0.0947 0.0565 | 0.000 | 0.013 | 0.004 | 0.007 | 0.000 | -0.001 | 0.006 |
| 133.0 | A | -0.0631 -0.1373 -0.1271 | 0.005 | 0.026 | 0.022 | 0.024 | 0.011 | 0.012 | 0.018 |
| 133.8 | A | 0.0194 -0.0911 0.0773 | 0.001 | 0.011 | 0.008 | -0.010 | 0.002 | -0.002 | 0.007 |
| 135.0 | A | -0.1357 0.1409 -0.0683 | 0.025 | 0.027 | 0.006 | -0.013 | 0.012 | -0.026 | 0.019 |
| 137.0 | A | 0.1778 -0.1799 -0.0734 | 0.041 | 0.042 | 0.007 | 0.017 | -0.017 | -0.041 | 0.030 |
| 138.2 | A | 0.1125 -0.0994 -0.1025 | 0.016 | 0.013 | 0.013 | 0.013 | -0.015 | -0.014 | 0.014 |
| 139.4 | A | 0.1510 -0.1463 -0.3906 | 0.029 | 0.027 | 0.191 | 0.072 | -0.074 | -0.028 | 0.082 |
| 140.9 | A | -0.1207 0.0009 0.0090 | 0.018 | 0.000 | 0.000 | 0.000 | -0.001 | 0.000 | 0.006 |
| 142.5 | A | -0.0797 -0.1407 0.0480 | 0.008 | 0.024 | 0.003 | -0.008 | -0.005 | 0.013 | 0.011 |
| 144.5 | A | 0.1058 -0.1662 -0.0443 | 0.013 | 0.032 | 0.002 | 0.009 | -0.005 | -0.020 | 0.016 |
| 145.2 | A | 0.0131 0.1156 0.0358 | 0.000 | 0.015 | 0.001 | 0.005 | 0.001 | 0.002 | 0.006 |
| 145.7 | A | -0.3236 0.0275 0.0276 | 0.120 | 0.001 | 0.001 | 0.001 | -0.010 | -0.010 | 0.041 |
| 147.6 | A | 0.2622 -0.0202 -0.2125 | 0.077 | 0.000 | 0.050 | 0.005 | -0.062 | -0.006 | 0.043 |
| 150.0 | A | -0.0860 0.0721 0.0390 | 0.008 | 0.006 | 0.002 | 0.003 | -0.004 | -0.007 | 0.005 |
| 150.6 | A | -0.0145 0.1172 0.0048 | 0.000 | 0.015 | 0.000 | 0.001 | 0.000 | -0.002 | 0.005 |
| 154.0 | A | 0.1041 -0.1057 -0.0805 | 0.011 | 0.011 | 0.007 | 0.009 | -0.009 | -0.011 | 0.010 |
| 155.2 | A | -0.4069 0.0555 -0.0840 | 0.167 | 0.003 | 0.007 | -0.005 | 0.035 | -0.023 | 0.059 |
| 156.8 | A | -0.0886 -0.0150 -0.1253 | 0.008 | 0.000 | 0.016 | 0.002 | 0.011 | 0.001 | 0.008 |
| 159.1 | A | -0.0123 -0.0376 -0.1402 | 0.000 | 0.001 | 0.019 | 0.005 | 0.002 | 0.000 | 0.007 |
| 159.8 | A | -0.1732 0.1425 0.2452 | 0.029 | 0.019 | 0.057 | 0.033 | -0.040 | -0.024 | 0.035 |
| 163.0 | A | -0.0320 0.1856 0.1862 | 0.001 | 0.032 | 0.032 | 0.032 | -0.005 | -0.005 | 0.021 |
| 167.8 | A | 0.1866 0.1806 0.1314 | 0.030 | 0.028 | 0.015 | 0.021 | 0.021 | 0.029 | 0.024 |
| 169.7 | A | -0.0239 -0.1909 0.0647 | 0.000 | 0.031 | 0.004 | -0.010 | -0.001 | 0.004 | 0.012 |
| 177.6 | A | 0.2086 -0.0013 0.1483 | 0.034 | 0.000 | 0.017 | 0.000 | 0.024 | 0.000 | 0.017 |
| 186.6 | A | -0.1083 -0.2950 0.1587 | 0.008 | 0.061 | 0.018 | -0.033 | -0.012 | 0.022 | 0.029 |
| 234.6 | A | -0.0293 -0.1066 -0.0405 | 0.000 | 0.005 | 0.001 | 0.002 | 0.001 | 0.001 | 0.002 |
| 235.7 | A | -0.0013 0.0352 0.0062 | 0.000 | 0.001 | 0.000 | 0.000 | 0.000 | 0.000 | 0.000 |
| 244.7 | A | -0.3338 0.1634 0.1160 | 0.045 | 0.011 | 0.005 | 0.008 | -0.016 | -0.022 | 0.021 |
| 258.3 | A | -0.2105 0.0149 -0.3518 | 0.016 | 0.000 | 0.045 | -0.002 | 0.027 | -0.001 | 0.020 |
| 262.3 | A | 0.1246 -0.0258 0.2164 | 0.005 | 0.000 | 0.017 | -0.002 | 0.010 | -0.001 | 0.007 |
| 345.3 | A | 0.1874 -0.2322 -0.1484 | 0.007 | 0.011 | 0.004 | 0.007 | -0.006 | -0.009 | 0.008 |
| 349.1 | A | -0.1356 0.2011 0.1049 | 0.004 | 0.008 | 0.002 | 0.004 | -0.003 | -0.005 | 0.005 |
| 433.4 | A | 0.8552 0.7894 -1.1500 | 0.095 | 0.081 | 0.171 | -0.118 | -0.127 | 0.087 | 0.116 |
| 441.3 | A | -0.0135 -0.0463 0.0160 | 0.000 | 0.000 | 0.000 | 0.000 | 0.000 | 0.000 | 0.000 |
| 443.3 | A | 0.3778 -1.4123 -0.0073 | 0.018 | 0.247 | 0.000 | 0.001 | 0.000 | -0.066 | 0.088 |
| 447.5 | A | -0.0344 0.0398 -0.0132 | 0.000 | 0.000 | 0.000 | 0.000 | 0.000 | 0.000 | 0.000 |
| 518.4 | A | 0.3996 -0.0859 0.1770 | 0.014 | 0.001 | 0.003 | -0.001 | 0.006 | -0.003 | 0.006 |
| 521.5 | A | -0.1495 0.0252 -0.0681 | 0.002 | 0.000 | 0.000 | 0.000 | 0.001 | 0.000 | 0.001 |

With ε∞, the static permittivity is:

```
11.703  -0.303   0.927
-0.303  11.535   0.187
 0.927   0.187  12.086
```

Its principal values are 10.78, 11.70 and 12.84, with a mean of 11.77, of which the lattice gives 70%. It is the value at fixed cell shape, harmonic and at 0 K.

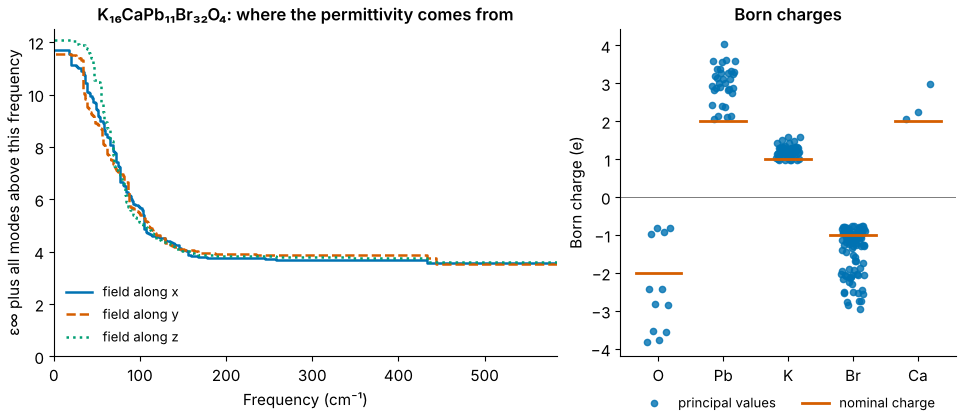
Left: the diagonal entries of the permittivity of ordering F1-40 (P1), as ε∞ plus what each real polar mode adds, summed from the highest mode down, so that they reach the static values at zero frequency. Right: the three principal values of the Born charge of each site, by element.

#### Longitudinal modes

A long longitudinal wave of polarisation carries its own field, which stiffens it. For a wave along the unit vector q, the dynamical matrix gains 4π(e²/4πε₀) (q·p)(q·p)′/(V q·ε∞·q) between any two polar modes. The table has the polar modes' frequencies in cm⁻¹, in order, without that field and for waves along each axis. A row needn't be one mode throughout, since the field mixes them.

| No field | q along x | q along y | q along z |
| --- | --- | --- | --- |
| 17.8 | 17.9 | 17.8 | 17.8 |
| 20.4 | 20.8 | 20.5 | 20.5 |
| 24.1 | 24.1 | 24.1 | 24.1 |
| 25.1 | 25.1 | 25.1 | 25.1 |
| 25.3 | 25.3 | 25.3 | 25.4 |
| 26.5 | 26.5 | 26.5 | 26.5 |
| 27.6 | 27.7 | 27.7 | 27.6 |
| 29.3 | 29.3 | 29.3 | 29.3 |
| 31.1 | 31.2 | 31.1 | 31.1 |
| 32.1 | 32.1 | 32.1 | 32.1 |
| 32.6 | 32.6 | 32.6 | 32.6 |
| 34.0 | 34.0 | 34.6 | 34.0 |
| 34.7 | 34.8 | 35.2 | 34.7 |
| 35.4 | 35.5 | 35.5 | 35.4 |
| 36.0 | 36.1 | 36.3 | 36.0 |
| 36.5 | 36.7 | 36.7 | 36.6 |
| 38.1 | 38.3 | 38.3 | 38.1 |
| 38.6 | 38.7 | 38.6 | 38.6 |
| 38.8 | 39.1 | 39.2 | 38.8 |
| 39.5 | 39.5 | 39.6 | 39.5 |
| 40.0 | 40.0 | 40.0 | 40.0 |
| 41.0 | 41.0 | 41.1 | 41.1 |
| 41.8 | 41.8 | 42.0 | 41.8 |
| 42.5 | 42.6 | 42.5 | 42.5 |
| 42.7 | 42.7 | 42.9 | 42.8 |
| 44.4 | 44.4 | 44.4 | 44.4 |
| 44.6 | 44.7 | 44.6 | 44.6 |
| 45.0 | 45.0 | 45.1 | 45.0 |
| 45.7 | 46.0 | 45.7 | 45.8 |
| 46.3 | 46.3 | 46.6 | 46.6 |
| 47.1 | 47.1 | 47.1 | 47.4 |
| 47.4 | 47.4 | 47.5 | 47.7 |
| 48.0 | 48.1 | 48.3 | 48.1 |
| 49.0 | 49.4 | 49.0 | 49.0 |
| 50.3 | 50.3 | 50.3 | 50.3 |
| 50.6 | 50.7 | 50.6 | 50.6 |
| 51.1 | 51.2 | 51.2 | 51.1 |
| 51.6 | 52.0 | 51.6 | 51.6 |
| 52.4 | 52.5 | 52.4 | 52.4 |
| 53.4 | 53.4 | 53.4 | 53.4 |
| 53.6 | 54.0 | 53.8 | 53.7 |
| 54.5 | 54.5 | 54.5 | 54.6 |
| 54.8 | 54.8 | 54.8 | 55.5 |
| 56.1 | 56.2 | 56.4 | 56.2 |
| 56.6 | 56.7 | 56.6 | 56.6 |
| 56.9 | 56.9 | 57.4 | 56.9 |
| 57.4 | 57.4 | 57.7 | 57.8 |
| 58.3 | 58.7 | 58.6 | 59.0 |
| 59.1 | 59.2 | 59.1 | 59.3 |
| 59.5 | 59.7 | 59.5 | 59.5 |
| 59.7 | 59.9 | 60.0 | 59.9 |
| 60.9 | 60.9 | 60.9 | 60.9 |
| 61.4 | 61.6 | 61.4 | 61.4 |
| 61.9 | 61.9 | 61.9 | 62.0 |
| 62.1 | 62.2 | 62.5 | 62.4 |
| 62.6 | 62.6 | 62.8 | 62.7 |
| 63.3 | 63.3 | 63.3 | 63.4 |
| 63.6 | 63.7 | 64.3 | 63.6 |
| 65.0 | 65.1 | 65.1 | 65.2 |
| 65.3 | 65.5 | 65.3 | 65.6 |
| 65.7 | 66.0 | 65.7 | 65.8 |
| 66.3 | 66.3 | 66.3 | 66.4 |
| 67.0 | 67.0 | 67.1 | 67.0 |
| 67.7 | 67.7 | 67.7 | 67.7 |
| 68.3 | 68.5 | 68.6 | 68.5 |
| 68.7 | 69.0 | 68.9 | 69.2 |
| 69.3 | 69.4 | 69.4 | 69.5 |
| 70.0 | 70.0 | 70.0 | 70.5 |
| 70.6 | 70.6 | 70.9 | 71.0 |
| 71.0 | 71.1 | 71.2 | 71.7 |
| 71.7 | 72.0 | 71.7 | 72.2 |
| 72.3 | 72.7 | 72.6 | 72.6 |
| 72.8 | 73.0 | 72.8 | 72.9 |
| 73.0 | 73.1 | 73.2 | 73.5 |
| 74.0 | 74.0 | 74.1 | 74.1 |
| 74.7 | 74.9 | 74.7 | 74.7 |
| 75.8 | 75.9 | 76.0 | 76.1 |
| 76.3 | 76.4 | 76.4 | 76.4 |
| 76.4 | 77.3 | 76.6 | 76.5 |
| 77.4 | 78.5 | 77.4 | 77.5 |
| 78.8 | 79.1 | 78.8 | 79.2 |
| 79.4 | 79.4 | 79.4 | 79.5 |
| 80.1 | 80.1 | 80.1 | 80.1 |
| 80.3 | 80.9 | 80.5 | 80.5 |
| 81.3 | 81.7 | 81.3 | 81.7 |
| 81.9 | 81.9 | 81.9 | 82.0 |
| 82.0 | 82.1 | 82.5 | 82.1 |
| 82.8 | 82.9 | 82.8 | 82.9 |
| 82.9 | 82.9 | 82.9 | 83.5 |
| 83.7 | 83.8 | 83.7 | 83.7 |
| 84.3 | 84.9 | 84.3 | 85.2 |
| 85.6 | 86.1 | 85.8 | 86.0 |
| 86.1 | 86.2 | 86.1 | 86.2 |
| 86.3 | 86.5 | 86.4 | 86.7 |
| 86.7 | 87.1 | 87.8 | 87.5 |
| 87.9 | 87.9 | 88.0 | 88.0 |
| 88.1 | 88.2 | 89.1 | 89.0 |
| 89.1 | 89.6 | 90.1 | 89.6 |
| 90.2 | 90.8 | 91.2 | 91.0 |
| 91.4 | 91.6 | 91.5 | 91.7 |
| 91.8 | 92.2 | 92.0 | 91.8 |
| 92.3 | 92.5 | 92.3 | 92.5 |
| 92.5 | 93.1 | 93.4 | 93.5 |
| 93.7 | 93.7 | 93.8 | 93.8 |
| 93.9 | 94.4 | 94.8 | 94.6 |
| 94.8 | 94.8 | 95.0 | 94.9 |
| 95.9 | 95.9 | 95.9 | 96.7 |
| 97.2 | 97.3 | 97.6 | 97.4 |
| 97.9 | 98.0 | 98.0 | 98.1 |
| 98.5 | 98.6 | 98.7 | 99.0 |
| 99.0 | 99.3 | 99.1 | 99.6 |
| 99.7 | 99.8 | 100.3 | 100.1 |
| 100.4 | 100.5 | 100.5 | 100.6 |
| 100.6 | 100.6 | 100.8 | 101.3 |
| 102.0 | 102.1 | 102.0 | 102.2 |
| 102.5 | 102.5 | 102.5 | 102.8 |
| 102.8 | 102.9 | 102.8 | 102.9 |
| 103.3 | 103.6 | 103.4 | 103.3 |
| 103.7 | 103.8 | 104.0 | 104.5 |
| 105.1 | 105.1 | 105.2 | 105.1 |
| 105.3 | 106.0 | 105.4 | 105.3 |
| 106.0 | 106.5 | 106.5 | 106.1 |
| 106.5 | 106.9 | 107.1 | 107.0 |
| 107.2 | 108.1 | 107.2 | 107.8 |
| 108.2 | 108.9 | 108.2 | 108.2 |
| 108.9 | 109.2 | 108.9 | 109.1 |
| 109.3 | 110.3 | 110.2 | 110.0 |
| 110.5 | 111.2 | 111.0 | 110.7 |
| 111.3 | 111.6 | 111.8 | 111.6 |
| 111.8 | 112.4 | 112.1 | 111.8 |
| 112.5 | 112.5 | 112.5 | 112.5 |
| 112.6 | 113.3 | 112.7 | 113.1 |
| 113.6 | 114.4 | 114.3 | 113.6 |
| 114.5 | 115.1 | 114.6 | 115.0 |
| 115.1 | 116.4 | 115.9 | 115.8 |
| 117.2 | 117.8 | 117.8 | 117.4 |
| 117.8 | 118.1 | 117.9 | 117.9 |
| 118.2 | 118.5 | 118.6 | 118.8 |
| 119.0 | 119.8 | 119.9 | 120.2 |
| 120.5 | 121.8 | 121.6 | 122.1 |
| 122.2 | 122.3 | 122.2 | 122.2 |
| 123.2 | 123.3 | 123.6 | 123.6 |
| 123.8 | 124.0 | 124.2 | 124.0 |
| 124.5 | 124.6 | 124.5 | 124.9 |
| 125.3 | 125.4 | 125.3 | 126.1 |
| 126.2 | 126.2 | 126.8 | 127.5 |
| 128.0 | 128.2 | 128.0 | 128.2 |
| 128.7 | 128.9 | 128.7 | 129.2 |
| 129.2 | 129.7 | 130.0 | 129.5 |
| 130.0 | 130.9 | 131.0 | 130.3 |
| 131.3 | 132.0 | 131.8 | 131.3 |
| 132.0 | 132.0 | 132.5 | 132.1 |
| 133.0 | 133.2 | 133.6 | 133.4 |
| 133.8 | 133.8 | 134.4 | 134.1 |
| 135.0 | 135.4 | 136.0 | 135.2 |
| 137.0 | 137.6 | 137.9 | 137.1 |
| 138.2 | 138.6 | 138.8 | 138.3 |
| 139.4 | 140.0 | 140.9 | 140.9 |
| 140.9 | 141.3 | 141.2 | 142.4 |
| 142.5 | 142.6 | 143.4 | 144.2 |
| 144.5 | 144.6 | 145.0 | 144.9 |
| 145.2 | 145.2 | 145.7 | 145.4 |
| 145.7 | 146.8 | 147.5 | 145.8 |
| 147.6 | 149.7 | 148.2 | 149.8 |
| 150.0 | 150.5 | 150.1 | 150.5 |
| 150.6 | 150.9 | 151.8 | 150.9 |
| 154.0 | 154.0 | 154.6 | 154.2 |
| 155.2 | 156.7 | 155.5 | 155.4 |
| 156.8 | 159.0 | 156.8 | 157.2 |
| 159.1 | 159.1 | 159.1 | 159.2 |
| 159.8 | 162.9 | 160.5 | 161.8 |
| 163.0 | 165.2 | 164.2 | 166.0 |
| 167.8 | 169.7 | 168.5 | 169.2 |
| 169.7 | 171.6 | 172.3 | 170.8 |
| 177.6 | 180.7 | 177.6 | 178.8 |
| 186.6 | 187.3 | 189.5 | 187.6 |
| 234.6 | 234.6 | 234.8 | 234.6 |
| 235.7 | 235.7 | 235.8 | 235.7 |
| 244.7 | 246.7 | 245.2 | 244.9 |
| 258.3 | 259.1 | 258.3 | 259.8 |
| 262.3 | 262.7 | 262.3 | 263.5 |
| 345.3 | 345.6 | 345.7 | 345.5 |
| 349.1 | 349.3 | 349.5 | 349.2 |
| 433.4 | 438.4 | 435.2 | 441.3 |
| 441.3 | 441.3 | 441.3 | 443.3 |
| 443.3 | 445.7 | 447.5 | 444.6 |
| 447.5 | 447.6 | 463.2 | 447.5 |
| 518.4 | 519.5 | 518.4 | 518.6 |
| 521.5 | 521.8 | 521.5 | 521.5 |

The Lyddane–Sachs–Teller relation checks the bookkeeping: the product of the squared frequencies with the field, over that without it, has to equal ε(0)/ε∞ along q. Along x the product is 3.296, and 11.703/3.550 = 3.296. Along y the product is 3.268, and 11.535/3.529 = 3.268. Along z the product is 3.357, and 12.086/3.600 = 3.357.

Over all directions the highest polar vibration reaches 522 cm⁻¹, against 521 without the field.

#### Error bars

The response was calculated again on the same structure in HSE06, from a mesh of 2×2×1, to see how much rests on the functional. That run printed:

```
  ε∞ (high-frequency dielectric tensor):
        3.469853    -0.021915     0.023246
       -0.021915     3.443058     0.080847
        0.023246     0.080847     3.493447
  Born effective charges Z* (e; rows j = field, columns β = displacement):
    site 0:
        -2.11908   -0.53644    0.88608
        -0.35207   -3.40234    0.31561
         1.02715    0.62266   -1.81084
    site 1:
        -1.74674    0.71457    0.66712
         0.62488   -2.96686    0.83930
         0.84563    0.71877   -2.59035
    site 2:
        -2.07359   -0.55155    0.83906
        -0.36189   -3.40611    0.28926
         1.05451    0.54283   -1.75547
    site 3:
        -1.79878    0.70417    0.74990
         0.63619   -3.01721    0.89308
         0.82647    0.66558   -2.52817
    site 4:
         2.78048   -0.27560   -0.41499
        -0.05444    2.79594   -0.46531
        -0.34208    0.06440    3.40520
    site 5:
         2.18110   -0.00716   -0.20325
        -0.15823    3.04386    0.21329
        -0.29307    0.11571    2.94307
    site 6:
         3.14089    0.21590   -0.13129
         0.03151    3.21458    0.15332
        -0.25900   -0.19497    3.04121
    site 7:
         2.94207   -0.27780   -0.63119
        -0.07014    3.09949    0.02246
        -0.47162    0.03317    2.57060
    site 8:
         3.13512   -0.18236    0.39361
        -0.22248    3.39142    0.00341
         0.00564   -0.02618    3.21263
    site 9:
         3.59362    0.25120    0.38373
         0.26730    3.26734    0.32309
         0.80046    0.14914    2.73077
    site 10:
         2.71882   -0.29268   -0.33819
        -0.15475    2.86170   -0.42249
        -0.36613    0.01738    3.46041
    site 11:
         2.17364    0.05885   -0.06020
        -0.14391    3.00918    0.23836
        -0.27925    0.18626    3.09625
    site 12:
         3.04970    0.22629   -0.09074
        -0.00567    3.13398    0.23652
        -0.31285   -0.23333    3.14909
    site 13:
         2.78684   -0.37582   -0.52101
        -0.19844    2.83817    0.01630
        -0.42683   -0.01211    2.60242
    site 14:
         3.02683   -0.22514    0.20172
        -0.21231    3.47776    0.16244
        -0.02704    0.04483    3.26402
    site 15:
         1.33114   -0.11269   -0.06435
        -0.18642    1.15719   -0.01281
        -0.07358    0.00709    1.15824
    site 16:
         1.10517   -0.12467   -0.04736
        -0.12922    1.18260    0.04064
        -0.03762    0.02903    1.19924
    site 17:
         1.17193    0.12359    0.06622
         0.11997    1.09643    0.02519
         0.05980    0.04867    1.19390
    site 18:
         1.50029   -0.02270    0.02613
         0.08159    1.27854    0.07460
         0.03710    0.12984    1.21861
    site 19:
         1.31959    0.06971    0.02887
        -0.04457    1.14122   -0.12385
        -0.03461   -0.09843    1.24413
    site 20:
         1.30975   -0.01509   -0.11622
         0.01199    1.23936    0.03716
        -0.02995    0.01044    1.27003
    site 21:
         1.14497    0.09927   -0.01333
         0.13284    1.15258    0.07482
        -0.07148    0.05067    1.20121
    site 22:
         1.56972   -0.13515   -0.02077
        -0.08817    1.24326    0.05284
         0.01661    0.01289    1.07265
    site 23:
         1.37180   -0.09005   -0.06664
        -0.17340    1.13469   -0.03358
        -0.03613    0.01513    1.08862
    site 24:
         1.06657   -0.11310   -0.01924
        -0.14085    1.18540    0.07630
        -0.03716    0.05239    1.16851
    site 25:
         1.13713    0.11977    0.06053
         0.11753    1.13750   -0.00115
         0.06108    0.04914    1.14420
    site 26:
         1.45763    0.01494    0.05693
         0.08377    1.27342    0.07113
         0.06852    0.08043    1.24862
    site 27:
         1.28864    0.02662    0.06947
        -0.05499    1.15082   -0.09117
        -0.05640   -0.02757    1.31694
    site 28:
         1.29724   -0.02182   -0.06794
         0.01479    1.23560    0.00791
        -0.00669    0.01878    1.29330
    site 29:
         1.10267    0.10879    0.00860
         0.13146    1.16615    0.10171
        -0.02982    0.04960    1.21802
    site 30:
         1.52229   -0.15646   -0.02031
        -0.12079    1.26099    0.04795
         0.02898   -0.01845    1.01063
    site 31:
        -1.11452   -0.30480    0.05579
        -0.21966   -1.36286   -0.40257
         0.10524   -0.38457   -1.78287
    site 32:
        -1.21043   -0.31066   -0.15604
        -0.26337   -1.81562   -0.11077
        -0.06451   -0.05159   -1.00034
    site 33:
        -1.73232    0.24071    0.67484
         0.23347   -0.93419   -0.24048
         0.46769   -0.21883   -1.21975
    site 34:
        -0.91469    0.23955    0.44933
         0.18006   -1.61136   -0.62620
         0.34993   -0.43817   -2.04811
    site 35:
        -1.62200    0.33471    0.71785
         0.49913   -1.01202   -0.42307
         0.75796   -0.30018   -1.54841
    site 36:
        -1.83569   -0.02229   -0.41404
        -0.03761   -0.97134    0.00026
        -0.47279   -0.01892   -1.18971
    site 37:
        -1.14830   -0.06784   -0.16813
        -0.01369   -1.18288   -0.02642
        -0.14319    0.01928   -1.36669
    site 38:
        -1.54866    0.29243   -0.53087
         0.27338   -1.13186    0.15023
        -0.43865    0.12259   -1.44076
    site 39:
        -1.95603    0.63379   -0.48775
         0.88032   -1.35502    0.39838
        -0.56581    0.40313   -1.27250
    site 40:
        -0.85456    0.10833    0.21223
         0.01056   -1.37817   -0.52745
         0.11606   -0.82993   -2.48620
    site 41:
        -1.83639   -0.29082   -0.13677
        -0.21888   -1.04338    0.11767
        -0.09966    0.08201   -1.18143
    site 42:
        -1.30705   -0.00798   -0.34178
        -0.14880   -1.20031   -0.34196
        -0.55511   -0.35639   -1.88314
    site 43:
        -1.39488   -0.32511    0.07420
        -0.44043   -1.95007    0.06604
         0.03897    0.03378   -0.98416
    site 44:
        -1.33467   -0.28576    0.04531
        -0.47730   -1.95243    0.02792
        -0.01347   -0.00851   -1.03056
    site 45:
        -1.70078   -0.40378    0.01032
        -0.45908   -1.92356    0.13378
         0.13131    0.17746   -0.79533
    site 46:
        -1.93202    0.25271   -0.23049
         0.14635   -1.34394    0.07363
        -0.31495    0.10430   -1.01037
    site 47:
        -1.25949   -0.63686   -0.04339
        -0.53467   -1.80282   -0.58307
         0.03776   -0.50089   -1.73799
    site 48:
        -1.21680   -0.34033   -0.14234
        -0.24035   -1.79803   -0.11890
        -0.07506   -0.08400   -1.03500
    site 49:
        -1.42624    0.07308    0.20734
         0.07863   -1.09401   -0.11117
         0.17004   -0.11899   -1.21701
    site 50:
        -1.44326   -0.22926    0.12299
        -0.30027   -1.29160    0.06025
         0.08017    0.02375   -1.28137
    site 51:
        -1.43793   -0.23220    0.12469
        -0.29890   -1.30468    0.09684
         0.06770    0.06129   -1.26059
    site 52:
        -1.78607   -0.02088   -0.39653
        -0.00453   -0.95238   -0.00240
        -0.49247   -0.06127   -1.20745
    site 53:
        -1.20182    0.10226   -0.51796
         0.03784   -1.05682    0.10088
        -0.45092    0.25901   -1.72623
    site 54:
        -1.86031    0.61290   -0.71308
         0.60165   -1.21017    0.24654
        -0.46250    0.10251   -1.41049
    site 55:
        -1.97423    0.61788   -0.46684
         0.86973   -1.34531    0.38427
        -0.53654    0.39053   -1.25868
    site 56:
        -0.81846    0.10965    0.19047
         0.03824   -1.34346   -0.52000
         0.13278   -0.81706   -2.62454
    site 57:
        -1.79488   -0.26665   -0.17870
        -0.20595   -1.03547    0.10290
        -0.12689    0.09416   -1.27496
    site 58:
        -1.43464   -0.14004   -0.61559
        -0.22299   -1.13900   -0.36853
        -0.77823   -0.44233   -2.20113
    site 59:
        -1.49138    0.29260    0.67353
         0.44577   -0.95532   -0.42818
         0.78158   -0.30046   -1.64287
    site 60:
        -0.89359    0.25881    0.42298
         0.18732   -1.60574   -0.62969
         0.37400   -0.43765   -2.08363
    site 61:
        -1.71665   -0.02171   -0.00091
        -0.18300   -1.30053    0.06505
         0.13415    0.16430   -0.89637
    site 62:
        -1.90153    0.27659   -0.23051
         0.15756   -1.34427    0.07540
        -0.31487    0.14663   -0.99446
    site 63:
         2.61282    0.24356    0.17891
         0.24841    2.37195    0.19449
         0.51963    0.08121    2.25539
  Z* charge neutrality: 4.133e-5 e pre-enforcement
```

Its mean ε∞ is 3.4688, and its Born charges differ from the first run's by at most 0.059 e. Our DFT code warns that this run's mesh is coarse for a field.

The mean of ε∞ is 3.56 ± 0.02. Worked out again, it changes by 0.015 with ε∞ raised by the program's estimate of its error. With the field's response in HSE06 instead it is 3.47, which the error bar leaves out.

The mean static permittivity is 11.77 ± 0.57. Worked out again, it changes by 0.016 with every frequency raised by 0.05%, as the tests moved the first frozen mode, with its noise added in quadrature; by 0.562 with the Born charges raised by the program's estimate of their error; by 0.015 with ε∞ raised by the program's estimate of its error. In quadrature those give 0.562. With the field's response in HSE06 instead it is 11.72, which the error bar leaves out.

The error bars are numerical, and rounded up. They leave out the functional's own error, which is usually the larger, and all effects of temperature.

Weighted over these orderings, which stand for 100% of the polymorph, the mean of ε∞ is 3.49 ± 0.02, with a spread among them of 0.04, and that of the static permittivity is 10.5 ± 0.5, with a spread among them of 0.7.

```
Our DFT code, r²SCAN, ε∞ and the Born charges: 64 atoms (P1 at rest), 2×2×2 k-points, 500 eV, 6.0 min on one NVIDIA GB200 GPU
Our DFT code, HSE06, ε∞ and the Born charges: 64 atoms (P1 at rest), 2×2×1 k-points, 500 eV, 3.4 min on one NVIDIA GB200 GPU
Our DFT code, r²SCAN, ε∞ and the Born charges: 64 atoms (P1 at rest), 2×2×2 k-points, 500 eV, 5.9 min on one NVIDIA GB200 GPU
Our DFT code, HSE06, ε∞ and the Born charges: 64 atoms (P1 at rest), 2×2×1 k-points, 500 eV, 3.2 min on one NVIDIA GB200 GPU
```

### Limits

The static value is harmonic, at 0 K and fixed cell shape, and leaves out any conduction by ions or electrons.

## Piezoelectricity, polarisation and second harmonics: polymorph F1 of K16CaPb11Br32O4

Polymorph F1 of K16CaPb11Br32O4 has several orderings, and each that is calculated stands for those nearest to it. At 300 K, ordering F1-1 (P1) stands for 77% and ordering F1-40 (P1) stands for 23% of the polymorph.

### Ordering F1-1 (P1)

#### Strained cells

The point group 1 has no inversion centre, so a strain can polarise the crystal. The relaxed cell was strained in each of the six ways, in both senses, with the atoms held at their fractional places. Each cell gave its polarisation as a Berry phase, its stress and its forces, in r²SCAN+rVV10 in our DFT code, on a mesh of 3×3×2 k-points. Shears are engineering strains, and a positive stress is a tension. The phases are along the cell's three vectors, in cycles, and only their changes mean anything. For each cell our DFT code printed the axis, the mesh, and the electronic, ionic and total phases, and returned the stress in GPa, as xx, yy, zz, yz, xz and xy, and the forces in eV/Å:

```
strain xx +1%
b1 3×3×2 0.51289590 275.32773293 275.84062883
b2 3×3×2 -0.11550389 300.47039607 300.35489218
b3 3×3×2 -0.83091678 279.98952689 279.15861011
stress 0.4691 0.1974 0.1991 -0.0030 -0.0131 -0.0096
O1 -0.00526 0.02201 -0.00767
O2 0.03425 0.02795 -0.00139
O3 0.05044 0.03197 0.03355
O4 0.02045 0.02844 -0.00797
K1 -0.00210 0.00628 -0.00740
K2 0.01058 0.00002 0.00504
K3 -0.00588 -0.01023 0.01462
K4 0.02064 -0.01219 0.00282
K5 -0.01380 0.00648 0.00477
K6 -0.00742 -0.00575 0.01012
K7 -0.00908 0.01255 -0.01421
K8 0.00570 -0.01352 0.00024
K9 -0.00138 0.00753 -0.00871
K10 0.00975 0.00332 0.00922
K11 0.00881 -0.00157 0.00630
K12 -0.00768 -0.00980 0.01624
K13 0.01631 -0.01196 -0.00317
K14 -0.00961 0.00447 0.00247
K15 -0.01043 -0.00840 0.00989
K16 0.00735 -0.00908 0.00352
Ca1 -0.02530 -0.03860 -0.00209
Br1 0.00605 -0.01699 -0.00522
Br2 -0.00319 0.02783 -0.01091
Br3 0.01034 0.00025 0.01595
Br4 0.02145 0.00111 0.00364
Br5 -0.02687 0.00766 0.01607
Br6 0.05649 0.01283 -0.00870
Br7 0.05366 -0.00163 -0.00202
Br8 0.03065 -0.00711 0.02369
Br9 0.02377 -0.00824 -0.00895
Br10 -0.00088 0.00509 -0.00781
Br11 -0.06010 -0.00772 -0.00839
Br12 0.01187 0.00804 0.03307
Br13 -0.01035 -0.00677 0.00898
Br14 -0.00666 -0.00860 0.01149
Br15 0.04918 0.00222 -0.01056
Br16 -0.04185 0.00994 -0.02345
Br17 0.00622 -0.01381 -0.00706
Br18 -0.00761 0.02946 -0.01118
Br19 -0.01183 0.00321 -0.00038
Br20 -0.03662 -0.01481 0.00376
Br21 -0.01599 0.00641 0.00932
Br22 0.02512 -0.00545 0.00514
Br23 0.01959 -0.00515 0.00459
Br24 0.02474 -0.00853 0.02003
Br25 0.03277 -0.00315 -0.00614
Br26 -0.02216 -0.00201 -0.00171
Br27 -0.05293 -0.01165 -0.00719
Br28 -0.01547 -0.00369 0.05077
Br29 -0.02920 0.00897 0.01829
Br30 0.01811 -0.00214 0.00533
Br31 0.04295 0.00542 -0.00915
Br32 -0.04311 0.00083 -0.02166
Pb1 0.01312 0.03714 -0.03013
Pb2 -0.13452 0.03762 0.04805
Pb3 -0.06499 -0.07813 0.01158
Pb4 0.04363 -0.05060 -0.05300
Pb5 0.02954 -0.01434 -0.05271
Pb6 0.06452 -0.00936 0.06621
Pb7 0.01096 0.04269 -0.02798
Pb8 -0.14837 0.03402 0.05414
Pb9 0.06105 -0.03684 -0.06288
Pb10 0.01701 -0.01434 -0.06130
Pb11 -0.02644 0.02037 -0.03778

strain xx -1%
b1 3×3×2 0.50870703 275.32773293 275.83643997
b2 3×3×2 -0.11187859 300.47039607 300.35851748
b3 3×3×2 -0.83387741 279.98952689 279.15564948
stress -0.4994 -0.2080 -0.2094 0.0029 0.0117 0.0099
O1 0.00570 -0.02474 0.00608
O2 -0.03398 -0.02372 0.00568
O3 -0.05085 -0.03467 -0.03258
O4 -0.01956 -0.02582 0.00940
K1 0.00167 -0.00832 0.00578
K2 -0.00925 -0.00047 -0.00690
K3 0.00684 0.00962 -0.01438
K4 -0.02238 0.01476 0.00072
K5 0.01330 -0.00815 -0.00661
K6 0.00824 0.00522 -0.01324
K7 0.01103 -0.01148 0.01416
K8 -0.00724 0.01748 -0.00086
K9 0.00347 -0.01071 0.00858
K10 -0.00900 -0.00469 -0.00783
K11 -0.00817 0.00303 -0.00765
K12 0.01114 0.00450 -0.01859
K13 -0.02104 0.01585 0.00658
K14 0.00969 -0.00799 -0.00311
K15 0.01172 0.00673 -0.00910
K16 -0.00678 0.01263 -0.00296
Ca1 0.02409 0.04002 0.00444
Br1 -0.00673 0.01793 0.00538
Br2 0.00176 -0.02794 0.01023
Br3 -0.00878 -0.00116 -0.01768
Br4 -0.02183 0.00215 -0.00397
Br5 0.02600 -0.00673 -0.01483
Br6 -0.05926 -0.01523 0.00846
Br7 -0.05831 0.00132 0.00358
Br8 -0.03188 0.00878 -0.02437
Br9 -0.02775 0.01098 0.00766
Br10 0.00121 -0.00524 0.00418
Br11 0.06552 0.00980 0.00766
Br12 -0.01017 -0.00925 -0.03517
Br13 0.00894 0.00877 -0.00998
Br14 0.00442 0.01029 -0.01049
Br15 -0.05383 -0.00181 0.00915
Br16 0.04491 -0.01356 0.02472
Br17 -0.00514 0.01343 0.00626
Br18 0.00939 -0.02892 0.01303
Br19 0.01306 -0.00457 0.00208
Br20 0.03771 0.01712 -0.00227
Br21 0.01759 -0.00285 -0.00947
Br22 -0.02692 0.00314 -0.00448
Br23 -0.02112 0.00802 -0.00688
Br24 -0.02549 0.01169 -0.01839
Br25 -0.03656 0.00512 0.00672
Br26 0.02418 0.00003 -0.00135
Br27 0.05765 0.01407 0.00709
Br28 0.01920 0.00504 -0.05561
Br29 0.03069 -0.00943 -0.01743
Br30 -0.02006 0.00404 -0.00610
Br31 -0.04857 -0.00283 0.01011
Br32 0.04734 -0.00468 0.02290
Pb1 -0.01496 -0.04232 0.02922
Pb2 0.13339 -0.03886 -0.04950
Pb3 0.06368 0.07643 -0.00943
Pb4 -0.04568 0.04587 0.06073
Pb5 -0.02840 0.01130 0.05103
Pb6 -0.06627 0.01000 -0.06520
Pb7 -0.00771 -0.04242 0.03079
Pb8 0.15205 -0.03509 -0.05821
Pb9 -0.06069 0.03666 0.06428
Pb10 -0.01842 0.01337 0.05930
Pb11 0.02716 -0.02153 0.03859

strain yy +1%
b1 3×3×2 0.50794626 275.32773293 275.83567919
b2 3×3×2 -0.11129106 300.47039607 300.35910501
b3 3×3×2 -0.83391558 279.98952689 279.15561131
stress 0.1966 0.4843 0.1929 0.0031 -0.0131 0.0005
O1 0.01877 0.01222 0.00745
O2 -0.02426 0.04379 0.03107
O3 0.06556 0.03277 0.03760
O4 -0.03850 0.03139 0.03085
K1 0.00092 0.01191 0.00239
K2 -0.00011 -0.00302 -0.01190
K3 0.01213 0.00738 0.00285
K4 0.00228 -0.00766 -0.00344
K5 -0.00027 0.01308 0.00289
K6 0.00474 0.00806 -0.00306
K7 -0.00526 0.00626 -0.00207
K8 -0.00121 -0.00405 -0.00904
K9 0.00472 0.01454 -0.00065
K10 0.00950 0.00384 0.01648
K11 0.00101 0.00202 -0.00517
K12 0.01267 0.01080 0.00773
K13 0.00179 -0.01068 -0.00984
K14 -0.00363 0.01429 0.00736
K15 0.00491 0.00783 -0.00130
K16 -0.00060 -0.01200 -0.00938
Ca1 -0.01915 -0.05601 -0.00634
Br1 -0.00020 -0.00015 -0.00330
Br2 0.01251 0.03789 -0.00214
Br3 -0.00923 -0.01444 0.01483
Br4 -0.00892 0.01975 0.01929
Br5 -0.00518 0.01639 0.00968
Br6 0.01102 -0.01005 0.00092
Br7 0.01589 0.00583 0.00264
Br8 -0.00936 -0.00517 0.01881
Br9 0.01264 -0.03236 -0.01383
Br10 0.00157 -0.00758 -0.00901
Br11 -0.00732 -0.01278 0.00046
Br12 -0.00473 0.06679 0.01322
Br13 -0.02701 -0.04109 -0.00161
Br14 -0.02726 -0.04597 -0.00015
Br15 -0.00459 -0.01719 -0.00299
Br16 -0.00494 0.00105 -0.00007
Br17 -0.00028 -0.00672 -0.00175
Br18 0.01820 0.04028 -0.00071
Br19 -0.01579 -0.01688 0.00460
Br20 -0.02766 -0.01569 0.01276
Br21 -0.01985 0.06120 0.01589
Br22 0.02041 -0.05454 -0.00150
Br23 0.00511 0.00179 0.00874
Br24 -0.01141 -0.00276 0.02124
Br25 0.01447 -0.01036 -0.00655
Br26 -0.00566 -0.01490 -0.00077
Br27 -0.00408 -0.01046 0.00127
Br28 -0.00307 0.01150 0.00734
Br29 -0.00767 0.01788 0.01188
Br30 -0.01434 0.01670 0.01840
Br31 -0.00586 -0.01873 -0.00372
Br32 -0.00900 0.00537 -0.00345
Pb1 0.00743 0.10428 -0.09247
Pb2 -0.05962 0.06484 0.02757
Pb3 -0.06105 -0.16654 0.00330
Pb4 0.08494 -0.12253 -0.02000
Pb5 0.02536 -0.01221 -0.03315
Pb6 0.04795 -0.03018 0.03950
Pb7 0.01119 0.09675 -0.08786
Pb8 -0.08005 0.10240 0.03905
Pb9 0.09835 -0.11533 -0.04320
Pb10 0.02182 -0.00876 -0.03757
Pb11 -0.02072 -0.00408 -0.01009

strain yy -1%
b1 3×3×2 0.51374099 275.32773293 275.84147392
b2 3×3×2 -0.11625488 300.47039607 300.35414119
b3 3×3×2 -0.83068798 279.98952689 279.15883891
stress -0.2089 -0.5227 -0.2005 -0.0064 0.0131 -0.0020
O1 -0.02635 -0.01383 -0.01076
O2 0.03257 -0.04469 -0.03334
O3 -0.07794 -0.03739 -0.03503
O4 0.04648 -0.03148 -0.03524
K1 -0.00264 -0.01524 -0.00529
K2 0.00178 0.00362 0.01276
K3 -0.01263 -0.01091 -0.00275
K4 -0.00212 0.01034 0.00761
K5 -0.00125 -0.01555 -0.00418
K6 -0.00609 -0.01143 0.00041
K7 0.00701 -0.00458 0.00159
K8 -0.00004 0.00680 0.00956
K9 -0.00395 -0.01921 -0.00108
K10 -0.00884 -0.00423 -0.01588
K11 -0.00068 -0.00023 0.00648
K12 -0.01059 -0.01924 -0.01020
K13 -0.00502 0.01445 0.01362
K14 0.00260 -0.01901 -0.00787
K15 -0.00587 -0.01256 0.00262
K16 0.00166 0.01506 0.01147
Ca1 0.01865 0.06189 0.00885
Br1 0.00079 -0.00031 0.00398
Br2 -0.01632 -0.04187 -0.00008
Br3 0.01224 0.01569 -0.01642
Br4 0.01073 -0.01738 -0.01940
Br5 0.00373 -0.01527 -0.00844
Br6 -0.01100 0.01076 -0.00149
Br7 -0.01415 -0.00642 -0.00247
Br8 0.01049 0.00647 -0.01899
Br9 -0.01428 0.03864 0.01430
Br10 -0.00145 0.00870 0.00612
Br11 0.00531 0.01346 -0.00169
Br12 0.00886 -0.07616 -0.01427
Br13 0.02840 0.04548 0.00106
Br14 0.02854 0.05107 0.00138
Br15 0.00672 0.01916 0.00236
Br16 0.00530 -0.00254 -0.00040
Br17 0.00244 0.00529 0.00120
Br18 -0.01991 -0.04337 0.00113
Br19 0.01800 0.01767 -0.00321
Br20 0.02911 0.01595 -0.01264
Br21 0.02170 -0.06743 -0.01803
Br22 -0.02326 0.05932 0.00398
Br23 -0.00387 -0.00032 -0.01162
Br24 0.01283 0.00556 -0.01928
Br25 -0.01503 0.01305 0.00761
Br26 0.00530 0.01342 -0.00063
Br27 0.00267 0.01103 -0.00220
Br28 0.00450 -0.01279 -0.00878
Br29 0.00850 -0.01790 -0.01098
Br30 0.01511 -0.01537 -0.01900
Br31 0.00682 0.02314 0.00532
Br32 0.01146 -0.00846 0.00367
Pb1 -0.00774 -0.11058 0.09462
Pb2 0.05897 -0.07032 -0.02710
Pb3 0.06420 0.17658 -0.00124
Pb4 -0.09653 0.12581 0.02498
Pb5 -0.02351 0.01122 0.03071
Pb6 -0.04975 0.03540 -0.03667
Pb7 -0.00733 -0.09682 0.09415
Pb8 0.08445 -0.11190 -0.04032
Pb9 -0.10748 0.12541 0.04109
Pb10 -0.02308 0.00898 0.03432
Pb11 0.02078 0.00537 0.01002

strain zz +1%
b1 3×3×2 0.51493723 275.32773293 275.84267017
b2 3×3×2 -0.11115344 300.47039607 300.35924263
b3 3×3×2 -0.82823391 279.98952689 279.16129299
stress 0.1980 0.1927 0.4760 0.0035 -0.0280 -0.0153
O1 -0.04022 -0.01497 -0.02249
O2 0.05822 -0.01477 0.01327
O3 -0.01734 -0.01019 0.04701
O4 0.06164 -0.01796 -0.00283
K1 -0.00122 -0.00647 0.00038
K2 -0.00168 0.00447 0.00230
K3 -0.01266 -0.00103 0.00511
K4 0.00157 0.00868 -0.00649
K5 0.00266 -0.00020 -0.00167
K6 -0.00723 0.00049 -0.00478
K7 0.00113 0.00813 0.00003
K8 -0.00184 0.00795 0.00213
K9 -0.00160 -0.00275 -0.00422
K10 0.00243 -0.00970 -0.00092
K11 -0.00210 0.00625 0.00207
K12 -0.01167 0.00163 0.01060
K13 0.00376 0.00478 -0.00364
K14 0.00906 -0.00137 -0.00185
K15 -0.00201 -0.00118 -0.00172
K16 -0.00161 0.00328 0.00201
Ca1 -0.02590 -0.00783 0.01102
Br1 0.00832 -0.01069 -0.05836
Br2 -0.00011 0.00196 0.00244
Br3 0.03240 -0.01310 0.05843
Br4 0.00540 0.01314 0.01437
Br5 -0.02244 0.01428 0.04373
Br6 0.02356 0.00835 0.00412
Br7 0.01813 0.00105 -0.00631
Br8 0.04040 -0.01272 0.03387
Br9 0.00306 0.00409 -0.01303
Br10 -0.00668 -0.00623 0.02761
Br11 -0.00190 -0.00675 0.01564
Br12 0.02126 0.02127 0.02858
Br13 -0.00605 0.00336 -0.00201
Br14 -0.00613 0.00529 -0.00126
Br15 0.00813 0.01082 0.01010
Br16 -0.00253 -0.01043 -0.01048
Br17 0.00397 -0.01561 -0.05614
Br18 0.00308 0.00071 0.00688
Br19 0.00418 -0.00632 -0.00164
Br20 -0.00881 -0.00627 0.00212
Br21 -0.00327 0.00987 -0.00200
Br22 0.01407 0.00093 0.01162
Br23 0.00157 0.00008 -0.00402
Br24 0.04282 -0.01143 0.03373
Br25 0.00214 0.00939 -0.01152
Br26 -0.01834 -0.01554 0.03713
Br27 -0.00496 -0.00332 0.00765
Br28 0.01356 0.00452 0.04619
Br29 -0.02900 0.01587 0.05044
Br30 -0.00197 0.02054 0.02388
Br31 0.01245 0.00647 0.00088
Br32 -0.00550 -0.01383 -0.00888
Pb1 0.00884 0.08056 -0.11496
Pb2 -0.12854 0.01367 0.08573
Pb3 -0.03318 -0.03104 0.00856
Pb4 0.03057 -0.03056 -0.07794
Pb5 -0.00321 -0.01420 -0.07322
Pb6 0.05683 -0.02223 0.09664
Pb7 0.00676 0.06791 -0.11630
Pb8 -0.11112 -0.00484 0.07060
Pb9 0.04039 -0.02279 -0.07108
Pb10 -0.00143 -0.01733 -0.08602
Pb11 -0.02015 0.00385 -0.05110

strain zz -1%
b1 3×3×2 0.50684006 275.32773293 275.83457300
b2 3×3×2 -0.11633665 300.47039607 300.35405941
b3 3×3×2 -0.83649181 279.98952689 279.15303508
stress -0.2106 -0.2007 -0.5134 -0.0077 0.0310 0.0172
O1 0.04835 0.01229 0.01994
O2 -0.06032 0.02392 -0.01170
O3 0.02171 0.00877 -0.04763
O4 -0.06565 0.02569 0.00386
K1 -0.00032 0.00557 -0.00277
K2 0.00384 -0.00586 -0.00328
K3 0.01436 -0.00057 -0.00406
K4 -0.00025 -0.00822 0.01189
K5 -0.00408 -0.00184 0.00026
K6 0.00745 -0.00141 0.00322
K7 -0.00024 -0.00787 -0.00116
K8 0.00104 -0.00663 -0.00374
K9 0.00317 0.00067 0.00296
K10 -0.00152 0.01087 0.00423
K11 0.00290 -0.00631 -0.00198
K12 0.01583 -0.00854 -0.01206
K13 -0.00601 -0.00247 0.00816
K14 -0.01081 -0.00252 0.00142
K15 0.00241 -0.00090 0.00380
K16 0.00325 -0.00189 -0.00272
Ca1 0.02563 0.00866 -0.00896
Br1 -0.01008 0.01153 0.06574
Br2 -0.00173 -0.00048 -0.00517
Br3 -0.03527 0.01448 -0.06492
Br4 -0.00483 -0.01147 -0.01401
Br5 0.02316 -0.01410 -0.04447
Br6 -0.02507 -0.01034 -0.00592
Br7 -0.01669 -0.00045 0.00804
Br8 -0.04464 0.01502 -0.03459
Br9 -0.00405 -0.00303 0.01116
Br10 0.00821 0.00522 -0.03720
Br11 -0.00039 0.00773 -0.01916
Br12 -0.02189 -0.02428 -0.03023
Br13 0.00452 -0.00288 0.00226
Br14 0.00436 -0.00508 0.00321
Br15 -0.00692 -0.01146 -0.01247
Br16 0.00218 0.00922 0.00983
Br17 -0.00347 0.01597 0.06168
Br18 -0.00232 0.00175 -0.00780
Br19 -0.00457 0.00628 0.00341
Br20 0.00875 0.00764 -0.00108
Br21 0.00411 -0.00640 0.00232
Br22 -0.01568 -0.00327 -0.01138
Br23 -0.00040 0.00306 0.00351
Br24 -0.04744 0.01518 -0.03263
Br25 -0.00202 -0.00996 0.01160
Br26 0.01925 0.01245 -0.04507
Br27 0.00373 0.00403 -0.00952
Br28 -0.01409 -0.00537 -0.04937
Br29 0.03248 -0.01711 -0.05208
Br30 0.00149 -0.02080 -0.02372
Br31 -0.01288 -0.00428 0.00045
Br32 0.00692 0.01165 0.00804
Pb1 -0.00994 -0.08502 0.12018
Pb2 0.13215 -0.01074 -0.08936
Pb3 0.03229 0.02920 -0.00610
Pb4 -0.03780 0.02407 0.08906
Pb5 0.00714 0.01159 0.07168
Pb6 -0.05991 0.02603 -0.09667
Pb7 -0.00352 -0.06618 0.12535
Pb8 0.11646 0.00733 -0.07447
Pb9 -0.04503 0.02160 0.07275
Pb10 0.00187 0.01663 0.08450
Pb11 0.02083 -0.00642 0.05295

strain yz +2%
b1 3×3×2 0.51203081 275.32773293 275.83976375
b2 3×3×2 -0.10912575 300.47039607 300.36127032
b3 3×3×2 -0.83059718 279.98952689 279.15892972
stress -0.0095 0.0017 0.0020 0.3133 -0.0256 -0.0064
O1 -0.00080 0.00686 -0.03107
O2 -0.02651 0.07907 -0.08206
O3 0.00310 0.02280 -0.01497
O4 -0.01007 0.07829 -0.08151
K1 -0.00779 0.00004 -0.01093
K2 0.00750 -0.02053 0.00621
K3 -0.01158 0.00060 0.00454
K4 0.00231 -0.00584 0.01984
K5 0.01039 0.00450 -0.00178
K6 -0.00483 0.00136 -0.00364
K7 -0.01035 -0.00284 0.01038
K8 0.00022 -0.01841 0.01662
K9 -0.01263 -0.00317 -0.00656
K10 0.01488 0.03220 -0.02074
K11 0.00412 -0.01374 0.01214
K12 -0.01206 0.00894 0.01371
K13 0.00659 -0.01564 0.00856
K14 0.00978 0.01110 0.00020
K15 -0.00496 0.00146 -0.00453
K16 -0.00210 -0.02184 0.00976
Ca1 -0.01610 0.01071 -0.00610
Br1 -0.01099 0.00519 -0.02842
Br2 -0.00895 -0.00959 -0.00805
Br3 -0.00379 0.02610 -0.01495
Br4 -0.00098 0.03615 0.02924
Br5 -0.00045 0.02830 0.01612
Br6 0.00925 -0.01277 0.01204
Br7 -0.01321 0.00902 0.00077
Br8 -0.00705 0.02085 -0.03267
Br9 -0.01233 -0.01821 0.00444
Br10 0.00646 -0.02813 -0.00723
Br11 0.00390 0.00316 -0.01505
Br12 0.02744 0.03135 0.04837
Br13 0.01327 -0.01895 0.00854
Br14 0.01231 -0.01912 0.01475
Br15 -0.00441 -0.00251 0.01867
Br16 0.00963 -0.00288 -0.01117
Br17 -0.00425 -0.00042 -0.02752
Br18 -0.00920 -0.01176 -0.00682
Br19 -0.00846 0.00863 -0.01129
Br20 0.00471 0.01970 -0.01193
Br21 0.00415 0.02421 0.00315
Br22 0.01318 -0.02178 -0.00072
Br23 0.00386 0.02197 -0.00309
Br24 -0.00456 0.02345 -0.03215
Br25 -0.02175 -0.01631 0.01136
Br26 0.01695 -0.01535 -0.00770
Br27 -0.00358 0.00770 -0.01078
Br28 0.02067 0.01154 0.01897
Br29 -0.00920 0.02900 0.02540
Br30 -0.00514 0.04061 0.03911
Br31 -0.00253 -0.00198 0.01226
Br32 0.01237 -0.01360 -0.00522
Pb1 -0.00437 -0.14985 0.13716
Pb2 -0.00148 0.01684 -0.01833
Pb3 0.01575 0.02500 -0.02694
Pb4 -0.02780 -0.00890 0.00528
Pb5 0.02936 -0.03164 -0.00417
Pb6 0.01403 0.03876 -0.03346
Pb7 -0.00078 -0.15545 0.11567
Pb8 -0.00569 0.03051 -0.02283
Pb9 -0.02591 -0.02114 -0.00508
Pb10 0.03996 -0.03613 -0.01496
Pb11 0.00050 -0.01748 0.00112

strain yz -2%
b1 3×3×2 0.50986069 275.32773293 275.83759362
b2 3×3×2 -0.11824680 300.47039607 300.35214927
b3 3×3×2 -0.83429233 279.98952689 279.15523456
stress 0.0023 -0.0171 -0.0201 -0.3149 0.0261 0.0089
O1 0.00146 -0.00410 0.02672
O2 0.02638 -0.06245 0.06969
O3 -0.00044 -0.02054 0.01492
O4 0.01085 -0.06170 0.06704
K1 0.00570 -0.00132 0.01065
K2 -0.00483 0.01933 -0.00662
K3 0.01210 -0.00203 -0.00144
K4 -0.00137 0.00862 -0.01688
K5 -0.01075 -0.00613 -0.00212
K6 0.00435 -0.00156 0.00080
K7 0.01106 0.00362 -0.01101
K8 -0.00064 0.02117 -0.01586
K9 0.01289 -0.00021 0.00736
K10 -0.01375 -0.03492 0.02219
K11 -0.00274 0.01333 -0.01267
K12 0.01552 -0.01543 -0.01361
K13 -0.00965 0.02004 -0.00537
K14 -0.01022 -0.01435 -0.00314
K15 0.00496 -0.00310 0.00566
K16 0.00407 0.02558 -0.00719
Ca1 0.01368 -0.01271 0.00838
Br1 0.01053 -0.00400 0.02935
Br2 0.00685 0.01183 0.00577
Br3 0.00608 -0.02561 0.01287
Br4 0.00339 -0.03775 -0.03259
Br5 0.00098 -0.02857 -0.01608
Br6 -0.00828 0.01161 -0.01247
Br7 0.01373 -0.00896 -0.00122
Br8 0.00764 -0.02045 0.03258
Br9 0.01125 0.02009 -0.00498
Br10 -0.00632 0.03133 0.00547
Br11 -0.00604 -0.00275 0.01353
Br12 -0.02612 -0.03360 -0.04705
Br13 -0.01359 0.01810 -0.00838
Br14 -0.01261 0.01779 -0.01201
Br15 0.00501 0.00187 -0.02064
Br16 -0.01105 0.00267 0.00951
Br17 0.00517 0.00090 0.02695
Br18 0.00948 0.01490 0.00729
Br19 0.01040 -0.00849 0.01215
Br20 -0.00411 -0.01713 0.01397
Br21 -0.00330 -0.02071 -0.00126
Br22 -0.01400 0.02077 0.00227
Br23 -0.00313 -0.02034 -0.00004
Br24 0.00495 -0.02137 0.03356
Br25 0.02160 0.01703 -0.01049
Br26 -0.01694 0.01507 0.00626
Br27 0.00213 -0.00772 0.00960
Br28 -0.02186 -0.01097 -0.01883
Br29 0.01235 -0.03059 -0.02560
Br30 0.00692 -0.04461 -0.04433
Br31 0.00182 0.00404 -0.01270
Br32 -0.01135 0.01126 0.00377
Pb1 0.00262 0.13322 -0.11905
Pb2 -0.00147 -0.01568 0.01703
Pb3 -0.01881 -0.03138 0.03023
Pb4 0.02261 0.00450 -0.00123
Pb5 -0.02915 0.03028 0.00238
Pb6 -0.01383 -0.04003 0.03718
Pb7 0.00255 0.14649 -0.09313
Pb8 0.00685 -0.02901 0.02054
Pb9 0.02270 0.02148 0.00214
Pb10 -0.04316 0.03682 0.01276
Pb11 -0.00110 0.01654 -0.00257

strain xz +2%
b1 3×3×2 0.52205319 275.32773293 275.84978612
b2 3×3×2 -0.11185157 300.47039607 300.35854450
b3 3×3×2 -0.82857439 279.98952689 279.16095250
stress -0.0388 -0.0306 -0.0733 -0.0258 0.3413 -0.0065
O1 -0.02171 -0.00609 -0.05182
O2 -0.03066 -0.03383 0.11304
O3 0.03490 -0.01389 -0.04952
O4 -0.03112 -0.02742 0.12563
K1 -0.00454 -0.00471 0.00034
K2 0.01918 0.00729 -0.00280
K3 0.02495 -0.01538 -0.02552
K4 0.00438 0.00473 -0.00328
K5 0.00692 0.01341 0.00277
K6 0.01575 -0.00828 -0.01782
K7 -0.03152 -0.01192 -0.00610
K8 0.00132 -0.00247 -0.00968
K9 -0.01124 -0.01303 -0.00528
K10 0.01278 0.01290 0.00059
K11 0.02019 0.00551 -0.00152
K12 0.04044 -0.01955 -0.03045
K13 -0.01370 0.01181 0.00770
K14 0.00404 0.01105 0.02217
K15 0.01142 -0.01122 -0.00806
K16 0.00491 -0.00344 -0.00604
Ca1 -0.00237 -0.02308 -0.03358
Br1 -0.00770 -0.01924 0.00593
Br2 -0.02680 -0.01137 -0.00103
Br3 0.03420 -0.01139 0.05244
Br4 0.01395 0.00677 0.01468
Br5 0.02814 0.00519 -0.03056
Br6 -0.00513 -0.00106 0.04247
Br7 -0.02422 -0.00846 0.03268
Br8 0.03374 0.00164 0.07360
Br9 -0.02073 -0.00212 0.01400
Br10 -0.01429 0.00538 -0.02931
Br11 -0.02252 -0.00050 0.00081
Br12 0.05420 0.03257 0.02364
Br13 0.00598 -0.00019 0.00461
Br14 0.00911 -0.00183 -0.00255
Br15 -0.01784 -0.01114 0.00272
Br16 -0.03987 0.01314 0.01112
Br17 -0.01773 -0.01193 0.01086
Br18 -0.02353 -0.01447 -0.00339
Br19 -0.00053 -0.01096 0.00996
Br20 0.00291 0.00767 -0.02128
Br21 0.00971 -0.00147 -0.00268
Br22 0.00897 0.00007 0.03274
Br23 0.01293 0.00575 0.00188
Br24 0.02843 0.00468 0.08057
Br25 -0.01127 -0.00990 0.00824
Br26 0.02121 0.01849 -0.03538
Br27 -0.01345 -0.00704 -0.00967
Br28 0.07372 0.03044 0.01039
Br29 0.03822 -0.00526 -0.04747
Br30 0.01373 0.00147 0.00397
Br31 -0.02150 -0.00833 0.01248
Br32 -0.03518 0.00629 0.00384
Pb1 -0.01957 -0.01382 0.03277
Pb2 0.10163 0.02117 -0.21475
Pb3 0.03204 0.03125 -0.04169
Pb4 -0.07079 0.02594 0.02573
Pb5 -0.08961 0.02068 -0.02554
Pb6 0.07328 -0.00084 0.05609
Pb7 -0.01834 -0.00832 0.04111
Pb8 0.12891 -0.00348 -0.18944
Pb9 -0.11928 0.01477 0.07031
Pb10 -0.10518 0.03514 -0.01030
Pb11 -0.05430 0.00221 -0.03536

strain xz -2%
b1 3×3×2 0.49946569 275.32773293 275.82719863
b2 3×3×2 -0.11586687 300.47039607 300.35452920
b3 3×3×2 -0.83610760 279.98952689 279.15341929
stress 0.0110 0.0218 0.0446 0.0259 -0.3395 0.0086
O1 0.03259 0.00320 0.05245
O2 0.01942 0.03634 -0.09857
O3 -0.02645 0.01348 0.04278
O4 0.01996 0.02962 -0.11030
K1 0.00382 0.00211 -0.00459
K2 -0.01855 -0.00881 0.00116
K3 -0.02193 0.01322 0.02380
K4 -0.00639 -0.00296 0.00573
K5 -0.00798 -0.01364 -0.00373
K6 -0.01470 0.00712 0.01143
K7 0.03105 0.01130 0.00904
K8 -0.00266 0.00296 0.01117
K9 0.01368 0.00935 0.00373
K10 -0.01205 -0.01207 -0.00258
K11 -0.02097 -0.00529 0.00116
K12 -0.03492 0.01258 0.02629
K13 0.00829 -0.00795 -0.00487
K14 -0.00619 -0.01260 -0.02181
K15 -0.01028 0.00878 0.00605
K16 -0.00386 0.00403 0.00849
Ca1 0.00188 0.02578 0.03335
Br1 0.00768 0.02164 -0.00536
Br2 0.02700 0.01134 0.00037
Br3 -0.03622 0.01203 -0.05690
Br4 -0.01447 -0.00366 -0.01423
Br5 -0.02687 -0.00555 0.02775
Br6 -0.00220 -0.00205 -0.04324
Br7 0.02235 0.00911 -0.03337
Br8 -0.04266 0.00132 -0.07979
Br9 0.02042 0.00187 -0.01419
Br10 0.01490 -0.00521 0.02585
Br11 0.02167 0.00011 -0.00114
Br12 -0.05477 -0.03561 -0.03196
Br13 -0.00775 -0.00001 -0.00491
Br14 -0.01114 0.00118 0.00415
Br15 0.01758 0.01057 -0.00436
Br16 0.04000 -0.01346 -0.01139
Br17 0.01928 0.01327 -0.01038
Br18 0.02633 0.01577 0.00525
Br19 0.00144 0.01030 -0.00505
Br20 -0.00215 -0.00639 0.02377
Br21 -0.00861 0.00429 0.00299
Br22 -0.01359 -0.00245 -0.03240
Br23 -0.01248 -0.00207 -0.00579
Br24 -0.03695 -0.00011 -0.08422
Br25 0.01209 0.00817 -0.00533
Br26 -0.01816 -0.01988 0.03249
Br27 0.01392 0.00683 0.01002
Br28 -0.07316 -0.03099 -0.02106
Br29 -0.03345 0.00325 0.04364
Br30 -0.01587 -0.00034 -0.00485
Br31 0.02053 0.01016 -0.01108
Br32 0.03720 -0.00794 -0.00364
Pb1 0.02004 0.01382 -0.03421
Pb2 -0.08527 -0.01943 0.20460
Pb3 -0.03326 -0.03310 0.04203
Pb4 0.06632 -0.03197 -0.00895
Pb5 0.09196 -0.02098 0.03424
Pb6 -0.08069 0.00472 -0.06616
Pb7 0.02245 0.01373 -0.03787
Pb8 -0.10760 0.00743 0.17874
Pb9 0.11248 -0.01678 -0.05817
Pb10 0.10468 -0.03352 0.01941
Pb11 0.05321 -0.00597 0.04447

strain xy +2%
b1 3×3×2 0.50317006 275.32773293 275.83090300
b2 3×3×2 -0.12249993 300.47039607 300.34789614
b3 3×3×2 -0.83430968 279.98952689 279.15521722
stress -0.0333 -0.0120 -0.0365 -0.0071 -0.0069 0.3249
O1 0.04711 0.06067 0.00752
O2 0.03054 -0.03785 -0.04755
O3 0.03795 0.15230 0.01691
O4 0.03588 -0.06997 -0.03591
K1 0.00949 0.00955 -0.00080
K2 0.00268 -0.00375 0.00783
K3 -0.02520 0.02635 -0.01194
K4 -0.02775 0.00561 -0.00166
K5 0.01217 0.00121 0.00624
K6 -0.00919 0.01321 -0.00905
K7 0.01503 -0.02041 -0.01169
K8 -0.03607 0.00056 -0.00126
K9 0.01274 0.01041 -0.00679
K10 0.00953 0.01110 0.01358
K11 -0.00152 0.00363 0.00356
K12 -0.01842 0.02158 -0.01576
K13 -0.03280 0.01075 0.00607
K14 0.01435 -0.00538 0.00892
K15 -0.01505 0.01562 -0.00656
K16 -0.02519 -0.00038 -0.00144
Ca1 -0.04516 -0.03026 -0.02772
Br1 -0.01243 0.01161 -0.02491
Br2 0.04031 0.03760 -0.00266
Br3 0.01023 -0.02738 -0.00224
Br4 -0.01281 -0.01651 0.00408
Br5 0.00741 -0.01656 0.00736
Br6 0.02481 0.00293 -0.00256
Br7 0.00888 0.02542 -0.00519
Br8 -0.01918 -0.03034 -0.00740
Br9 -0.02577 0.04492 -0.00691
Br10 0.00185 0.00768 0.00124
Br11 -0.00339 -0.00080 -0.00204
Br12 0.02050 -0.01617 0.03320
Br13 -0.02527 -0.02265 0.00753
Br14 -0.02733 -0.02482 0.00997
Br15 0.02235 -0.02138 -0.00859
Br16 0.02162 -0.01776 0.01524
Br17 -0.01057 0.01291 -0.00555
Br18 0.04934 0.04501 -0.00254
Br19 0.01519 -0.03661 -0.00615
Br20 -0.03049 -0.05508 0.00948
Br21 -0.00249 -0.04491 0.00618
Br22 -0.00353 0.00599 0.00250
Br23 -0.00600 0.01244 0.00011
Br24 -0.02084 -0.03842 -0.00237
Br25 -0.01996 0.02099 -0.01333
Br26 -0.01072 -0.00209 0.01294
Br27 -0.00843 0.00287 -0.00849
Br28 0.00538 -0.00294 0.03704
Br29 0.01434 -0.01895 -0.00063
Br30 -0.02026 -0.02899 0.00132
Br31 0.01738 -0.02209 -0.00409
Br32 0.01622 -0.03311 0.01216
Pb1 0.03017 -0.02823 0.02989
Pb2 0.06450 -0.05243 -0.01444
Pb3 -0.08657 -0.11550 0.00428
Pb4 -0.07105 0.14914 0.00464
Pb5 -0.00418 0.03153 0.01362
Pb6 -0.01269 0.04697 0.00059
Pb7 0.03723 -0.01115 0.03388
Pb8 0.05971 -0.08786 -0.01969
Pb9 -0.03899 0.13961 -0.01073
Pb10 -0.00379 0.02179 0.02566
Pb11 0.01817 -0.02121 -0.01489

strain xy -2%
b1 3×3×2 0.51909367 275.32773293 275.84682660
b2 3×3×2 -0.10470753 300.47039607 300.36568854
b3 3×3×2 -0.83020033 279.98952689 279.15932656
stress 0.0058 -0.0171 0.0283 0.0082 0.0082 -0.3262
O1 -0.05863 -0.06684 -0.01105
O2 -0.02264 0.03269 0.04845
O3 -0.05010 -0.16185 -0.01478
O4 -0.02652 0.06077 0.03425
K1 -0.01215 -0.01078 -0.00159
K2 -0.00011 -0.00056 -0.00705
K3 0.02458 -0.02427 0.01180
K4 0.02634 -0.00087 0.00693
K5 -0.01150 -0.00616 -0.00726
K6 0.00989 -0.01254 0.00641
K7 -0.01489 0.02093 0.01219
K8 0.03396 0.00194 0.00095
K9 -0.01340 -0.01303 0.00636
K10 -0.00836 -0.01125 -0.01247
K11 0.00254 -0.00631 -0.00236
K12 0.02048 -0.02481 0.01240
K13 0.02840 -0.00495 -0.00068
K14 -0.01321 -0.00083 -0.00911
K15 0.01714 -0.01625 0.00765
K16 0.02585 0.00281 0.00230
Ca1 0.04416 0.03735 0.03047
Br1 0.01048 -0.01144 0.02632
Br2 -0.04295 -0.04062 0.00108
Br3 -0.00495 0.02726 -0.00076
Br4 0.01310 0.01909 -0.00324
Br5 -0.00688 0.01848 -0.00674
Br6 -0.02426 -0.00468 0.00271
Br7 -0.00912 -0.02328 0.00498
Br8 0.02181 0.03071 0.00804
Br9 0.02181 -0.04267 0.00603
Br10 -0.00242 -0.00833 -0.00442
Br11 0.00255 0.00185 0.00058
Br12 -0.01946 0.01225 -0.03603
Br13 0.02661 0.03005 -0.01085
Br14 0.02694 0.03238 -0.01122
Br15 -0.02173 0.02075 0.00781
Br16 -0.01796 0.01399 -0.01335
Br17 0.01122 -0.01404 0.00521
Br18 -0.04928 -0.04770 0.00342
Br19 -0.01091 0.03545 0.00622
Br20 0.03738 0.06252 -0.00959
Br21 0.00541 0.05061 -0.00688
Br22 0.00280 -0.00710 -0.00055
Br23 0.00675 -0.00743 -0.00390
Br24 0.02383 0.04039 0.00480
Br25 0.01592 -0.01997 0.01385
Br26 0.01149 -0.00067 -0.01562
Br27 0.00887 -0.00053 0.00752
Br28 -0.00606 0.00189 -0.04119
Br29 -0.01184 0.01967 0.00107
Br30 0.01863 0.03033 -0.00101
Br31 -0.01737 0.02411 0.00526
Br32 -0.00990 0.02946 -0.01011
Pb1 -0.03248 0.02653 -0.03221
Pb2 -0.06161 0.04093 0.01532
Pb3 0.08933 0.12918 -0.00408
Pb4 0.05821 -0.14140 0.00256
Pb5 0.00104 -0.03505 -0.01316
Pb6 0.01007 -0.04429 0.00213
Pb7 -0.03605 0.01467 -0.03177
Pb8 -0.05155 0.07471 0.01810
Pb9 0.03018 -0.12929 0.01147
Pb10 -0.00093 -0.02265 -0.02608
Pb11 -0.01853 0.01867 0.01449
```

A change of one cycle is a polarisation of one electron's charge times that vector over the volume. For the strain zz the phases change by 0.00810, 0.00518, 0.00826 over 2%. Multiplying by the unstrained vectors, dividing by 2051.26 Å³ and by the strain, and taking 1 e/Å² as 16.022 C/m² gives 0.016, 0.007, 0.052 C/m² along x, y and z. Here and below a 3×6 matrix has the polarisation along x, y and z as rows and the strains xx, yy, zz, yz, xz and xy as columns. With the atoms held, and averaged over the symmetry, the piezoelectric tensor e in C/m² is:

```
 0.023  -0.032   0.016  -0.007   0.043  -0.016
-0.021   0.027   0.007   0.016   0.001  -0.034
 0.019  -0.020   0.052   0.012   0.024  -0.013
```

Real atoms don't stay put. The strain's forces on them, Λ, shift them by Φ⁻¹Λ, where Φ is the force constants, and the Born charges turn those shifts into a polarisation. The shifts, in Å for a strain of 1, are the following for one atom of each site, along x, y and z:

| Site | xx | yy | zz | yz | xz | xy |
| --- | --- | --- | --- | --- | --- | --- |
| O1 | 0.05 0.66 -0.30 | 0.72 0.67 0.60 | -1.04 -0.20 0.28 | 0.17 0.40 0.66 | -0.13 0.05 -0.85 | 0.50 0.47 -0.28 |
| O2 | 2.90 2.04 2.43 | 3.07 2.02 1.32 | 2.41 1.88 2.30 | -3.13 -2.26 -1.62 | 6.03 3.63 4.20 | 1.79 1.89 1.44 |
| O3 | -1.12 0.33 -0.68 | -0.19 -0.06 0.14 | -1.13 -0.39 -0.26 | 0.00 0.26 1.26 | -0.08 0.49 -1.94 | 0.58 0.28 -0.96 |
| O4 | 1.81 1.88 1.11 | -0.24 0.54 -1.24 | 2.23 2.38 1.81 | -0.61 -0.92 0.41 | 2.68 1.90 1.82 | 0.05 0.52 -0.05 |
| K1 | -0.25 -0.17 -0.74 | -0.38 -0.40 -0.03 | 0.05 -0.49 -0.08 | -0.68 0.18 -0.73 | -0.96 -2.04 1.17 | 0.29 0.63 -0.14 |
| K2 | -0.10 -0.81 -0.10 | 0.24 -1.76 -0.49 | -0.76 -0.11 0.14 | 0.47 0.66 -1.58 | 1.00 -1.00 -2.49 | -0.28 -0.65 1.05 |
| K3 | 1.48 -0.36 1.80 | 0.54 0.10 1.02 | -0.70 0.17 0.45 | -1.05 -0.02 -0.75 | -0.05 -0.78 -2.34 | -1.09 0.47 -1.40 |
| K4 | -0.05 -1.15 1.10 | -1.72 -1.79 0.14 | 0.71 -0.08 -0.30 | 0.01 -0.52 1.05 | 0.08 0.41 0.77 | -0.34 -1.29 -0.23 |
| K5 | -0.51 0.22 -1.16 | -0.83 0.67 -0.07 | -0.24 -0.54 -0.24 | 1.57 0.64 0.29 | -1.26 -0.07 -0.06 | -0.02 -0.13 0.10 |
| K6 | -1.44 0.40 0.40 | 0.10 1.14 0.71 | -2.30 1.37 -1.66 | -0.30 0.10 -0.81 | 0.70 -0.04 0.03 | -1.38 -0.05 0.19 |
| K7 | -2.25 0.76 -2.22 | 1.08 -0.57 -0.30 | -1.16 0.14 0.27 | -0.59 0.71 0.34 | -1.72 -0.60 -1.83 | 2.37 -1.51 -0.19 |
| K8 | 0.82 -3.01 1.60 | 1.33 0.44 -0.16 | 0.76 1.63 -0.12 | -1.35 -3.04 0.52 | 1.25 -1.01 0.05 | 0.52 1.10 0.10 |
| K9 | 1.42 1.53 -0.81 | 0.38 1.59 -0.98 | -0.92 -0.34 -1.24 | -0.62 -0.53 -0.30 | -1.44 -1.03 0.60 | 0.18 1.18 -0.92 |
| K10 | 0.24 0.32 -0.61 | 0.14 0.72 0.30 | -0.31 -1.25 -0.21 | 0.59 1.24 -0.21 | -0.61 -0.34 -0.31 | 0.36 0.96 -0.29 |
| K11 | 0.05 0.13 1.56 | -0.19 0.21 0.92 | -0.57 0.05 -0.12 | 0.61 0.09 -0.48 | -0.02 -0.44 -1.73 | -0.44 -0.11 0.43 |
| K12 | -0.04 -1.31 0.95 | 0.03 0.14 -0.09 | 0.22 0.59 1.59 | -1.45 0.44 -0.30 | 1.11 -1.55 -2.21 | -0.55 0.13 -1.72 |
| K13 | 0.76 -1.15 1.08 | 0.39 -3.05 0.41 | 0.48 0.02 -0.57 | -0.86 0.17 0.41 | 1.33 -0.48 0.44 | 0.51 -2.07 0.51 |
| K14 | -0.37 0.43 -0.10 | -0.09 0.02 0.74 | 0.50 -0.82 -0.63 | 0.69 1.28 -0.42 | -0.42 -1.06 0.34 | 0.52 -1.03 -0.09 |
| K15 | -4.04 -0.11 0.32 | -0.88 1.37 0.97 | -0.13 0.58 -1.58 | -0.01 -0.27 -0.70 | 1.36 0.02 0.30 | -2.33 0.56 -0.10 |
| K16 | 0.97 -0.51 0.78 | 0.11 -0.41 -0.19 | 0.16 0.63 -0.38 | -0.38 -1.79 0.34 | -0.02 -0.70 -0.22 | 0.14 0.34 0.42 |
| Ca1 | 0.15 -0.05 -0.16 | 0.67 -0.44 0.68 | -0.61 -0.18 -0.22 | 0.31 0.19 -0.15 | -0.48 0.16 -0.81 | -0.21 -0.25 -0.14 |
| Br1 | -0.37 -1.23 0.47 | 0.06 -1.41 -0.18 | 0.28 -0.33 -2.23 | -0.56 0.82 -0.69 | -0.24 -1.40 -0.67 | -0.31 -0.28 -0.87 |
| Br2 | 0.04 0.92 0.39 | 0.49 1.53 0.69 | -0.17 -0.15 -0.52 | 0.26 -0.84 -0.73 | -1.00 -0.10 -0.34 | 0.68 1.45 0.44 |
| Br3 | -1.76 0.66 -1.61 | -2.77 -0.97 -1.11 | 1.39 -1.84 1.95 | 1.11 1.60 0.34 | 0.00 -0.33 -0.79 | 0.50 -1.74 -0.17 |
| Br4 | 2.53 0.45 0.84 | -1.04 1.37 -0.47 | -0.35 1.72 0.53 | 0.19 0.14 0.65 | -0.42 0.74 1.00 | -1.59 -0.29 0.70 |
| Br5 | -1.01 -1.65 -0.89 | -0.17 -0.20 -1.01 | -0.44 0.04 0.58 | 1.02 1.18 -0.10 | -0.38 1.76 -0.25 | -1.07 -0.78 0.41 |
| Br6 | 2.61 1.43 -1.12 | 1.19 -0.82 -0.59 | -0.30 0.58 0.42 | 0.16 0.26 0.41 | -0.58 -0.44 0.22 | 0.96 -0.74 -0.59 |
| Br7 | 0.70 -0.51 0.00 | -1.52 1.33 0.39 | 0.65 -0.54 0.46 | 0.06 0.30 -0.48 | -1.04 -1.54 0.51 | -0.22 1.45 -0.39 |
| Br8 | -0.04 -0.28 1.56 | -2.11 -0.45 2.68 | 0.78 -0.83 -1.05 | 0.86 2.63 -0.90 | 0.52 0.50 1.33 | -2.32 -1.53 0.56 |
| Br9 | 2.02 0.43 -0.70 | 1.30 -0.84 -0.39 | -0.01 0.25 -0.87 | 0.32 0.32 -0.63 | -1.58 -0.77 0.97 | -0.61 1.13 0.01 |
| Br10 | -0.65 1.45 -0.16 | 0.23 -0.72 -0.33 | -0.82 0.34 0.53 | 1.37 -2.18 0.54 | -1.73 2.26 -1.54 | -0.48 1.33 -0.76 |
| Br11 | -0.77 0.63 1.05 | 0.22 0.47 0.11 | 1.42 -0.53 1.44 | -0.39 -0.87 0.00 | 0.51 -0.79 1.41 | 0.52 0.35 0.23 |
| Br12 | -0.94 0.23 0.76 | -0.17 3.60 -0.29 | -0.14 -0.30 1.40 | 0.42 0.78 1.86 | 0.65 0.32 0.59 | 1.40 0.50 0.32 |
| Br13 | 0.11 -0.45 -0.60 | -1.47 -1.17 -2.28 | 0.27 0.00 -0.73 | 0.80 -0.58 1.23 | -0.61 0.19 1.61 | -0.32 -0.40 -0.87 |
| Br14 | 0.16 -0.94 0.81 | -1.17 -1.94 -0.39 | 0.26 -0.37 -0.47 | -0.11 -0.02 0.91 | 0.14 -0.37 2.04 | 0.18 -0.86 -0.33 |
| Br15 | 2.49 0.26 -1.66 | -0.17 -0.33 -0.15 | 0.63 0.16 -0.06 | -0.26 -0.61 0.83 | 0.10 -0.87 -0.80 | 0.59 -0.83 -0.02 |
| Br16 | -2.32 -1.18 0.00 | 0.58 -0.65 0.99 | -0.23 -0.32 -1.35 | 0.55 0.45 0.52 | -1.35 1.46 1.24 | 0.05 -1.07 -0.15 |
| Br17 | 1.07 -0.29 -0.09 | 0.01 -0.46 0.30 | -0.25 -0.18 -1.82 | -0.20 0.15 -0.39 | -0.84 -0.41 -0.39 | -0.60 0.46 -0.44 |
| Br18 | -1.28 0.76 0.29 | 1.23 0.70 0.37 | -0.63 -0.12 0.03 | -0.36 -0.57 -1.12 | -0.41 -0.37 -0.17 | 1.39 0.91 0.68 |
| Br19 | -1.12 0.80 -1.64 | -0.56 -3.52 0.34 | 0.06 -1.99 0.79 | -0.77 2.06 -0.81 | 0.70 -2.10 -0.69 | 1.04 -2.75 0.39 |
| Br20 | -1.89 0.36 0.24 | -1.22 -0.25 1.24 | -0.19 -0.35 0.73 | -0.16 0.80 -1.34 | 0.21 -0.38 -1.43 | -0.02 -1.52 0.64 |
| Br21 | -2.35 -0.30 1.53 | -3.52 1.77 1.25 | -0.21 -0.59 -0.47 | 0.59 0.72 -0.80 | 0.58 -0.33 -1.71 | 0.04 -1.76 1.03 |
| Br22 | -0.15 0.38 -0.40 | -0.02 -1.08 -0.98 | 0.19 -0.20 0.07 | 0.89 -0.27 0.52 | -1.34 -0.62 0.20 | 0.11 -0.58 -1.25 |
| Br23 | 1.88 0.46 0.74 | 0.80 0.42 0.42 | -0.17 -0.34 0.07 | -0.47 0.57 -0.58 | -0.44 -0.87 0.31 | 0.37 1.12 -0.74 |
| Br24 | 0.77 -0.79 1.23 | -1.07 -0.43 1.76 | 0.41 -0.04 -0.30 | 0.76 1.78 -0.61 | -0.39 0.90 0.85 | -2.04 -0.98 0.16 |
| Br25 | 2.17 0.58 -1.09 | 1.59 -0.26 -0.18 | -0.52 0.17 -0.94 | -0.26 0.11 -0.28 | -2.07 -0.97 0.51 | -0.33 1.17 -0.20 |
| Br26 | -0.56 0.47 -0.37 | 0.88 -0.96 0.37 | -0.44 -0.42 1.89 | 1.49 -1.94 0.18 | -0.56 2.48 -0.87 | -1.09 2.18 -0.26 |
| Br27 | -0.27 -1.17 1.36 | 2.38 -1.50 1.36 | 1.45 -0.26 1.25 | -2.33 -0.01 -1.17 | 2.98 -1.88 1.85 | 1.49 0.05 1.26 |
| Br28 | -2.92 0.19 1.41 | -2.04 2.43 0.63 | 0.49 -0.83 2.29 | 0.90 0.81 0.12 | 0.95 0.51 1.73 | 0.73 -0.53 1.36 |
| Br29 | -1.94 -1.62 -1.30 | -0.36 0.72 -1.93 | -0.36 -0.70 0.73 | 0.75 1.68 -0.27 | 0.61 1.32 0.17 | -1.20 -1.06 -0.06 |
| Br30 | 1.25 -0.38 0.28 | -0.94 1.22 -0.21 | -0.04 1.11 0.95 | -0.25 -0.31 0.08 | -0.41 1.10 1.17 | -1.64 -0.02 1.66 |
| Br31 | 2.56 -1.47 -2.62 | 0.96 -1.12 -1.84 | 0.97 0.53 0.42 | -1.03 -0.33 1.68 | 1.67 -1.50 -1.63 | 0.94 -0.79 -0.74 |
| Br32 | -1.18 -0.41 -0.78 | 0.95 0.32 -0.18 | -0.69 -0.81 -0.55 | 0.67 0.55 0.74 | -0.86 0.39 0.27 | 0.12 -1.13 -0.18 |
| Pb1 | 1.26 1.13 0.09 | 0.21 1.69 -1.47 | 1.10 1.59 -0.48 | -0.28 -2.01 0.82 | 0.26 0.92 0.82 | 0.11 0.90 0.47 |
| Pb2 | -1.22 0.63 -0.35 | 0.05 2.21 -0.82 | -0.66 -0.05 0.66 | 0.18 0.24 1.17 | 0.74 0.65 -1.01 | 0.75 -0.53 0.54 |
| Pb3 | -1.09 -0.28 -0.13 | 0.21 -1.75 0.35 | -1.02 -0.43 -1.00 | 0.27 0.02 -0.10 | -1.24 1.03 -1.65 | -0.10 -0.30 -0.56 |
| Pb4 | 0.77 0.71 -0.32 | 0.50 -0.74 0.23 | -0.26 0.93 -0.90 | -0.13 -0.86 0.41 | -0.54 0.14 0.01 | -0.07 1.45 -0.73 |
| Pb5 | 1.87 -0.96 -0.49 | 1.05 -1.05 -0.56 | -0.17 0.28 -1.61 | 0.77 -0.70 -0.36 | -2.10 0.78 0.35 | -1.10 0.94 0.11 |
| Pb6 | 1.93 0.76 -0.17 | 1.10 0.49 0.39 | 0.20 -0.49 1.03 | 0.68 0.95 0.12 | 0.45 0.06 0.10 | 0.18 0.96 -0.18 |
| Pb7 | 1.53 0.20 0.26 | 2.08 1.61 -0.52 | 1.03 0.93 -0.29 | -1.75 -2.53 -0.25 | 2.14 1.41 1.87 | 0.98 1.70 1.50 |
| Pb8 | -1.98 0.56 -0.87 | -0.29 1.90 -1.45 | -0.14 0.01 0.97 | -0.64 -0.04 0.89 | 2.05 1.69 -0.76 | 1.06 -0.57 0.72 |
| Pb9 | 0.22 0.25 -0.56 | 0.53 -1.12 0.33 | -0.17 0.54 -1.00 | -0.60 -1.24 0.73 | 0.02 0.62 -0.48 | 0.01 1.92 -1.38 |
| Pb10 | 0.98 -1.25 -0.60 | 0.79 -1.63 -0.38 | -0.24 0.09 -1.85 | 0.36 -0.36 -0.59 | -1.12 0.12 0.74 | -0.75 0.46 0.08 |
| Pb11 | -3.54 0.43 -1.05 | -3.03 0.49 -0.90 | -0.57 -1.30 0.03 | 1.73 0.33 0.21 | -2.36 -0.83 -1.65 | 0.47 -0.82 -0.12 |

They add this to e, in C/m²:

```
-0.025   0.045  -0.073   0.006  -0.056  -0.032
-0.020   0.005   0.059  -0.170  -0.009   0.092
-0.006  -0.032  -0.307  -0.033  -0.162  -0.017
```

So the whole tensor is:

```
-0.003   0.013  -0.057  -0.001  -0.013  -0.048
-0.041   0.032   0.065  -0.154  -0.008   0.058
 0.013  -0.052  -0.255  -0.022  -0.138  -0.030
```

Its largest entry has a size of 0.25 ± 0.01 C/m². Worked out again, it changes by 0.010 with the Born charges raised by the program's estimate of their error. With the field's response in HSE06 instead it is 0.26 C/m², which the error bar leaves out.

The same shifts lower the elastic constants by ΛᵀΦ⁻¹Λ/V, from a mean of 49.4 GPa for C₁₁, C₂₂ and C₃₃ with the atoms held to 26.9. At zero field, in GPa, they are:

```
25.1  11.0  11.6   0.6   0.2  -0.2
11.0  25.3  14.0   1.8  -0.2   0.7
11.6  14.0  30.3   2.3  -2.2  -2.0
 0.6   1.8   2.3   8.3  -1.1   0.8
 0.2  -0.2  -2.2  -1.1   6.0   0.2
-0.2   0.7  -2.0   0.8   0.2   7.2
```

The response to a stress is d = e C⁻¹, in pC/N:

```
  0.60    2.71   -4.20    0.76   -3.20   -8.04
 -3.97    1.23    5.29  -21.52   -3.53   11.66
  5.92    3.65  -14.71   -2.85  -28.83   -7.43
```

Over all directions, the largest longitudinal coefficient, the charge on two faces for a force across them, is 22.1 ± 0.9 pC/N, along (-0.40, -0.07, -0.91). Worked out again, it changes by 0.15 with every frequency raised by 0.03%, as the tests moved the first frozen mode, with its noise added in quadrature; by 0.88 with the Born charges raised by the program's estimate of their error. In quadrature those give 0.89. With the field's response in HSE06 instead it is 22.4 pC/N, which the error bar leaves out. The strained cells' mesh, cutoff and step weren't tested, and aren't in these error bars. In Kelvin's form, which doubles the shear constants, the lowest eigenvalue of the elastic constants is 10.1 GPa.

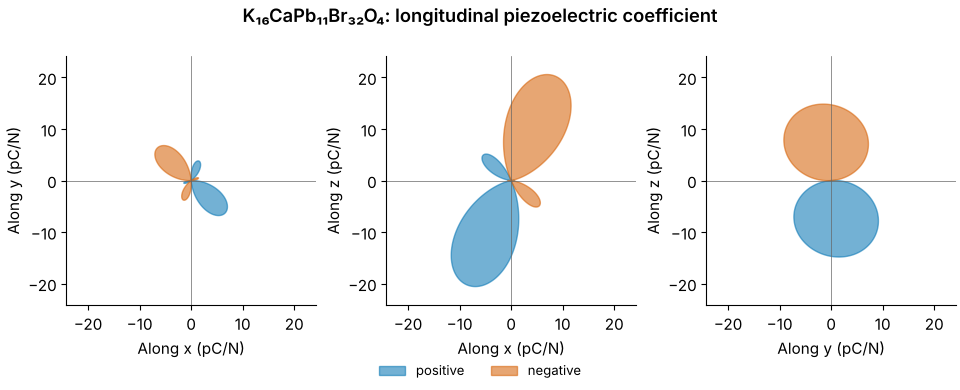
The longitudinal piezoelectric coefficient of ordering F1-1 (P1) in the three Cartesian planes. The distance from the centre is its size along that direction, and the colour its sign. A plane that looks empty has almost none.

#### Polarisation

The point group 1 is polar. A polarisation has a meaning only against a non-polar reference, and the nearest centrosymmetric arrangement that was found in this cell needs an atom to move by 3.04 Å, so none is given.

#### Second harmonics

Third-order perturbation theory in r²SCAN gives the electrons' static second-order susceptibility, half of which is the second-harmonic tensor. In pm/V, with the harmonic's polarisation as rows and the pump's pairs xx, yy, zz, yz, xz and xy as columns, it returned the susceptibility:

```
 1.1346   2.6598  -0.1475   0.6479  -1.7664   0.5169
 0.5169   0.3077  -2.1306   2.4703   0.6479   2.6598
-1.7664   2.4703   1.0870  -2.1306  -0.1475   0.6479
```

Halved and averaged over the symmetry, that is:

```
 0.567   1.330  -0.074   0.324  -0.883   0.258
 0.258   0.154  -1.065   1.235   0.324   1.330
-0.883   1.235   0.544  -1.065  -0.074   0.324
```

The largest static second-harmonic coefficient is d₁₂ = 1.33 ± 0.14 pm/V, and the root mean square for a powder is 1.52. That error bar is the program's own bound. These are the limits at long wavelength. The indices' dispersion, which decides whether the phases can be matched, isn't included.

### Ordering F1-40 (P1)

#### Strained cells

The point group 1 has no inversion centre, so a strain can polarise the crystal. The relaxed cell was strained in each of the six ways, in both senses, with the atoms held at their fractional places. Each cell gave its polarisation as a Berry phase, its stress and its forces, in r²SCAN+rVV10 in our DFT code, on a mesh of 3×3×2 k-points. Shears are engineering strains, and a positive stress is a tension. The phases are along the cell's three vectors, in cycles, and only their changes mean anything. For each cell our DFT code printed the axis, the mesh, and the electronic, ionic and total phases, and returned the stress in GPa, as xx, yy, zz, yz, xz and xy, and the forces in eV/Å:

```
strain xx +1%
b1 3×3×2 -0.58661660 275.94029540 275.35367880
b2 3×3×2 -0.69040172 300.68556921 299.99516749
b3 3×3×2 -0.07093783 287.89154516 287.82060733
stress 0.5034 0.2088 0.1974 -0.0008 -0.0228 -0.0223
O1 0.04195 0.02870 0.02588
O2 0.04450 0.01584 0.00048
O3 0.03845 0.02631 0.02906
O4 0.04211 0.01611 0.00062
Pb1 0.00984 0.03866 -0.03048
Pb2 -0.11954 0.02875 0.05100
Pb3 -0.05293 -0.08113 0.01406
Pb4 0.04785 -0.02911 -0.07212
Pb5 0.05325 -0.00854 -0.04259
Pb6 -0.03503 0.01188 0.02659
Pb7 -0.00172 0.04147 -0.03245
Pb8 -0.12186 0.02954 0.04954
Pb9 -0.04786 -0.08392 0.01638
Pb10 0.05025 -0.03276 -0.07768
Pb11 0.05846 -0.00984 -0.03608
K1 0.00499 0.00094 -0.01137
K2 -0.00145 0.00609 0.01462
K3 0.01353 0.00293 0.00454
K4 0.01376 -0.01183 -0.00175
K5 -0.00708 0.00283 0.00046
K6 -0.00954 -0.00611 0.00779
K7 0.00286 0.00723 -0.00784
K8 0.00596 -0.00926 0.00451
K9 0.00338 0.00095 -0.01128
K10 -0.00119 0.00538 0.01485
K11 0.01084 0.00603 0.00226
K12 0.01584 -0.01465 0.00017
K13 -0.00774 0.00455 0.00101
K14 -0.01063 -0.00635 0.00756
K15 0.00229 0.00603 -0.00470
K16 0.00634 -0.00955 0.00398
Br1 0.01758 -0.00824 -0.00161
Br2 -0.01123 0.02084 -0.00193
Br3 0.04083 -0.01090 -0.04120
Br4 0.01708 -0.00038 0.00712
Br5 -0.03012 0.01005 0.02036
Br6 0.02757 0.00606 0.01647
Br7 0.01753 -0.00481 0.01350
Br8 -0.02504 0.01985 0.01794
Br9 0.02357 0.00565 -0.00700
Br10 -0.00854 0.00178 -0.00599
Br11 -0.04935 -0.00664 -0.00739
Br12 0.00534 0.00067 0.02275
Br13 -0.01823 -0.00399 0.00394
Br14 -0.01981 -0.00422 0.00442
Br15 0.01839 -0.02400 -0.01711
Br16 -0.04167 0.00906 -0.02076
Br17 0.01015 -0.00853 -0.00272
Br18 -0.01452 0.02376 -0.00311
Br19 0.03306 -0.00948 -0.02994
Br20 -0.01797 -0.00357 0.00438
Br21 -0.01857 -0.00431 0.00417
Br22 0.03140 0.00666 0.01869
Br23 0.02745 -0.01127 0.02661
Br24 -0.00738 0.01846 0.02049
Br25 0.02895 0.00426 -0.00436
Br26 -0.00799 0.00233 -0.00671
Br27 -0.04757 -0.00794 -0.00748
Br28 0.00863 0.00042 0.01693
Br29 -0.03015 0.00954 0.02250
Br30 0.01480 -0.00020 0.00833
Br31 0.02800 -0.01377 -0.01618
Br32 -0.04402 0.00912 -0.02080
Ca1 -0.00808 -0.00344 0.01864

strain xx -1%
b1 3×3×2 -0.58865920 275.94029540 275.35163620
b2 3×3×2 -0.68810212 300.68556921 299.99746708
b3 3×3×2 -0.07296034 287.89154516 287.81858481
stress -0.5360 -0.2211 -0.2081 0.0013 0.0241 0.0263
O1 -0.04062 -0.02946 -0.02705
O2 -0.04401 -0.01116 0.00133
O3 -0.03689 -0.02596 -0.02975
O4 -0.04361 -0.01176 0.00006
Pb1 -0.01226 -0.04397 0.02748
Pb2 0.12125 -0.02927 -0.05276
Pb3 0.05241 0.07721 -0.01285
Pb4 -0.04585 0.02649 0.07494
Pb5 -0.05681 0.00876 0.04518
Pb6 0.03612 -0.01125 -0.02722
Pb7 0.00098 -0.04574 0.03168
Pb8 0.12206 -0.03039 -0.05170
Pb9 0.04872 0.08122 -0.01558
Pb10 -0.04927 0.03161 0.07771
Pb11 -0.06116 0.00420 0.03629
K1 -0.00512 -0.00026 0.01413
K2 0.00278 -0.00726 -0.01449
K3 -0.01499 -0.00320 -0.00590
K4 -0.01541 0.01279 0.00182
K5 0.00709 -0.00172 -0.00086
K6 0.01286 0.00507 -0.00606
K7 -0.00275 -0.00673 0.00786
K8 -0.00616 0.01081 -0.00567
K9 -0.00357 -0.00097 0.01363
K10 0.00281 -0.00628 -0.01452
K11 -0.01206 -0.00601 -0.00383
K12 -0.01763 0.01445 0.00023
K13 0.00718 -0.00270 -0.00255
K14 0.01288 0.00639 -0.00775
K15 -0.00212 -0.00552 0.00524
K16 -0.00634 0.01097 -0.00463
Br1 -0.01846 0.00787 0.00068
Br2 0.01195 -0.02029 0.00247
Br3 -0.04333 0.01145 0.04250
Br4 -0.01761 0.00186 -0.00742
Br5 0.03189 -0.01296 -0.02268
Br6 -0.03011 -0.00709 -0.01779
Br7 -0.01789 0.00454 -0.01538
Br8 0.02853 -0.01999 -0.01915
Br9 -0.02880 -0.00424 0.00706
Br10 0.00954 0.00008 0.00840
Br11 0.05387 0.00802 0.00695
Br12 -0.00540 0.00127 -0.02198
Br13 0.01718 0.00308 -0.00505
Br14 0.02026 0.00676 -0.00530
Br15 -0.02258 0.02362 0.01890
Br16 0.04420 -0.00984 0.02240
Br17 -0.01039 0.00896 0.00236
Br18 0.01634 -0.02255 0.00312
Br19 -0.03558 0.00927 0.03031
Br20 0.01950 0.00449 -0.00582
Br21 0.02128 0.00558 -0.00603
Br22 -0.03251 -0.00717 -0.01939
Br23 -0.02771 0.01053 -0.02806
Br24 0.00937 -0.01764 -0.02091
Br25 -0.03400 -0.00339 0.00435
Br26 0.00858 -0.00187 0.00900
Br27 0.05202 0.00944 0.00736
Br28 -0.00831 0.00090 -0.01666
Br29 0.03056 -0.01094 -0.02190
Br30 -0.01502 0.00096 -0.00905
Br31 -0.03357 0.01383 0.01726
Br32 0.04603 -0.01006 0.02264
Ca1 0.00963 0.00516 -0.01763

strain yy +1%
b1 3×3×2 -0.58896604 275.94029540 275.35132936
b2 3×3×2 -0.68648428 300.68556921 299.99908493
b3 3×3×2 -0.07365911 287.89154516 287.81788605
stress 0.2087 0.4919 0.1928 0.0072 -0.0209 0.0036
O1 0.06067 0.01892 0.02741
O2 0.00545 0.06073 0.02963
O3 0.05951 0.01496 0.02577
O4 0.00338 0.06092 0.02615
Pb1 -0.00557 0.10220 -0.07995
Pb2 -0.08459 0.08932 0.04367
Pb3 -0.05789 -0.15230 0.00712
Pb4 0.08109 -0.13017 -0.04496
Pb5 0.03014 0.00819 -0.02470
Pb6 -0.00116 0.03641 -0.00708
Pb7 -0.00289 0.10286 -0.08009
Pb8 -0.08622 0.09040 0.04518
Pb9 -0.05384 -0.15536 0.00624
Pb10 0.08089 -0.12881 -0.04956
Pb11 0.03388 0.01212 -0.01879
K1 0.00200 0.00634 0.00514
K2 0.00789 0.00563 0.00937
K3 -0.01185 0.00132 -0.00483
K4 0.00751 -0.00896 -0.00917
K5 0.00116 0.01605 0.00284
K6 0.00831 0.01095 0.00146
K7 0.00022 0.00209 -0.00436
K8 -0.00048 -0.00712 -0.00556
K9 0.00239 0.00532 0.00407
K10 0.00866 0.00684 0.01087
K11 -0.00775 0.00129 -0.00371
K12 0.00823 -0.01140 -0.00937
K13 0.00078 0.01808 0.00284
K14 0.00568 0.01238 -0.00004
K15 0.00124 0.00110 -0.00553
K16 0.00019 -0.00946 -0.00582
Br1 0.01213 0.02206 -0.00290
Br2 -0.00002 0.02282 0.00338
Br3 0.00274 -0.02628 -0.00943
Br4 -0.01402 0.01645 0.01538
Br5 0.00012 0.02037 0.00916
Br6 0.00534 0.00336 0.00734
Br7 0.00573 -0.00665 0.01944
Br8 -0.01708 0.00982 0.02176
Br9 0.00901 -0.00967 -0.00943
Br10 0.00366 -0.00998 -0.00061
Br11 -0.00289 -0.00657 -0.00464
Br12 0.00087 0.00564 -0.00948
Br13 -0.02515 -0.04738 -0.01221
Br14 -0.02804 -0.04974 -0.01422
Br15 -0.01386 -0.06488 0.00625
Br16 -0.00619 0.00721 0.00223
Br17 0.01646 0.02772 -0.00061
Br18 0.00176 0.02091 0.00361
Br19 -0.00912 -0.02296 -0.00120
Br20 -0.01212 0.00809 0.01199
Br21 -0.01112 0.01005 0.01141
Br22 0.00510 0.00185 0.00703
Br23 0.00564 -0.00463 0.02118
Br24 -0.01768 0.00323 0.02495
Br25 0.01166 -0.01524 -0.00883
Br26 0.00285 -0.00888 -0.00047
Br27 -0.00278 -0.00625 -0.00515
Br28 -0.00183 0.00887 -0.00750
Br29 -0.00053 0.01996 0.01182
Br30 -0.01463 0.01698 0.01697
Br31 -0.01155 -0.05458 0.00723
Br32 -0.00700 0.00633 0.00175
Ca1 0.01549 0.02110 -0.01045

strain yy -1%
b1 3×3×2 -0.58619197 275.94029540 275.35410343
b2 3×3×2 -0.69215322 300.68556921 299.99341599
b3 3×3×2 -0.07012489 287.89154516 287.82142027
stress -0.2212 -0.5327 -0.1998 -0.0100 0.0227 -0.0041
O1 -0.07085 -0.01935 -0.02587
O2 0.00316 -0.06503 -0.03536
O3 -0.06972 -0.01412 -0.02329
O4 0.00323 -0.06576 -0.03255
Pb1 0.00523 -0.10760 0.07906
Pb2 0.08770 -0.09748 -0.04231
Pb3 0.06186 0.15710 -0.00768
Pb4 -0.08730 0.14049 0.04452
Pb5 -0.03251 -0.00735 0.02565
Pb6 -0.00036 -0.04086 0.01078
Pb7 0.00282 -0.10725 0.08166
Pb8 0.08776 -0.09913 -0.04433
Pb9 0.05963 0.16148 -0.00685
Pb10 -0.08767 0.14049 0.04634
Pb11 -0.03568 -0.01713 0.01749
K1 -0.00074 -0.00700 -0.00464
K2 -0.00714 -0.00621 -0.00986
K3 0.01240 -0.00106 0.00611
K4 -0.00831 0.01120 0.01032
K5 -0.00144 -0.01774 -0.00255
K6 -0.00773 -0.01465 -0.00018
K7 0.00045 -0.00128 0.00550
K8 0.00027 0.00886 0.00646
K9 -0.00162 -0.00655 -0.00393
K10 -0.00773 -0.00721 -0.01132
K11 0.00784 -0.00023 0.00441
K12 -0.00902 0.01218 0.01101
K13 -0.00180 -0.01893 -0.00367
K14 -0.00608 -0.01512 -0.00041
K15 -0.00040 -0.00033 0.00739
K16 -0.00002 0.01110 0.00716
Br1 -0.01350 -0.02444 0.00204
Br2 -0.00113 -0.02631 -0.00420
Br3 -0.00188 0.02790 0.00739
Br4 0.01522 -0.01608 -0.01460
Br5 -0.00109 -0.02325 -0.00982
Br6 -0.00615 -0.00377 -0.00746
Br7 -0.00517 0.00629 -0.02192
Br8 0.01942 -0.00834 -0.02238
Br9 -0.01120 0.01278 0.01042
Br10 -0.00359 0.01332 0.00375
Br11 0.00169 0.00653 0.00381
Br12 -0.00096 -0.00501 0.01091
Br13 0.02635 0.04958 0.01179
Br14 0.03078 0.05528 0.01422
Br15 0.01659 0.07024 -0.00642
Br16 0.00613 -0.00634 -0.00262
Br17 -0.01822 -0.03018 0.00013
Br18 -0.00221 -0.02339 -0.00513
Br19 0.01025 0.02389 -0.00110
Br20 0.01223 -0.00982 -0.01446
Br21 0.01223 -0.01148 -0.01423
Br22 -0.00438 -0.00161 -0.00635
Br23 -0.00437 0.00295 -0.02250
Br24 0.02011 -0.00078 -0.02514
Br25 -0.01325 0.01795 0.00991
Br26 -0.00313 0.01087 0.00342
Br27 0.00172 0.00618 0.00455
Br28 0.00253 -0.00923 0.00815
Br29 -0.00154 -0.02146 -0.00963
Br30 0.01601 -0.01729 -0.01672
Br31 0.01357 0.05954 -0.00809
Br32 0.00629 -0.00558 -0.00182
Ca1 -0.01561 -0.02446 0.01504

strain zz +1%
b1 3×3×2 -0.58448119 275.94029540 275.35581421
b2 3×3×2 -0.68838482 300.68556921 299.99718439
b3 3×3×2 -0.06874512 287.89154516 287.82280004
stress 0.1970 0.1918 0.4586 0.0173 -0.0292 -0.0152
O1 -0.02126 -0.00842 0.04114
O2 0.04699 -0.01519 0.04465
O3 -0.02223 -0.00754 0.03957
O4 0.04779 -0.01402 0.04375
Pb1 0.00285 0.07619 -0.10995
Pb2 -0.08539 -0.00749 0.06004
Pb3 -0.02017 -0.02659 0.01770
Pb4 0.04297 -0.02859 -0.09536
Pb5 0.01491 -0.00518 -0.05050
Pb6 -0.03066 0.01356 0.00852
Pb7 0.00335 0.07268 -0.11119
Pb8 -0.08685 -0.00833 0.05701
Pb9 -0.01959 -0.03022 0.01204
Pb10 0.04557 -0.02909 -0.09696
Pb11 0.02266 -0.00909 -0.04515
K1 -0.00046 -0.00492 -0.00931
K2 0.00383 -0.01351 0.00135
K3 -0.00151 0.00811 0.01180
K4 -0.00800 0.00842 -0.00555
K5 0.00257 -0.00018 -0.00111
K6 -0.00845 0.00568 -0.00021
K7 0.01078 0.00196 0.00308
K8 0.00354 0.01098 0.00113
K9 -0.00070 -0.00221 -0.00630
K10 0.00298 -0.01329 -0.00161
K11 -0.00286 0.00909 0.01611
K12 -0.00736 0.00832 -0.00675
K13 0.00373 0.00043 -0.00247
K14 -0.00530 0.00521 -0.00016
K15 0.01001 0.00159 0.00678
K16 0.00343 0.01009 0.00223
Br1 0.00852 -0.00129 -0.03402
Br2 -0.00081 -0.00044 -0.00227
Br3 0.02901 -0.00854 -0.02827
Br4 -0.00173 0.01811 0.02141
Br5 -0.02379 0.01066 0.04817
Br6 0.01543 -0.00077 0.01438
Br7 0.01752 -0.01151 0.03586
Br8 0.01456 0.00557 0.03077
Br9 -0.00353 0.01033 -0.01683
Br10 -0.00467 -0.00929 0.01313
Br11 -0.01215 0.00036 0.01329
Br12 0.00723 0.00185 0.00993
Br13 -0.01388 -0.00692 -0.00795
Br14 -0.01377 -0.00416 -0.00699
Br15 0.01328 0.00331 0.01399
Br16 -0.00373 -0.00919 -0.00980
Br17 0.01303 -0.00319 -0.03758
Br18 -0.00077 -0.00095 0.00112
Br19 0.02778 -0.00817 -0.02884
Br20 -0.00114 -0.01413 -0.02031
Br21 -0.00077 -0.01448 -0.02077
Br22 0.01851 0.00132 0.01622
Br23 0.02463 -0.01641 0.03721
Br24 0.01257 0.00676 0.03313
Br25 -0.00325 0.01157 -0.01586
Br26 -0.00726 -0.00609 0.01792
Br27 -0.00998 0.00075 0.01184
Br28 0.00451 0.00190 0.01033
Br29 -0.02755 0.01301 0.04867
Br30 -0.00088 0.01772 0.02001
Br31 0.00870 -0.00155 0.01526
Br32 -0.00242 -0.00879 -0.00732
Ca1 -0.03036 0.01415 -0.00013

strain zz -1%
b1 3×3×2 -0.59064452 275.94029540 275.34965088
b2 3×3×2 -0.69020930 300.68556921 299.99535991
b3 3×3×2 -0.07511860 287.89154516 287.81642656
stress -0.2086 -0.2009 -0.4947 -0.0212 0.0322 0.0191
O1 0.02747 0.00933 -0.04359
O2 -0.04637 0.02477 -0.04855
O3 0.02832 0.00939 -0.04093
O4 -0.04961 0.02323 -0.04880
Pb1 -0.00430 -0.08108 0.11317
Pb2 0.08701 0.01055 -0.05987
Pb3 0.01893 0.02202 -0.01818
Pb4 -0.04604 0.02517 0.09862
Pb5 -0.01526 0.00569 0.05365
Pb6 0.03262 -0.01683 -0.00667
Pb7 -0.00472 -0.07616 0.11658
Pb8 0.08680 0.01108 -0.05675
Pb9 0.02034 0.02704 -0.01213
Pb10 -0.04933 0.02728 0.09654
Pb11 -0.02335 0.00417 0.04578
K1 0.00135 0.00645 0.01132
K2 -0.00322 0.01518 0.00018
K3 0.00128 -0.01014 -0.01222
K4 0.00919 -0.00876 0.00722
K5 -0.00270 0.00019 0.00043
K6 0.01145 -0.00744 0.00210
K7 -0.01112 -0.00261 -0.00398
K8 -0.00382 -0.01252 -0.00290
K9 0.00139 0.00287 0.00766
K10 -0.00200 0.01514 0.00376
K11 0.00260 -0.01059 -0.01732
K12 0.00855 -0.00998 0.00917
K13 -0.00465 0.00028 0.00086
K14 0.00668 -0.00586 0.00037
K15 -0.01008 -0.00225 -0.00750
K16 -0.00326 -0.01195 -0.00387
Br1 -0.00999 0.00181 0.03875
Br2 0.00068 0.00225 0.00200
Br3 -0.03115 0.00887 0.02776
Br4 0.00209 -0.01875 -0.02094
Br5 0.02579 -0.01290 -0.05191
Br6 -0.01707 0.00051 -0.01445
Br7 -0.01930 0.01323 -0.03875
Br8 -0.01620 -0.00338 -0.03281
Br9 0.00225 -0.01076 0.01642
Br10 0.00631 0.00998 -0.01501
Br11 0.01177 -0.00099 -0.01591
Br12 -0.00754 -0.00119 -0.00913
Br13 0.01323 0.00514 0.00785
Br14 0.01462 0.00564 0.00699
Br15 -0.01355 -0.00511 -0.01478
Br16 0.00287 0.01066 0.00971
Br17 -0.01463 0.00412 0.04304
Br18 0.00130 0.00354 -0.00242
Br19 -0.02984 0.00782 0.02799
Br20 0.00023 0.01609 0.02223
Br21 0.00087 0.01694 0.02234
Br22 -0.01881 -0.00115 -0.01547
Br23 -0.02602 0.01761 -0.03888
Br24 -0.01543 -0.00332 -0.03475
Br25 0.00268 -0.01284 0.01543
Br26 0.00881 0.00509 -0.02037
Br27 0.00974 -0.00138 -0.01413
Br28 -0.00405 -0.00193 -0.01027
Br29 0.02908 -0.01418 -0.04942
Br30 0.00140 -0.01895 -0.01991
Br31 -0.00937 0.00053 -0.01639
Br32 0.00083 0.00997 0.00712
Ca1 0.03422 -0.01661 0.00395

strain yz +2%
b1 3×3×2 -0.58531284 275.94029540 275.35498256
b2 3×3×2 -0.68648523 300.68556921 299.99908397
b3 3×3×2 -0.07041433 287.89154516 287.82113082
stress -0.0056 0.0094 0.0291 0.3154 -0.0194 -0.0088
O1 0.00720 0.02494 -0.00700
O2 -0.03980 0.08074 -0.07899
O3 0.01333 0.02546 -0.00921
O4 -0.04273 0.07786 -0.08279
Pb1 0.02010 -0.13528 0.13320
Pb2 0.00500 0.01359 -0.03321
Pb3 0.01785 0.01716 -0.02131
Pb4 -0.00965 -0.02668 -0.00672
Pb5 0.02309 -0.00342 -0.00438
Pb6 -0.01386 -0.02559 0.06031
Pb7 0.01715 -0.13633 0.12372
Pb8 0.00225 0.01670 -0.03500
Pb9 0.01743 0.01879 -0.02516
Pb10 -0.01369 -0.03221 -0.01296
Pb11 0.02165 -0.00292 -0.01346
K1 -0.00594 0.00727 -0.00926
K2 0.01468 0.01807 -0.03318
K3 0.00476 -0.00703 0.01656
K4 -0.00174 -0.01945 0.01793
K5 0.00249 0.00959 -0.00694
K6 0.00261 0.00273 0.00903
K7 -0.00810 -0.01544 0.00424
K8 -0.00370 -0.01738 0.02770
K9 -0.00710 0.00545 -0.00282
K10 0.01440 0.02260 -0.02974
K11 0.00197 -0.00354 0.01974
K12 -0.00014 -0.02018 0.01679
K13 0.00249 0.00910 -0.00739
K14 -0.00018 0.00238 0.00525
K15 -0.01057 -0.01730 0.00447
K16 -0.00504 -0.01700 0.03065
Br1 -0.01432 -0.00825 -0.01207
Br2 0.00242 0.00111 -0.01145
Br3 0.01362 0.00981 -0.02023
Br4 -0.00512 0.02833 0.04083
Br5 -0.00128 0.01675 0.02005
Br6 0.00525 0.00546 -0.00369
Br7 0.00413 0.04413 -0.02394
Br8 -0.02563 0.02705 -0.00512
Br9 -0.01787 -0.01982 0.01766
Br10 0.00577 -0.02297 -0.00926
Br11 -0.00787 0.00166 -0.00984
Br12 0.02560 -0.01183 0.00975
Br13 0.00030 -0.03310 -0.00192
Br14 0.00042 -0.03222 -0.00171
Br15 -0.01246 0.00661 -0.00247
Br16 0.00448 0.01191 -0.01040
Br17 -0.00942 -0.00755 -0.02554
Br18 0.00278 0.00399 -0.01027
Br19 0.01427 0.00496 -0.02005
Br20 0.00779 0.01783 -0.02133
Br21 0.00841 0.01543 -0.02260
Br22 0.00615 0.00753 -0.00042
Br23 0.00245 0.03604 -0.02063
Br24 -0.02265 0.02593 -0.02899
Br25 -0.01745 -0.01964 0.01793
Br26 0.00552 -0.02193 -0.00347
Br27 -0.00926 0.00059 -0.00802
Br28 0.02722 -0.00317 0.01657
Br29 -0.00201 0.01754 0.02668
Br30 -0.00429 0.03127 0.04082
Br31 -0.01253 0.01911 -0.00971
Br32 0.00671 0.00859 -0.00937
Ca1 -0.00736 -0.03382 0.05216

strain yz -2%
b1 3×3×2 -0.58976798 275.94029540 275.35052742
b2 3×3×2 -0.69219444 300.68556921 299.99337476
b3 3×3×2 -0.07353447 287.89154516 287.81801069
stress -0.0016 -0.0249 -0.0477 -0.3168 0.0205 0.0120
O1 -0.00317 -0.02252 0.00499
O2 0.04004 -0.06570 0.06385
O3 -0.00920 -0.02233 0.00813
O4 0.04051 -0.06362 0.06675
Pb1 -0.02152 0.11894 -0.12068
Pb2 -0.00495 -0.01150 0.03438
Pb3 -0.01967 -0.02500 0.02478
Pb4 0.00813 0.02580 0.00461
Pb5 -0.02490 0.00502 0.00493
Pb6 0.01540 0.02361 -0.05697
Pb7 -0.01836 0.12115 -0.10866
Pb8 -0.00379 -0.01506 0.03575
Pb9 -0.01733 -0.02531 0.02851
Pb10 0.01121 0.03329 0.00806
Pb11 -0.02252 -0.00129 0.01191
K1 0.00682 -0.00537 0.01145
K2 -0.01358 -0.01953 0.03478
K3 -0.00378 0.00594 -0.01861
K4 0.00107 0.01964 -0.01865
K5 -0.00202 -0.00797 0.00599
K6 0.00012 -0.00421 -0.00680
K7 0.00830 0.01724 -0.00377
K8 0.00360 0.01646 -0.02806
K9 0.00763 -0.00436 0.00427
K10 -0.01295 -0.02447 0.03082
K11 -0.00116 0.00312 -0.02250
K12 -0.00056 0.01905 -0.01691
K13 -0.00287 -0.00681 0.00528
K14 0.00192 -0.00287 -0.00492
K15 0.01083 0.01912 -0.00312
K16 0.00548 0.01608 -0.03040
Br1 0.01323 0.00676 0.01279
Br2 -0.00277 0.00110 0.01194
Br3 -0.01437 -0.00897 0.01873
Br4 0.00717 -0.03132 -0.04422
Br5 0.00110 -0.02016 -0.02104
Br6 -0.00577 -0.00466 0.00379
Br7 -0.00505 -0.04335 0.02049
Br8 0.02634 -0.02484 0.00321
Br9 0.01640 0.02014 -0.01631
Br10 -0.00530 0.02815 0.01326
Br11 0.00716 -0.00297 0.00934
Br12 -0.02655 0.01316 -0.00592
Br13 -0.00055 0.03153 0.00294
Br14 0.00080 0.03415 0.00326
Br15 0.01256 -0.00752 0.00197
Br16 -0.00601 -0.01065 0.00887
Br17 0.00889 0.00767 0.02693
Br18 -0.00258 -0.00062 0.01003
Br19 -0.01528 -0.00458 0.01847
Br20 -0.00870 -0.01747 0.02102
Br21 -0.00838 -0.01489 0.02202
Br22 -0.00505 -0.00644 0.00138
Br23 -0.00250 -0.03627 0.01817
Br24 0.02302 -0.02295 0.02854
Br25 0.01643 0.01972 -0.01683
Br26 -0.00535 0.02541 0.00686
Br27 0.00868 -0.00194 0.00776
Br28 -0.02765 0.00392 -0.01455
Br29 0.00089 -0.01973 -0.02501
Br30 0.00657 -0.03503 -0.04471
Br31 0.01250 -0.01940 0.00793
Br32 -0.00916 -0.00730 0.00781
Ca1 0.01051 0.03282 -0.04808

strain xz +2%
b1 3×3×2 -0.57923243 275.94029540 275.36106297
b2 3×3×2 -0.68858159 300.68556921 299.99698761
b3 3×3×2 -0.06962471 287.89154516 287.82192045
stress -0.0611 -0.0488 -0.0759 -0.0198 0.3469 0.0026
O1 0.02282 -0.00825 -0.05692
O2 -0.02513 -0.03760 0.08058
O3 0.02644 -0.00492 -0.05619
O4 -0.02799 -0.03787 0.08825
Pb1 -0.02653 -0.00846 0.01596
Pb2 0.10912 -0.01583 -0.15002
Pb3 0.03394 0.04093 -0.03700
Pb4 -0.12773 0.01055 0.07289
Pb5 -0.07683 0.02185 0.00493
Pb6 0.05092 0.00179 -0.08422
Pb7 -0.02835 -0.00767 0.02430
Pb8 0.10674 -0.01743 -0.14784
Pb9 0.03549 0.04249 -0.03537
Pb10 -0.13626 0.00958 0.08168
Pb11 -0.06167 0.01995 0.03214
K1 -0.01736 0.00157 -0.00117
K2 0.02469 0.01423 0.00407
K3 0.01666 0.00648 0.00327
K4 -0.00652 0.00176 -0.01587
K5 -0.00179 -0.00019 0.00692
K6 0.00631 -0.00694 -0.02064
K7 -0.01649 -0.01094 0.02102
K8 0.01226 -0.00848 0.00531
K9 -0.01952 0.00027 -0.00863
K10 0.02367 0.01433 0.00165
K11 0.01251 0.00468 -0.00208
K12 -0.00255 0.00099 -0.01205
K13 -0.00008 0.00468 0.01283
K14 0.00916 -0.00889 -0.01473
K15 -0.00919 -0.00962 0.01900
K16 0.01020 -0.00827 0.00152
Br1 0.00040 -0.01877 0.01648
Br2 -0.00774 0.00147 -0.00334
Br3 -0.05334 0.01363 0.06359
Br4 0.01522 0.00222 0.00659
Br5 0.04182 0.00164 -0.03498
Br6 0.02772 0.00264 0.02929
Br7 0.02562 0.00267 0.03257
Br8 0.02590 -0.02105 0.03798
Br9 -0.01115 -0.00827 -0.00317
Br10 -0.01005 0.01398 -0.00631
Br11 -0.01002 -0.01026 -0.01840
Br12 0.03994 0.03285 -0.00430
Br13 0.00096 -0.01232 -0.01731
Br14 0.00045 -0.01415 -0.02235
Br15 -0.04111 -0.01278 0.01127
Br16 -0.03119 0.01459 0.00564
Br17 0.00135 -0.01454 0.02346
Br18 -0.00896 0.00277 -0.00626
Br19 -0.05373 0.01370 0.05883
Br20 0.00296 0.00854 0.00257
Br21 0.00156 0.00946 0.00391
Br22 0.03083 0.00323 0.02951
Br23 0.02798 -0.00403 0.03934
Br24 0.04003 -0.02589 0.06818
Br25 -0.00733 -0.00600 -0.00108
Br26 -0.00923 0.01110 -0.01478
Br27 -0.01321 -0.01034 -0.01938
Br28 0.02906 0.02627 -0.01027
Br29 0.03885 0.00090 -0.04804
Br30 0.01726 0.00082 0.00450
Br31 -0.03820 -0.01906 0.00269
Br32 -0.03263 0.01594 0.00861
Ca1 0.04302 -0.00578 -0.06866

strain xz -2%
b1 3×3×2 -0.59602152 275.94029540 275.34427388
b2 3×3×2 -0.69015228 300.68556921 299.99541693
b3 3×3×2 -0.07422810 287.89154516 287.81731705
stress 0.0328 0.0384 0.0468 0.0199 -0.3429 0.0003
O1 -0.01174 0.01009 0.04832
O2 0.01785 0.04139 -0.07277
O3 -0.01480 0.00801 0.04796
O4 0.01840 0.04113 -0.08108
Pb1 0.02486 0.00777 -0.01822
Pb2 -0.09357 0.02023 0.14471
Pb3 -0.03472 -0.04486 0.03693
Pb4 0.12295 -0.01414 -0.05845
Pb5 0.07089 -0.01854 0.00686
Pb6 -0.04385 -0.00761 0.07808
Pb7 0.02686 0.00831 -0.02389
Pb8 -0.09287 0.02142 0.14273
Pb9 -0.03429 -0.04529 0.03496
Pb10 0.12979 -0.01163 -0.07005
Pb11 0.05583 -0.02236 -0.02383
K1 0.01924 -0.00138 0.00356
K2 -0.02363 -0.01354 -0.00839
K3 -0.01868 -0.00748 -0.00411
K4 0.00500 -0.00144 0.01365
K5 0.00288 0.00187 -0.00494
K6 -0.00264 0.00444 0.02089
K7 0.01385 0.00942 -0.01839
K8 -0.01436 0.00695 -0.00360
K9 0.02150 -0.00094 0.01056
K10 -0.02227 -0.01341 -0.00552
K11 -0.01447 -0.00508 0.00054
K12 0.00080 -0.00215 0.01000
K13 -0.00015 -0.00215 -0.01182
K14 -0.00678 0.00733 0.01277
K15 0.00710 0.00824 -0.01646
K16 -0.01193 0.00645 0.00084
Br1 -0.00025 0.02013 -0.01696
Br2 0.00928 -0.00144 0.00347
Br3 0.04602 -0.01146 -0.05740
Br4 -0.01745 -0.00072 -0.00718
Br5 -0.03735 -0.00552 0.02662
Br6 -0.03307 -0.00363 -0.03079
Br7 -0.02812 -0.00185 -0.03877
Br8 -0.02964 0.02382 -0.04076
Br9 0.01080 0.00662 0.00575
Br10 0.01061 -0.01188 0.00837
Br11 0.01141 0.00922 0.01898
Br12 -0.03815 -0.03180 0.00055
Br13 -0.00058 0.00958 0.01609
Br14 0.00136 0.01448 0.02100
Br15 0.04083 0.01063 -0.00919
Br16 0.03077 -0.01262 -0.00511
Br17 -0.00188 0.01611 -0.02303
Br18 0.01116 -0.00190 0.00545
Br19 0.04632 -0.01209 -0.05357
Br20 -0.00375 -0.00771 -0.00343
Br21 -0.00121 -0.00830 -0.00533
Br22 -0.03511 -0.00384 -0.03046
Br23 -0.03015 0.00491 -0.04560
Br24 -0.04481 0.02973 -0.07159
Br25 0.00720 0.00376 0.00348
Br26 0.00934 -0.01037 0.01659
Br27 0.01458 0.00912 0.02023
Br28 -0.02620 -0.02514 0.00753
Br29 -0.03470 -0.00344 0.04275
Br30 -0.01894 -0.00020 -0.00563
Br31 0.03817 0.01776 -0.00130
Br32 0.03116 -0.01414 -0.00768
Ca1 -0.03473 0.00113 0.06509

strain xy +2%
b1 3×3×2 -0.58906686 275.94029540 275.35122854
b2 3×3×2 -0.69249761 300.68556921 299.99307160
b3 3×3×2 -0.07267443 287.89154516 287.81887073
stress -0.0628 -0.0079 -0.0391 -0.0102 0.0022 0.3415
O1 0.03659 0.12361 0.01199
O2 0.01750 -0.01584 -0.04902
O3 0.03365 0.11793 0.01571
O4 0.01589 -0.01484 -0.05136
Pb1 0.03674 -0.02218 0.02708
Pb2 0.05644 -0.07629 -0.00542
Pb3 -0.09049 -0.10790 0.01038
Pb4 -0.03779 0.11703 -0.00459
Pb5 0.01160 0.03909 0.02818
Pb6 0.00543 0.01985 -0.01929
Pb7 0.03965 -0.02035 0.02441
Pb8 0.05450 -0.07733 -0.00805
Pb9 -0.09479 -0.10622 0.01150
Pb10 -0.04092 0.11999 -0.00533
Pb11 0.01333 0.03730 0.02035
K1 0.00045 0.00854 0.00249
K2 0.01250 0.01066 0.01521
K3 0.00648 -0.02666 0.00455
K4 -0.02231 0.01656 -0.00525
K5 0.00263 0.00748 -0.00258
K6 -0.00374 0.01668 -0.00203
K7 0.00987 -0.00557 -0.01051
K8 -0.02581 -0.00003 -0.00587
K9 0.00238 0.01051 0.00257
K10 0.01036 0.01039 0.01470
K11 0.00911 -0.01802 0.00266
K12 -0.02839 0.01697 -0.00298
K13 0.00472 0.00594 -0.00162
K14 -0.00612 0.01257 -0.00411
K15 0.00866 -0.00473 -0.01125
K16 -0.02625 -0.00270 -0.00455
Br1 0.00001 0.02890 -0.01920
Br2 0.02336 0.01965 0.00516
Br3 -0.03441 -0.02200 0.03955
Br4 -0.01792 -0.03638 0.00178
Br5 0.01724 -0.00026 -0.00008
Br6 0.00842 -0.00063 0.00388
Br7 -0.00001 0.00325 0.00267
Br8 0.03237 -0.05261 -0.02850
Br9 -0.00347 0.01393 -0.00965
Br10 -0.00696 0.01325 0.01111
Br11 -0.00057 0.00335 -0.01181
Br12 0.00132 -0.00362 0.02535
Br13 -0.01820 -0.02444 -0.00244
Br14 -0.02102 -0.02315 -0.00457
Br15 0.00732 -0.03963 -0.01004
Br16 0.01445 -0.01517 0.01071
Br17 0.00638 0.02937 -0.01578
Br18 0.02500 0.02100 0.00540
Br19 -0.01374 -0.02846 0.02083
Br20 -0.01186 -0.01186 0.00917
Br21 -0.00989 -0.01162 0.00900
Br22 0.00895 0.00308 0.00576
Br23 -0.00780 0.00623 -0.01413
Br24 0.00891 -0.04347 -0.02906
Br25 -0.00743 0.01851 -0.01044
Br26 -0.00593 0.01158 0.00942
Br27 -0.00136 0.00323 -0.01114
Br28 0.00315 -0.00738 0.02162
Br29 0.01531 0.00139 -0.00165
Br30 -0.01595 -0.03770 0.00057
Br31 -0.00200 -0.03677 -0.01189
Br32 0.01502 -0.01722 0.01262
Ca1 -0.02058 0.04318 -0.01221

strain xy -2%
b1 3×3×2 -0.58545874 275.94029540 275.35483666
b2 3×3×2 -0.68578624 300.68556921 299.99978297
b3 3×3×2 -0.07095818 287.89154516 287.82058697
stress 0.0344 -0.0234 0.0293 0.0107 0.0000 -0.3399
O1 -0.04540 -0.13041 -0.01095
O2 -0.00992 0.01393 0.04750
O3 -0.04237 -0.12343 -0.01391
O4 -0.01062 0.01258 0.04889
Pb1 -0.04053 0.02023 -0.03057
Pb2 -0.05215 0.06503 0.00675
Pb3 0.09381 0.11940 -0.01297
Pb4 0.03370 -0.11241 0.00644
Pb5 -0.01833 -0.04258 -0.02514
Pb6 -0.00583 -0.01491 0.02205
Pb7 -0.04281 0.01962 -0.02568
Pb8 -0.05192 0.06570 0.00867
Pb9 0.09935 0.11899 -0.01467
Pb10 0.03634 -0.11395 0.00473
Pb11 -0.02001 -0.04744 -0.02063
K1 -0.00136 -0.00484 -0.00179
K2 -0.01080 -0.01092 -0.01516
K3 -0.00434 0.02211 -0.00318
K4 0.01929 -0.01298 0.00726
K5 -0.00092 -0.00987 0.00286
K6 0.00806 -0.01625 0.00369
K7 -0.01007 0.00485 0.01028
K8 0.02554 -0.00054 0.00659
K9 -0.00399 -0.00758 -0.00194
K10 -0.00843 -0.01021 -0.01462
K11 -0.00779 0.01395 -0.00170
K12 0.02555 -0.01403 0.00558
K13 -0.00372 -0.00781 0.00067
K14 0.00948 -0.01113 0.00389
K15 -0.00872 0.00400 0.01147
K16 0.02685 0.00199 0.00564
Br1 -0.00362 -0.03102 0.01769
Br2 -0.02316 -0.01984 -0.00631
Br3 0.03507 0.02016 -0.03993
Br4 0.01717 0.03667 -0.00147
Br5 -0.01703 -0.00075 -0.00092
Br6 -0.00928 -0.00004 -0.00421
Br7 -0.00058 -0.00345 -0.00456
Br8 -0.02501 0.04945 0.02602
Br9 -0.00156 -0.01407 0.00991
Br10 0.00665 -0.01208 -0.00858
Br11 0.00122 -0.00187 0.01122
Br12 -0.00334 0.00453 -0.02631
Br13 0.02016 0.02951 0.00089
Br14 0.02443 0.03192 0.00346
Br15 -0.00545 0.04234 0.01110
Br16 -0.01121 0.01401 -0.00890
Br17 -0.00989 -0.03191 0.01503
Br18 -0.02440 -0.02021 -0.00711
Br19 0.01547 0.02632 -0.02251
Br20 0.01292 0.01376 -0.01093
Br21 0.01196 0.01398 -0.01117
Br22 -0.00845 -0.00303 -0.00529
Br23 0.00799 -0.00685 0.01214
Br24 -0.00353 0.04254 0.02759
Br25 0.00247 -0.01913 0.01030
Br26 0.00531 -0.01165 -0.00696
Br27 0.00249 -0.00161 0.01078
Br28 -0.00398 0.00718 -0.02281
Br29 -0.01628 -0.00126 0.00371
Br30 0.01563 0.03736 -0.00068
Br31 0.00361 0.03908 0.01238
Br32 -0.01192 0.01581 -0.01058
Ca1 0.01814 -0.03692 0.01697
```

A change of one cycle is a polarisation of one electron's charge times that vector over the volume. For the strain zz the phases change by 0.00616, 0.00182, 0.00637 over 2%. Multiplying by the unstrained vectors, dividing by 2021.87 Å³ and by the strain, and taking 1 e/Å² as 16.022 C/m² gives 0.015, -0.003, 0.041 C/m² along x, y and z. Here and below a 3×6 matrix has the polarisation along x, y and z as rows and the strains xx, yy, zz, yz, xz and xy as columns. With the atoms held, and averaged over the symmetry, the piezoelectric tensor e in C/m² is:

```
 0.011  -0.019   0.015   0.002   0.034   0.000
-0.013   0.030  -0.003   0.009  -0.001  -0.013
 0.013  -0.023   0.041   0.010   0.015  -0.006
```

Real atoms don't stay put. The strain's forces on them, Λ, shift them by Φ⁻¹Λ, where Φ is the force constants, and the Born charges turn those shifts into a polarisation. The shifts, in Å for a strain of 1, are the following for one atom of each site, along x, y and z:

| Site | xx | yy | zz | yz | xz | xy |
| --- | --- | --- | --- | --- | --- | --- |
| O1 | -0.70 -0.42 -0.39 | 0.27 -0.65 0.27 | -0.80 -0.55 -0.73 | 0.11 0.35 0.28 | 0.07 0.33 -0.82 | 0.39 0.12 -0.24 |
| O2 | -0.22 0.17 0.39 | 0.13 0.67 -0.54 | 0.40 0.57 0.49 | -0.33 -0.21 -0.08 | 0.26 0.36 0.18 | 0.03 0.73 0.14 |
| O3 | -0.62 -0.47 -0.64 | 0.22 -0.73 0.41 | -0.68 -0.36 -0.50 | 0.08 0.65 0.20 | 0.02 0.18 -0.83 | 0.27 0.07 -0.41 |
| O4 | -0.41 -0.01 0.36 | 0.16 1.01 -0.33 | 0.24 0.62 0.49 | -0.49 -0.63 -0.19 | 0.31 0.47 0.12 | 0.18 0.76 0.25 |
| Pb1 | -0.02 0.66 0.56 | 0.41 2.06 -0.60 | 0.41 1.08 -0.61 | -0.21 -1.75 0.47 | -0.34 0.70 0.05 | 0.27 1.02 0.63 |
| Pb2 | -1.90 -0.55 0.11 | -0.38 0.94 -0.60 | -0.83 -0.76 0.27 | -0.26 0.13 0.12 | 0.36 0.59 -1.10 | 0.42 -0.86 0.48 |
| Pb3 | -0.50 -1.17 -0.84 | 0.09 -2.06 0.32 | -0.39 -0.58 -0.47 | 0.13 0.35 -0.53 | -0.23 0.44 -0.45 | -0.52 -0.45 -0.14 |
| Pb4 | 0.38 0.17 -0.39 | 0.65 -0.78 0.34 | -0.14 0.63 -1.83 | -0.25 -0.89 -0.03 | -0.61 0.27 -0.11 | -0.10 1.38 -0.63 |
| Pb5 | 3.39 -0.17 -0.44 | 1.40 -0.57 -0.75 | 0.23 -0.59 -0.86 | -0.40 -0.46 -0.48 | -0.98 0.05 0.64 | -0.07 1.20 0.30 |
| Pb6 | 0.72 -0.60 -0.28 | 0.27 0.84 -1.72 | 0.04 0.23 1.46 | -0.70 -0.94 2.32 | 0.25 -0.68 -0.23 | -0.10 -0.11 -0.52 |
| Pb7 | -0.08 0.90 0.65 | 0.61 1.63 -0.95 | 0.73 1.07 -0.67 | -0.26 -1.39 0.50 | -0.32 0.76 0.22 | 0.23 1.06 0.53 |
| Pb8 | -1.74 -0.54 0.10 | -0.36 0.92 -0.77 | -0.75 -0.53 0.21 | -0.21 0.50 0.21 | 0.25 0.41 -1.14 | 0.28 -0.92 0.35 |
| Pb9 | -0.49 -1.15 -0.58 | 0.28 -2.11 -0.08 | -0.32 -0.83 -0.84 | 0.30 0.08 -0.46 | -0.23 0.60 -0.42 | -0.45 -0.37 0.02 |
| Pb10 | 0.38 0.32 -0.68 | 0.43 -1.24 0.21 | 0.01 0.58 -1.47 | -0.29 -0.54 -0.01 | -0.67 0.22 -0.12 | -0.10 1.46 -0.67 |
| Pb11 | 3.53 -0.34 -0.07 | 1.37 -0.42 -0.68 | 0.44 -0.31 -0.93 | -0.06 -0.43 -0.29 | -0.98 0.32 0.51 | 0.12 1.07 0.25 |
| K1 | 1.58 0.73 -2.20 | -0.22 0.39 -0.11 | 0.30 -0.21 -1.04 | 0.41 0.51 -0.66 | -0.75 -0.50 0.93 | -0.19 0.21 0.17 |
| K2 | -0.82 -0.07 0.04 | 0.20 0.41 -0.34 | -0.37 -0.95 -0.01 | 0.54 0.70 -0.61 | 0.68 1.03 -0.22 | 0.68 0.47 -0.22 |
| K3 | 0.39 0.54 1.37 | -1.01 0.39 1.33 | -0.01 0.26 -0.20 | -0.17 -0.50 -0.40 | 0.57 0.02 -0.36 | 0.16 -0.31 0.10 |
| K4 | 2.96 -1.34 0.87 | 2.31 -2.25 -0.03 | -2.45 0.44 -0.86 | -1.90 -0.15 0.53 | -0.05 -0.32 -1.04 | 0.45 0.57 -0.57 |
| K5 | 0.44 0.76 -0.82 | -0.01 -0.26 0.66 | 0.49 0.74 0.28 | -0.13 0.97 0.12 | -0.23 -0.40 0.63 | 0.06 -0.55 0.15 |
| K6 | -3.66 0.15 0.76 | 0.02 1.28 1.17 | -2.49 0.76 -1.45 | 0.70 0.11 -0.57 | 0.15 0.09 -0.82 | -0.77 -0.03 -0.41 |
| K7 | 0.04 0.25 -0.23 | -0.74 0.79 -1.11 | 0.58 -0.74 0.96 | 0.36 -0.62 0.69 | 0.30 0.17 0.27 | 0.39 -0.54 -0.29 |
| K8 | -0.36 -1.34 1.07 | 0.24 0.13 -0.12 | 0.93 1.30 0.72 | -0.28 -0.57 0.77 | 0.02 0.05 -0.51 | 0.00 0.36 -0.45 |
| K9 | 1.44 0.75 -2.00 | -0.13 0.67 -0.12 | -0.03 -0.61 -0.73 | 0.34 0.25 -0.42 | -0.87 -0.82 0.51 | -0.02 0.35 0.19 |
| K10 | -0.83 -0.14 -0.12 | 0.09 0.21 -0.11 | -0.12 -0.32 -0.25 | 0.52 1.21 -0.80 | 0.70 1.08 -0.22 | 0.52 0.43 -0.23 |
| K11 | 0.44 0.70 1.08 | -1.37 0.01 1.69 | -0.07 0.43 0.21 | 0.10 -0.06 -0.84 | 0.32 -0.25 -0.07 | 0.10 -0.39 0.23 |
| K12 | 2.96 -1.59 1.07 | 1.38 -1.62 -0.36 | -1.37 0.22 -0.80 | -0.69 -0.76 0.69 | 0.09 -0.05 -0.78 | 0.30 0.46 -0.57 |
| K13 | 0.62 0.78 -0.84 | -0.03 0.34 1.02 | 0.54 0.52 -0.19 | 0.15 0.58 0.09 | -0.25 -0.58 0.54 | 0.17 -0.69 0.00 |
| K14 | -3.85 0.08 0.77 | -0.28 1.23 0.43 | -1.34 0.66 -0.51 | 0.42 0.59 -0.43 | 0.64 -0.31 -0.17 | -0.82 -0.12 -0.27 |
| K15 | 0.16 0.05 -0.12 | -0.50 0.19 -1.26 | 0.59 -0.53 1.32 | -0.17 0.16 0.69 | 0.51 -0.07 0.35 | 0.15 -0.41 -0.40 |
| K16 | -0.51 -1.52 0.78 | 0.10 0.86 -0.17 | 0.63 0.84 0.85 | -0.26 -1.55 0.74 | -0.12 0.16 -0.45 | 0.11 0.36 -0.29 |
| Br1 | 0.88 -0.33 -0.40 | 0.30 0.71 -0.21 | 0.52 -0.01 -1.55 | -0.08 0.03 -0.73 | -0.08 -0.68 0.27 | 0.11 0.38 -0.46 |
| Br2 | -0.01 1.04 0.51 | -0.14 0.59 0.35 | -0.67 -0.73 0.54 | -0.36 -0.37 -0.63 | -0.09 -0.38 -0.03 | 0.96 0.66 -0.05 |
| Br3 | 1.32 0.43 -1.94 | 0.67 -2.82 -0.03 | -0.44 0.95 -0.93 | -1.39 1.47 0.12 | 0.44 -1.03 1.37 | 0.07 -1.52 1.21 |
| Br4 | 0.67 -0.68 0.93 | -1.41 1.03 1.09 | -0.54 0.27 1.13 | 0.06 0.16 0.97 | -0.15 0.17 0.33 | -1.35 -0.66 1.18 |
| Br5 | 0.41 1.63 -1.46 | 0.55 1.24 -1.27 | 0.82 -1.95 2.81 | 0.22 -0.21 0.74 | 0.59 -0.52 1.05 | 0.48 1.08 0.40 |
| Br6 | -0.01 0.71 1.10 | 0.78 0.88 0.34 | -0.13 -0.10 0.24 | 0.13 -0.37 -0.11 | 0.41 0.25 0.18 | 0.44 0.11 -0.32 |
| Br7 | 1.25 0.09 -0.08 | -0.94 0.64 0.62 | 1.30 -0.09 1.35 | 0.33 0.93 -0.23 | 0.37 -0.70 0.94 | -0.56 0.58 0.02 |
| Br8 | -0.89 -1.55 2.02 | -1.04 -1.50 1.83 | 0.78 0.49 1.30 | 0.46 1.68 -0.78 | 0.15 -1.45 1.32 | -0.78 -2.43 0.29 |
| Br9 | 2.24 1.01 -1.78 | 0.67 -0.52 -0.39 | 0.41 0.43 -1.02 | -0.68 -0.35 0.47 | -0.80 -0.08 0.70 | -0.08 0.49 0.34 |
| Br10 | -2.82 1.92 -1.82 | -0.44 0.15 -0.11 | 0.68 -1.14 1.42 | 1.40 -2.20 0.79 | -0.74 1.76 -1.06 | -0.80 1.63 -0.79 |
| Br11 | -1.71 0.59 1.10 | 0.41 0.50 0.26 | 0.22 0.27 -0.06 | -0.63 -0.18 -0.23 | 0.04 -0.35 -0.82 | 0.48 0.02 -0.21 |
| Br12 | -0.36 0.01 0.65 | 0.07 1.14 -0.14 | -0.48 0.00 1.03 | 0.42 -0.37 0.35 | 0.99 0.91 -0.23 | 0.53 -0.57 0.11 |
| Br13 | 0.52 0.98 0.75 | -0.34 -1.11 -1.43 | -0.82 -0.23 -1.64 | -0.47 -0.93 -0.12 | -0.21 -0.24 -1.08 | 0.00 0.38 0.66 |
| Br14 | 0.56 0.82 1.29 | -0.44 -1.08 -1.64 | -0.50 -0.07 -0.79 | -0.08 -0.83 0.32 | 0.03 -0.33 -1.14 | 0.05 0.32 0.37 |
| Br15 | 0.38 -1.12 -0.63 | -0.39 -0.66 -0.52 | 0.55 0.02 0.77 | -0.07 -1.09 0.33 | -0.93 -0.25 0.13 | 0.25 -0.80 -0.33 |
| Br16 | -1.78 -1.59 -1.16 | 0.61 -0.50 -0.34 | -0.15 -0.28 -0.07 | 0.30 1.33 0.45 | -0.47 0.40 -0.82 | -0.17 -1.09 -0.56 |
| Br17 | 0.47 -0.53 -0.27 | 0.96 1.32 -0.76 | 0.65 -0.23 -1.86 | -0.52 -0.36 -0.77 | 0.23 -0.54 0.34 | 0.31 0.52 -0.26 |
| Br18 | -0.13 1.07 0.67 | -0.21 0.59 0.29 | -0.45 -0.51 0.46 | -0.04 -0.33 -0.50 | -0.01 -0.24 -0.24 | 0.98 0.66 -0.19 |
| Br19 | 1.65 0.34 -1.62 | 0.15 -2.10 0.61 | 0.08 0.48 -0.80 | -0.43 0.73 -0.57 | 0.25 -1.18 2.03 | 0.13 -1.55 1.06 |
| Br20 | -2.70 -0.70 1.82 | -1.79 -0.01 2.43 | -0.30 -0.01 -1.82 | 1.03 1.58 -2.53 | 0.88 0.61 -0.24 | -0.39 -1.16 0.66 |
| Br21 | -2.66 -0.84 1.45 | -1.74 -0.42 2.42 | -0.22 0.25 -1.26 | 0.88 2.48 -2.88 | 0.78 0.35 0.05 | -0.34 -1.25 0.86 |
| Br22 | 0.04 0.49 0.93 | 0.41 0.14 0.17 | 0.60 -0.05 0.20 | 0.16 0.49 -0.05 | 0.62 -0.16 0.06 | 0.37 0.25 -0.21 |
| Br23 | 1.50 -0.45 0.28 | -1.47 1.95 0.43 | 1.89 -1.14 1.92 | 1.03 -0.29 0.21 | 0.48 -0.92 1.10 | -0.40 0.59 -0.13 |
| Br24 | -0.04 -0.68 1.96 | -2.11 -2.41 2.22 | 1.30 0.24 0.90 | 0.66 2.38 -1.39 | 0.85 -1.44 1.29 | -1.16 -2.46 -0.16 |
| Br25 | 2.50 0.81 -1.64 | 0.80 -0.99 -0.39 | 0.36 0.36 -0.30 | -0.85 -0.04 0.46 | -0.68 -0.11 1.11 | -0.41 0.68 0.05 |
| Br26 | -2.73 2.13 -1.61 | 0.10 -0.65 -0.34 | 0.12 -0.65 0.92 | 0.98 -1.94 0.75 | -0.83 2.03 -1.09 | -0.82 1.63 -0.86 |
| Br27 | -1.55 0.38 1.30 | 0.47 0.38 -0.23 | 0.52 0.34 0.06 | -0.55 -0.12 0.09 | 0.01 -0.17 -0.60 | 0.39 0.03 -0.27 |
| Br28 | -0.37 0.00 0.54 | -0.21 1.55 -0.46 | -0.60 0.26 1.34 | 0.28 0.00 0.80 | 0.72 0.75 -0.34 | 0.52 -0.80 0.05 |
| Br29 | 0.28 1.61 -1.34 | 0.66 0.62 -0.64 | -0.08 -0.56 1.18 | 0.47 0.35 0.62 | -0.10 -0.21 0.05 | 0.59 0.83 0.35 |
| Br30 | 0.27 -0.75 1.17 | -1.01 0.93 0.30 | -0.25 0.46 0.96 | 0.03 0.53 0.91 | -0.16 0.04 0.69 | -1.33 -0.68 1.03 |
| Br31 | 0.80 -0.68 -0.52 | -0.16 -1.54 -0.50 | 0.65 0.15 0.90 | -0.12 -0.13 0.25 | -0.87 -0.54 0.13 | 0.03 -0.93 -0.35 |
| Br32 | -1.67 -1.27 -1.06 | 0.47 -0.43 -0.42 | -0.27 -0.60 -0.16 | 0.59 0.81 0.30 | -0.55 0.71 -0.56 | -0.08 -1.25 -0.51 |
| Ca1 | 0.94 -0.51 -0.49 | 0.17 0.12 -0.67 | 0.04 0.31 0.50 | -0.29 -0.54 0.96 | -0.07 -0.80 0.04 | -0.16 -0.03 -0.49 |

They add this to e, in C/m²:

```
 0.172   0.113  -0.087  -0.029  -0.113  -0.014
-0.066   0.023   0.065  -0.186   0.060   0.091
-0.060  -0.158  -0.277   0.057  -0.108  -0.046
```

So the whole tensor is:

```
 0.183   0.094  -0.071  -0.027  -0.079  -0.014
-0.079   0.053   0.062  -0.177   0.060   0.079
-0.047  -0.181  -0.236   0.067  -0.093  -0.051
```

Its largest entry has a size of 0.24 ± 0.01 C/m². Worked out again, it changes by 0.009 with the Born charges raised by the program's estimate of their error. With the field's response in HSE06 instead it is 0.24 C/m², which the error bar leaves out.

The same shifts lower the elastic constants by ΛᵀΦ⁻¹Λ/V, from a mean of 50.3 GPa for C₁₁, C₂₂ and C₃₃ with the atoms held to 29.8. At zero field, in GPa, they are:

```
31.3  12.6  12.4   1.0   0.9  -2.4
12.6  27.2  14.3   2.8  -1.3  -0.5
12.4  14.3  30.8   3.2  -0.8  -1.6
 1.0   2.8   3.2   8.3  -0.2   1.1
 0.9  -1.3  -0.8  -0.2   9.5  -0.3
-2.4  -0.5  -1.6   1.1  -0.3  10.4
```

The response to a stress is d = e C⁻¹, in pC/N:

```
  7.53    3.40   -6.89   -2.85   -9.30   -0.54
 -5.05    4.69    5.18  -25.23    7.69   10.23
  3.52   -5.93   -8.40   13.47  -11.69   -7.43
```

Over all directions, the largest longitudinal coefficient, the charge on two faces for a force across them, is 22.2 ± 0.8 pC/N, along (-0.01, 0.71, -0.70). Worked out again, it changes by 0.10 with every frequency raised by 0.05%, as the tests moved the first frozen mode, with its noise added in quadrature; by 0.73 with the Born charges raised by the program's estimate of their error. In quadrature those give 0.74. With the field's response in HSE06 instead it is 22.3 pC/N, which the error bar leaves out. The strained cells' mesh, cutoff and step weren't tested, and aren't in these error bars. In Kelvin's form, which doubles the shear constants, the lowest eigenvalue of the elastic constants is 13.8 GPa.

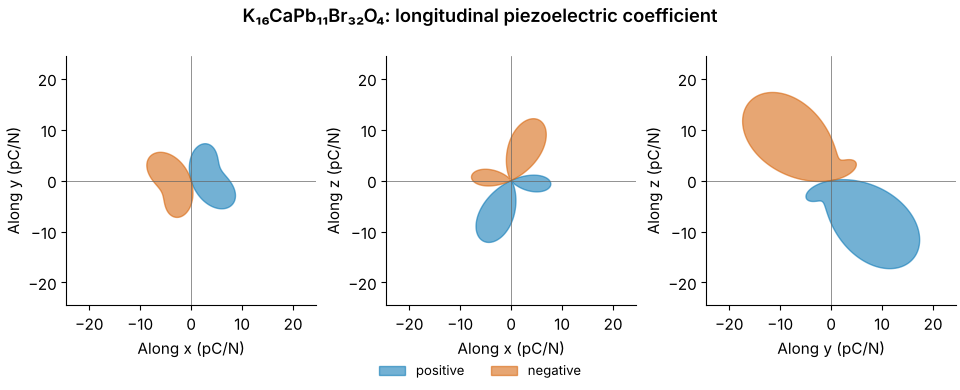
The longitudinal piezoelectric coefficient of ordering F1-40 (P1) in the three Cartesian planes. The distance from the centre is its size along that direction, and the colour its sign. A plane that looks empty has almost none.

#### Polarisation

The point group 1 is polar. A polarisation has a meaning only against a non-polar reference, and no centrosymmetric arrangement was found in this cell, so none is given.

#### Second harmonics

Third-order perturbation theory in r²SCAN gives the electrons' static second-order susceptibility, half of which is the second-harmonic tensor. In pm/V, with the harmonic's polarisation as rows and the pump's pairs xx, yy, zz, yz, xz and xy as columns, it returned the susceptibility:

```
-0.7681   1.9921   0.2774  -0.5529  -0.9515   0.1235
 0.1235  -2.2804  -2.3859   2.4810  -0.5529   1.9921
-0.9515   2.4810   2.3855  -2.3859   0.2774  -0.5529
```

Halved and averaged over the symmetry, that is:

```
-0.384   0.996   0.139  -0.276  -0.476   0.062
 0.062  -1.140  -1.193   1.241  -0.276   0.996
-0.476   1.241   1.193  -1.193   0.139  -0.276
```

The largest static second-harmonic coefficient is d₂₄ = 1.24 ± 0.14 pm/V, and the root mean square for a powder is 1.58. That error bar is the program's own bound. These are the limits at long wavelength. The indices' dispersion, which decides whether the phases can be matched, isn't included.

These values belong to single orderings and aren't averaged. A disordered crystal that holds each ordering and its inverse equally has no net piezoelectricity, polarisation or second harmonic.

The error bars are numerical, and rounded up. They leave out the functional's own error, which is usually the larger, and all effects of temperature.

```
Our DFT code, r²SCAN+rVV10, the stress and forces of a strained cell: 64 atoms (P1 at rest), 3×3×2 k-points, 500 eV, 33 s (median of 12 runs) on one NVIDIA GB200 GPU
Our DFT code, r²SCAN+rVV10, the stress and forces of a strained cell: 64 atoms (P1 at rest), 3×3×2 k-points, 500 eV, 33 s (median of 12 runs) on one NVIDIA GB200 GPU
```

### Limits

All values are at 0 K, for a single domain.

## Infrared spectrum and reflectivity: polymorph F1 of K16CaPb11Br32O4

Polymorph F1 of K16CaPb11Br32O4 has several orderings, and each that is calculated stands for those nearest to it. At 300 K, ordering F1-1 (P1) stands for 77% and ordering F1-40 (P1) stands for 23% of the polymorph.

### Ordering F1-1 (P1)

#### The lines

A vibration absorbs infrared light if it moves charge. Its dipole p is the sum over the atoms of the Born charge times the mass-weighted eigenvector over the root of the mass. The modes are from r²SCAN+rVV10 and the Born charges from r²SCAN, both in our DFT code. A line's strength, averaged over directions, is 974.88 |p|² in km/mol of cells, with p in e/√amu. For the strongest, at 467 cm⁻¹ (A), that is 974.88 × 1.29362 = 1261.1 km/mol, and the cell holds one formula unit.

| cm⁻¹ | µm | Symmetry | Strength (km/mol per formula unit) | Share of all (%) | Share along x, y, z (%) | Kinetic energy and motion |
| --- | --- | --- | --- | --- | --- | --- |
| 13.5 | 741.5 | A | 1.01 | 0.0 | 0 84 16 | Pb 46%, Br 39% |
| 19.2 | 519.5 | A | 1.21 | 0.0 | 31 63 6 | Br 48%, Pb 37% |
| 19.7 | 506.8 | A | 2.19 | 0.0 | 86 10 4 | Br 69%, Pb 22% |
| 21.9 | 456.2 | A | 3.85 | 0.0 | 28 32 40 | Br 50%, Pb 40% |
| 23.0 | 435.3 | A | 2.17 | 0.0 | 11 11 79 | Br 53%, Pb 37% |
| 25.1 | 399.2 | A | 2.28 | 0.0 | 14 86 0 | Pb 60%, Br 32% |
| 25.5 | 392.8 | A | 0.196 | 0.0 | 0 98 2 | Br 51%, Pb 37% |
| 27.7 | 361.4 | A | 5.41 | 0.0 | 5 95 0 | Br 46%, Pb 44% |
| 29.0 | 344.7 | A | 5.02 | 0.0 | 23 65 11 | Br 46%, Pb 41% |
| 30.1 | 331.7 | A | 4.53 | 0.0 | 92 7 0 | Pb 49%, Br 43% |
| 31.5 | 317.1 | A | 2.11 | 0.0 | 40 19 41 | Br 48%, Pb 41% |
| 32.1 | 311.9 | A | 3.19 | 0.0 | 0 100 0 | Br 50%, Pb 35% |
| 32.3 | 309.9 | A | 3.88 | 0.0 | 0 97 3 | Br 52%, Pb 36% |
| 33.9 | 295.2 | A | 7.06 | 0.1 | 18 74 8 | Br 47%, Pb 43% |
| 34.9 | 286.2 | A | 9.03 | 0.1 | 26 65 8 | Br 51%, Pb 29%, K 19% |
| 36.5 | 274.2 | A | 4.15 | 0.0 | 7 52 41 | Br 49%, Pb 38% |
| 37.0 | 269.9 | A | 12.2 | 0.1 | 0 35 65 | Br 54%, Pb 33% |
| 37.5 | 266.6 | A | 0.557 | 0.0 | 5 67 28 | Br 48%, Pb 38% |
| 39.1 | 256.1 | A | 8.14 | 0.1 | 43 14 42 | Br 50%, Pb 40% |
| 39.6 | 252.8 | A | 2.85 | 0.0 | 2 82 16 | Br 57%, Pb 30% |
| 39.9 | 250.5 | A | 6.61 | 0.1 | 41 13 46 | Br 65%, Pb 22% |
| 40.4 | 247.7 | A | 3.72 | 0.0 | 34 59 8 | Br 62%, Pb 24% |
| 41.0 | 244.0 | A | 3.85 | 0.0 | 12 54 35 | Br 55%, Pb 31% |
| 41.5 | 241.2 | A | 2.62 | 0.0 | 12 81 7 | Br 56%, Pb 34% |
| 42.0 | 238.2 | A | 16.4 | 0.1 | 2 83 15 | Br 47%, Pb 43% |
| 42.8 | 233.7 | A | 4.50 | 0.0 | 13 19 68 | Br 65%, K 23% |
| 43.7 | 229.1 | A | 0.913 | 0.0 | 8 77 15 | Br 47%, Pb 37% |
| 44.2 | 226.4 | A | 10.1 | 0.1 | 6 79 14 | Br 52%, Pb 35% |
| 44.4 | 225.2 | A | 2.40 | 0.0 | 22 8 71 | Br 45%, Pb 36%, K 18% |
| 45.1 | 221.7 | A | 5.14 | 0.0 | 0 0 99 | Br 48%, Pb 29%, K 22% |
| 45.7 | 219.0 | A | 7.35 | 0.1 | 55 38 8 | Br 56%, Pb 29% |
| 45.9 | 217.9 | A | 2.26 | 0.0 | 83 1 16 | Br 55%, Pb 32% |
| 46.6 | 214.5 | A | 2.90 | 0.0 | 20 80 0 | Br 54%, Pb 36% |
| 47.8 | 209.2 | A | 41.7 | 0.4 | 56 44 0 | Br 55%, Pb 32% |
| 47.8 | 209.0 | A | 3.91 | 0.0 | 10 18 72 | Br 67%, Pb 20% |
| 49.1 | 203.6 | A | 3.47 | 0.0 | 18 76 5 | Br 59%, K 21%, Pb 19% |
| 49.5 | 202.1 | A | 5.57 | 0.0 | 5 8 87 | Br 68%, Pb 19% |
| 49.9 | 200.5 | A | 4.02 | 0.0 | 1 31 67 | Br 62%, Pb 20%, K 18% |
| 50.9 | 196.3 | A | 11.9 | 0.1 | 4 7 89 | Br 71% |
| 51.5 | 194.2 | A | 8.42 | 0.1 | 38 59 3 | Br 68%, Pb 21% |
| 52.3 | 191.3 | A | 9.01 | 0.1 | 34 58 8 | Br 63%, K 19%, Pb 18% |
| 53.7 | 186.2 | A | 2.86 | 0.0 | 65 35 1 | Br 65%, K 21% |
| 54.1 | 184.9 | A | 10.9 | 0.1 | 12 4 84 | Br 57%, Pb 26%, K 17% |
| 54.8 | 182.6 | A | 5.39 | 0.0 | 20 22 58 | Br 66%, Pb 20% |
| 55.3 | 181.0 | A | 55.0 | 0.5 | 0 34 66 | Br 57%, Pb 25%, K 17% |
| 55.8 | 179.2 | A | 4.59 | 0.0 | 3 94 3 | Br 62%, Pb 21%, K 17% |
| 56.7 | 176.3 | A | 18.0 | 0.2 | 0 73 27 | Br 61%, Pb 20%, K 18% |
| 57.1 | 175.3 | A | 14.6 | 0.1 | 2 98 0 | Br 65%, Pb 20% |
| 57.7 | 173.2 | A | 3.56 | 0.0 | 48 15 37 | Br 68%, K 18% |
| 58.7 | 170.4 | A | 4.78 | 0.0 | 30 2 67 | Br 63%, Pb 24% |
| 59.4 | 168.4 | A | 19.4 | 0.2 | 4 66 30 | Br 58%, Pb 29% |
| 59.8 | 167.3 | A | 21.2 | 0.2 | 13 14 73 | Br 71% |
| 61.4 | 162.8 | A | 28.2 | 0.3 | 4 93 4 | Br 61%, Pb 20%, K 18% |
| 61.6 | 162.3 | A | 10.4 | 0.1 | 2 86 12 | Br 62%, K 23% |
| 62.2 | 160.7 | A | 5.14 | 0.0 | 59 4 38 | Br 72%, K 18% |
| 62.4 | 160.3 | A | 39.7 | 0.4 | 0 55 45 | Br 65%, K 26% |
| 63.2 | 158.2 | A | 17.7 | 0.2 | 63 26 12 | Br 61%, Pb 28% |
| 63.6 | 157.3 | A | 19.2 | 0.2 | 63 0 37 | Br 60%, K 21%, Pb 19% |
| 64.0 | 156.2 | A | 103 | 0.9 | 5 49 46 | Br 70%, Pb 18% |
| 64.8 | 154.3 | A | 70.2 | 0.6 | 6 13 81 | Br 71%, K 16% |
| 65.5 | 152.7 | A | 63.6 | 0.6 | 89 2 8 | Br 52%, Pb 25%, K 23% |
| 66.1 | 151.3 | A | 7.05 | 0.1 | 39 18 43 | Br 62%, Pb 25% |
| 66.3 | 150.8 | A | 22.1 | 0.2 | 16 36 47 | Br 61%, Pb 25% |
| 68.2 | 146.7 | A | 13.8 | 0.1 | 9 29 63 | Br 48%, Pb 28%, K 23% |
| 68.7 | 145.6 | A | 3.23 | 0.0 | 35 23 42 | Br 68%, K 21% |
| 69.1 | 144.7 | A | 6.01 | 0.1 | 8 21 70 | Br 65%, K 18%, Pb 17% |
| 69.9 | 143.0 | A | 13.2 | 0.1 | 20 31 49 | Br 68%, K 21% |
| 70.1 | 142.6 | A | 14.2 | 0.1 | 7 61 32 | Br 59%, K 27% |
| 70.6 | 141.6 | A | 28.1 | 0.3 | 32 20 48 | Br 53%, Pb 26%, K 20% |
| 71.5 | 139.8 | A | 60.6 | 0.5 | 32 60 8 | Br 55%, Pb 31% |
| 71.9 | 139.1 | A | 13.1 | 0.1 | 41 5 54 | Br 55%, K 24%, Pb 21% |
| 72.3 | 138.4 | A | 32.7 | 0.3 | 26 12 62 | Br 63%, Pb 19%, K 17% |
| 72.5 | 138.0 | A | 27.1 | 0.2 | 72 27 0 | Br 68%, K 25% |
| 72.9 | 137.2 | A | 8.18 | 0.1 | 52 0 48 | Br 65%, K 23% |
| 73.2 | 136.6 | A | 96.4 | 0.9 | 73 27 0 | Br 63%, Pb 24% |
| 74.7 | 133.9 | A | 33.1 | 0.3 | 64 1 35 | Br 63%, K 25% |
| 75.5 | 132.5 | A | 23.6 | 0.2 | 21 72 7 | Br 61%, K 23%, Pb 16% |
| 75.6 | 132.3 | A | 44.6 | 0.4 | 16 0 84 | Br 72%, K 18% |
| 76.7 | 130.3 | A | 86.1 | 0.8 | 15 84 1 | Br 70%, K 18% |
| 77.1 | 129.8 | A | 14.1 | 0.1 | 4 5 91 | Br 63%, K 27% |
| 77.5 | 129.0 | A | 26.6 | 0.2 | 10 16 74 | Br 65%, Pb 18%, K 16% |
| 78.4 | 127.5 | A | 89.2 | 0.8 | 74 3 23 | Br 62%, K 19%, Pb 19% |
| 78.6 | 127.3 | A | 8.99 | 0.1 | 15 35 50 | Br 76% |
| 79.6 | 125.6 | A | 47.0 | 0.4 | 4 91 5 | Br 51%, K 29%, Pb 19% |
| 79.9 | 125.1 | A | 1.71 | 0.0 | 40 24 37 | Br 60%, K 23%, Pb 16% |
| 80.9 | 123.7 | A | 40.4 | 0.4 | 18 8 73 | Br 73%, K 19% |
| 81.1 | 123.3 | A | 2.37 | 0.0 | 68 32 0 | Br 59%, Pb 24%, K 16% |
| 81.6 | 122.6 | A | 112 | 1.0 | 23 3 73 | Br 66%, K 27% |
| 82.3 | 121.4 | A | 53.8 | 0.5 | 30 0 70 | Br 67%, K 20% |
| 83.1 | 120.3 | A | 91.0 | 0.8 | 33 49 18 | Br 57%, K 28% |
| 83.7 | 119.5 | A | 1.40 | 0.0 | 80 20 0 | Br 68%, K 17% |
| 84.1 | 118.9 | A | 8.12 | 0.1 | 7 62 31 | Br 68%, Pb 16% |
| 84.7 | 118.1 | A | 15.3 | 0.1 | 75 22 3 | Br 62%, K 19%, Pb 18% |
| 84.8 | 117.9 | A | 49.1 | 0.4 | 1 64 35 | Br 66%, Pb 16%, K 16% |
| 85.7 | 116.7 | A | 54.4 | 0.5 | 4 3 93 | Br 57%, K 30% |
| 87.1 | 114.8 | A | 57.8 | 0.5 | 8 91 1 | Br 62%, K 27% |
| 88.1 | 113.5 | A | 15.4 | 0.1 | 3 1 96 | Br 69%, K 18% |
| 88.4 | 113.1 | A | 89.9 | 0.8 | 47 53 0 | Br 69%, K 16% |
| 89.6 | 111.6 | A | 15.3 | 0.1 | 77 8 15 | Br 52%, K 26%, Pb 20% |
| 90.3 | 110.7 | A | 47.3 | 0.4 | 75 13 12 | Br 63%, K 23% |
| 90.6 | 110.4 | A | 65.4 | 0.6 | 1 19 80 | Br 61%, K 22%, Pb 16% |
| 91.6 | 109.2 | A | 1.95 | 0.0 | 91 0 9 | Br 64%, K 24% |
| 92.4 | 108.2 | A | 94.4 | 0.8 | 86 11 3 | Br 65%, K 23% |
| 93.2 | 107.3 | A | 131 | 1.2 | 24 57 20 | Br 68%, K 21% |
| 93.5 | 106.9 | A | 34.5 | 0.3 | 42 24 34 | Br 56%, K 33% |
| 93.9 | 106.5 | A | 2.80 | 0.0 | 9 28 63 | Br 69%, K 20% |
| 95.0 | 105.2 | A | 31.4 | 0.3 | 4 96 0 | Br 74% |
| 95.9 | 104.3 | A | 19.6 | 0.2 | 17 9 73 | Br 64%, K 25% |
| 97.4 | 102.7 | A | 44.0 | 0.4 | 35 3 62 | Br 58%, K 32% |
| 97.7 | 102.3 | A | 55.9 | 0.5 | 8 6 86 | K 47%, Br 42% |
| 99.6 | 100.4 | A | 5.67 | 0.1 | 4 93 3 | Br 50%, K 41% |
| 100.8 | 99.2 | A | 60.7 | 0.5 | 0 4 95 | Br 68%, K 21%; stretches Pb–Br |
| 101.0 | 99.0 | A | 72.1 | 0.6 | 78 3 19 | Br 54%, K 30%, Pb 16%; stretches Pb–Br |
| 101.4 | 98.6 | A | 23.9 | 0.2 | 87 12 1 | Br 67%, K 22%; stretches Pb–Br |
| 102.1 | 97.9 | A | 48.0 | 0.4 | 72 0 28 | Br 65%, K 22%; stretches Pb–Br |
| 102.8 | 97.2 | A | 110 | 1.0 | 1 34 65 | Br 47%, K 37% |
| 103.6 | 96.6 | A | 90.3 | 0.8 | 29 54 17 | Br 60%, K 22%, Pb 16% |
| 104.3 | 95.9 | A | 27.6 | 0.2 | 19 81 0 | Br 45%, K 37%, Pb 18% |
| 104.9 | 95.3 | A | 58.2 | 0.5 | 85 3 12 | Br 56%, K 29% |
| 106.0 | 94.3 | A | 17.3 | 0.2 | 22 66 12 | Br 67%, K 25% |
| 106.7 | 93.8 | A | 86.4 | 0.8 | 15 34 51 | Br 64%, K 23% |
| 107.9 | 92.7 | A | 17.5 | 0.2 | 8 91 1 | Br 52%, K 41% |
| 108.5 | 92.1 | A | 15.7 | 0.1 | 25 11 64 | Br 54%, K 30%; stretches Pb–Br |
| 109.1 | 91.7 | A | 21.7 | 0.2 | 25 1 74 | Br 47%, K 31%, Pb 20% |
| 109.6 | 91.2 | A | 34.8 | 0.3 | 67 9 24 | Br 55%, K 37% |
| 109.8 | 91.1 | A | 76.5 | 0.7 | 95 5 0 | Br 54%, K 38% |
| 110.9 | 90.1 | A | 6.33 | 0.1 | 48 13 39 | Br 51%, K 42% |
| 111.9 | 89.4 | A | 59.9 | 0.5 | 62 5 34 | Br 49%, K 39% |
| 112.8 | 88.7 | A | 72.9 | 0.7 | 28 61 11 | Br 53%, K 37% |
| 113.2 | 88.4 | A | 4.65 | 0.0 | 85 9 5 | Br 65%, K 29% |
| 113.4 | 88.2 | A | 62.1 | 0.6 | 30 5 65 | Br 53%, K 39% |
| 115.0 | 87.0 | A | 67.3 | 0.6 | 0 97 3 | Br 59%, K 35% |
| 115.5 | 86.6 | A | 14.0 | 0.1 | 10 90 1 | Br 57%, K 34% |
| 115.8 | 86.4 | A | 5.92 | 0.1 | 10 90 0 | K 54%, Br 37% |
| 116.7 | 85.7 | A | 27.7 | 0.2 | 50 4 47 | Br 53%, K 39% |
| 117.4 | 85.2 | A | 70.0 | 0.6 | 1 6 93 | K 45%, Br 44% |
| 117.9 | 84.8 | A | 33.3 | 0.3 | 14 1 86 | Br 49%, K 43% |
| 119.6 | 83.6 | A | 89.7 | 0.8 | 72 26 1 | K 56%, Br 39% |
| 120.2 | 83.2 | A | 59.9 | 0.5 | 75 18 7 | K 50%, Br 40% |
| 120.5 | 83.0 | A | 28.5 | 0.3 | 87 1 12 | Br 50%, K 43% |
| 121.8 | 82.1 | A | 92.2 | 0.8 | 2 84 14 | K 47%, Br 45% |
| 122.2 | 81.8 | A | 26.9 | 0.2 | 36 3 61 | K 45%, Br 45% |
| 123.7 | 80.8 | A | 7.31 | 0.1 | 2 1 97 | K 55%, Br 36% |
| 124.1 | 80.6 | A | 96.5 | 0.9 | 18 13 69 | K 51%, Br 40% |
| 124.4 | 80.4 | A | 116 | 1.0 | 51 31 18 | K 56%, Br 36% |
| 125.0 | 80.0 | A | 18.4 | 0.2 | 5 15 80 | K 61%, Br 32% |
| 125.8 | 79.5 | A | 12.0 | 0.1 | 24 29 47 | K 55%, Br 38% |
| 126.2 | 79.2 | A | 6.16 | 0.1 | 4 91 5 | K 54%, Br 38% |
| 127.6 | 78.4 | A | 106 | 1.0 | 7 83 10 | K 58%, Br 34% |
| 127.9 | 78.2 | A | 63.1 | 0.6 | 1 47 52 | Br 44%, K 42% |
| 129.0 | 77.5 | A | 15.1 | 0.1 | 0 91 9 | Br 50%, K 36% |
| 130.3 | 76.7 | A | 26.1 | 0.2 | 2 35 63 | K 53%, Br 34% |
| 130.8 | 76.5 | A | 188 | 1.7 | 74 24 2 | Br 48%, K 44% |
| 130.9 | 76.4 | A | 11.2 | 0.1 | 34 66 0 | Br 46%, K 42% |
| 133.1 | 75.2 | A | 36.5 | 0.3 | 20 48 32 | K 45%, Br 36%, Pb 17% |
| 133.7 | 74.8 | A | 7.77 | 0.1 | 3 95 1 | K 49%, Br 41% |
| 134.2 | 74.5 | A | 9.11 | 0.1 | 52 47 1 | K 65%, Br 28% |
| 137.4 | 72.8 | A | 16.1 | 0.1 | 81 18 1 | Br 46%, K 37%, Pb 16% |
| 138.2 | 72.4 | A | 23.9 | 0.2 | 2 12 85 | K 50%, Br 33%, Pb 16% |
| 139.1 | 71.9 | A | 7.75 | 0.1 | 1 99 1 | Pb 36%, K 35%, Br 25% |
| 140.2 | 71.3 | A | 27.1 | 0.2 | 19 20 60 | K 51%, Br 37% |
| 141.4 | 70.7 | A | 58.3 | 0.5 | 87 8 5 | K 47%, Br 36%, Pb 15% |
| 141.4 | 70.7 | A | 88.1 | 0.8 | 79 17 4 | K 48%, Br 33%, Pb 18% |
| 144.7 | 69.1 | A | 11.5 | 0.1 | 74 21 5 | K 55%, Br 29%, Pb 16% |
| 146.9 | 68.1 | A | 25.1 | 0.2 | 38 61 1 | K 59%, Br 28% |
| 147.9 | 67.6 | A | 70.8 | 0.6 | 19 76 6 | K 73%, Br 24% |
| 151.4 | 66.0 | A | 205 | 1.8 | 30 18 52 | K 56%, Br 37% |
| 153.7 | 65.1 | A | 34.0 | 0.3 | 4 49 46 | K 57%, Br 38% |
| 154.0 | 64.9 | A | 44.1 | 0.4 | 37 59 4 | K 45%, Br 44%; stretches Pb–Br |
| 156.6 | 63.8 | A | 24.8 | 0.2 | 11 10 78 | K 77%, Br 20% |
| 158.9 | 62.9 | A | 35.3 | 0.3 | 78 2 20 | K 73%, Br 25% |
| 160.8 | 62.2 | A | 48.1 | 0.4 | 1 5 94 | K 62%, Br 34% |
| 163.5 | 61.2 | A | 68.2 | 0.6 | 47 43 10 | K 53%, Br 41% |
| 167.9 | 59.6 | A | 12.4 | 0.1 | 10 8 81 | Br 53%, K 34%; stretches Pb–Br |
| 181.8 | 55.0 | A | 42.7 | 0.4 | 64 31 5 | Ca 53%, O 19% |
| 185.6 | 53.9 | A | 28.7 | 0.3 | 87 3 11 | O 47%, Ca 21%, Pb 17% |
| 195.8 | 51.1 | A | 103 | 0.9 | 2 2 95 | O 38%, Ca 35%, Pb 16% |
| 200.7 | 49.8 | A | 37.0 | 0.3 | 6 8 86 | Ca 43%, O 32% |
| 222.2 | 45.0 | A | 34.4 | 0.3 | 62 37 2 | Ca 75% |
| 270.1 | 37.0 | A | 122 | 1.1 | 14 6 80 | O 90%; stretches Pb–O |
| 311.3 | 32.1 | A | 192 | 1.7 | 54 16 30 | O 96%; stretches Pb–O out of phase |
| 345.6 | 28.9 | A | 141 | 1.3 | 35 2 63 | O 97%; stretches Pb–O out of phase |
| 380.8 | 26.3 | A | 955 | 8.6 | 8 16 76 | O 95%; stretches Pb–O |
| 408.2 | 24.5 | A | 562 | 5.0 | 14 77 9 | O 87%; stretches Pb–O |
| 459.8 | 21.7 | A | 1030 | 9.2 | 1 95 4 | O 95%; stretches Pb–O |
| 466.5 | 21.4 | A | 1261 | 11.3 | 57 0 43 | O 95%; stretches Pb–O |
| 473.4 | 21.1 | A | 537 | 4.8 | 8 92 0 | O 95%; stretches Pb–O |
| 534.8 | 18.7 | A | 429 | 3.9 | 0 30 70 | O 97%; stretches Pb–O |
| 546.7 | 18.3 | A | 48.3 | 0.4 | 49 1 51 | O 97%; stretches Pb–O symmetrically |

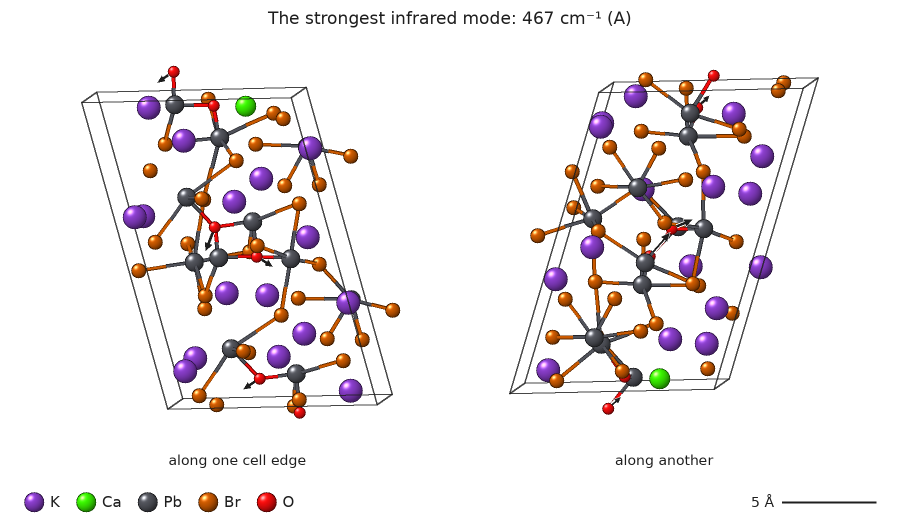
The strongest infrared mode of ordering F1-1 (P1), at 467 cm⁻¹ (A). Its kinetic energy and motion: O 95%; stretches Pb–O. The arrows give the atoms' displacements, much enlarged and seen along two edges of the cell. Those under 15% of the largest are left out.

#### The spectrum

A line's oscillator tensor is S(αβ) = 4π(e²/4πε₀) p(α) p(β)/V, with e²/4πε₀ = 14.400 eV Å and V = 2051.26 Å³, times 521.47² to put it in cm⁻². With ε∞, from the permittivity's run, in the last row:

| cm⁻¹ | S xx | yy | zz | yz | xz | xy |
| --- | --- | --- | --- | --- | --- | --- |
| 13.5 | 0 | 21 | 4 | 9 | 0 | 0 |
| 19.2 | 9 | 19 | 2 | 6 | 4 | 13 |
| 19.7 | 46 | 5 | 2 | 3 | 10 | 16 |
| 21.9 | 27 | 30 | 38 | -34 | -32 | 28 |
| 23.0 | 6 | 6 | 42 | 16 | 15 | 6 |
| 25.1 | 8 | 48 | 0 | 2 | 1 | 19 |
| 25.5 | 0 | 5 | 0 | 1 | 0 | 0 |
| 27.7 | 7 | 126 | 0 | -5 | -1 | 29 |
| 29.0 | 29 | 81 | 14 | 34 | 20 | 48 |
| 30.1 | 103 | 8 | 0 | 2 | 6 | 29 |
| 31.5 | 21 | 10 | 21 | 14 | -21 | -14 |
| 32.1 | 0 | 78 | 0 | -3 | 0 | -5 |
| 32.3 | 0 | 93 | 3 | -15 | -1 | 5 |
| 33.9 | 31 | 129 | 14 | -42 | 21 | -64 |
| 34.9 | 59 | 145 | 18 | 52 | 33 | 92 |
| 36.5 | 7 | 53 | 42 | 47 | -18 | -20 |
| 37.0 | 0 | 104 | 195 | -143 | 5 | -3 |
| 37.5 | 1 | 9 | 4 | 6 | 2 | 2 |
| 39.1 | 87 | 29 | 85 | 50 | -86 | -50 |
| 39.6 | 1 | 58 | 11 | -25 | 4 | -9 |
| 39.9 | 67 | 21 | 75 | -39 | 71 | -37 |
| 40.4 | 31 | 54 | 7 | 19 | -15 | -41 |
| 41.0 | 11 | 51 | 33 | -41 | 19 | -24 |
| 41.5 | 8 | 52 | 4 | -15 | 6 | -20 |
| 42.0 | 9 | 335 | 59 | -141 | 23 | -54 |
| 42.8 | 14 | 21 | 76 | 40 | 33 | 17 |
| 43.7 | 2 | 17 | 3 | 8 | 2 | 5 |
| 44.2 | 16 | 198 | 36 | 84 | -24 | -56 |
| 44.4 | 13 | 4 | 42 | 14 | 23 | 8 |
| 45.1 | 0 | 1 | 126 | 8 | 7 | 0 |
| 45.7 | 99 | 68 | 14 | -31 | 37 | -82 |
| 45.9 | 46 | 1 | 9 | 3 | 20 | 6 |
| 46.6 | 14 | 57 | 0 | -4 | 2 | -28 |
| 47.8 | 576 | 449 | 1 | -25 | 29 | -509 |
| 47.8 | 9 | 18 | 69 | -35 | -25 | 13 |
| 49.1 | 16 | 65 | 5 | 17 | 8 | 32 |
| 49.5 | 7 | 12 | 119 | 37 | -28 | -9 |
| 49.9 | 1 | 31 | 67 | -45 | -10 | 7 |
| 50.9 | 12 | 22 | 258 | 75 | 55 | 16 |
| 51.5 | 78 | 122 | 6 | 28 | 22 | 98 |
| 52.3 | 75 | 129 | 17 | 47 | 36 | 98 |
| 53.7 | 45 | 24 | 0 | -3 | -4 | 33 |
| 54.1 | 32 | 10 | 227 | 49 | 85 | 18 |
| 54.8 | 26 | 29 | 78 | -47 | 45 | -28 |
| 55.3 | 2 | 458 | 893 | -640 | 42 | -30 |
| 55.8 | 3 | 106 | 4 | 19 | 3 | 18 |
| 56.7 | 0 | 321 | 122 | -198 | 4 | -6 |
| 57.1 | 8 | 352 | 1 | -19 | -3 | 52 |
| 57.7 | 42 | 13 | 32 | 21 | 37 | 24 |
| 58.7 | 36 | 3 | 79 | -15 | -53 | 10 |
| 59.4 | 20 | 315 | 141 | -211 | -53 | 80 |
| 59.8 | 70 | 72 | 380 | -165 | 163 | -71 |
| 61.4 | 25 | 642 | 26 | -129 | 25 | -126 |
| 61.6 | 5 | 222 | 30 | 82 | -12 | -34 |
| 62.2 | 74 | 5 | 47 | -15 | 59 | -19 |
| 62.4 | 3 | 538 | 437 | -485 | -36 | 40 |
| 63.2 | 273 | 112 | 51 | -76 | -118 | 175 |
| 63.6 | 296 | 0 | 176 | -5 | -228 | 6 |
| 64.0 | 134 | 1241 | 1169 | -1205 | -396 | 408 |
| 64.8 | 105 | 222 | 1401 | 557 | 384 | 153 |
| 65.5 | 1396 | 37 | 131 | 69 | -428 | -226 |
| 66.1 | 68 | 31 | 74 | 48 | -71 | -46 |
| 66.3 | 89 | 197 | 257 | 225 | 151 | 132 |
| 68.2 | 30 | 97 | 213 | 143 | 79 | 54 |
| 68.7 | 28 | 18 | 33 | -25 | -31 | 23 |
| 69.1 | 13 | 31 | 104 | 57 | 36 | 20 |
| 69.9 | 66 | 100 | 158 | 126 | -102 | -81 |
| 70.1 | 25 | 211 | 113 | -154 | -53 | 73 |
| 70.6 | 221 | 135 | 334 | 212 | 272 | 173 |
| 71.5 | 471 | 893 | 126 | -336 | 244 | -649 |
| 71.9 | 134 | 16 | 173 | 52 | 152 | 46 |
| 72.3 | 205 | 100 | 499 | 224 | 320 | 144 |
| 72.5 | 483 | 181 | 2 | 21 | 35 | 296 |
| 72.9 | 105 | 0 | 97 | -3 | 101 | -3 |
| 73.2 | 1725 | 642 | 6 | 62 | -102 | -1052 |
| 74.7 | 521 | 6 | 286 | -42 | -386 | 56 |
| 75.5 | 123 | 419 | 39 | 129 | 70 | 227 |
| 75.6 | 179 | 0 | 919 | -8 | 406 | -4 |
| 76.7 | 310 | 1780 | 29 | 226 | 95 | 743 |
| 77.1 | 13 | 18 | 317 | -75 | 63 | -15 |
| 77.5 | 67 | 102 | 485 | 223 | 180 | 83 |
| 78.4 | 1625 | 70 | 499 | -187 | 901 | -338 |
| 78.6 | 34 | 77 | 110 | -92 | -61 | 51 |
| 79.6 | 42 | 1056 | 58 | -247 | -49 | 211 |
| 79.9 | 17 | 10 | 15 | 12 | 16 | 13 |
| 80.9 | 183 | 81 | 731 | 243 | 366 | 122 |
| 81.1 | 40 | 19 | 0 | 1 | -2 | -27 |
| 81.6 | 638 | 95 | 2022 | -439 | -1136 | 246 |
| 82.3 | 398 | 1 | 925 | -33 | -607 | 21 |
| 83.1 | 748 | 1093 | 398 | -659 | -546 | 904 |
| 83.7 | 28 | 7 | 0 | 0 | 0 | -14 |
| 84.1 | 14 | 123 | 63 | 88 | 30 | 42 |
| 84.7 | 282 | 83 | 11 | -30 | -55 | 153 |
| 84.8 | 9 | 773 | 427 | -575 | -61 | 82 |
| 85.7 | 53 | 40 | 1246 | 223 | 256 | 46 |
| 87.1 | 120 | 1292 | 10 | -115 | -35 | 394 |
| 88.1 | 10 | 5 | 364 | 43 | 61 | 7 |
| 88.4 | 1046 | 1166 | 0 | 11 | -10 | -1104 |
| 89.6 | 291 | 30 | 55 | -41 | -127 | 94 |
| 90.3 | 874 | 153 | 136 | 145 | 345 | 366 |
| 90.6 | 14 | 308 | 1288 | -630 | 135 | -66 |
| 91.6 | 44 | 0 | 4 | 0 | 14 | -1 |
| 92.4 | 1994 | 255 | 75 | -138 | 386 | -713 |
| 93.2 | 758 | 1817 | 639 | 1077 | 696 | 1174 |
| 93.5 | 356 | 204 | 289 | 243 | 321 | 269 |
| 93.9 | 6 | 19 | 43 | -29 | -17 | 11 |
| 95.0 | 31 | 740 | 0 | 14 | -3 | -151 |
| 95.9 | 84 | 44 | 353 | 125 | 172 | 61 |
| 97.4 | 377 | 37 | 670 | 157 | -502 | -118 |
| 97.7 | 113 | 85 | 1177 | -316 | -364 | 98 |
| 99.6 | 6 | 130 | 4 | 23 | -5 | -28 |
| 100.8 | 7 | 61 | 1425 | 294 | 99 | 20 |
| 101.0 | 1384 | 48 | 342 | 128 | -688 | -257 |
| 101.4 | 512 | 71 | 7 | -22 | 60 | -190 |
| 102.1 | 846 | 0 | 336 | 4 | -533 | -6 |
| 102.8 | 36 | 912 | 1768 | 1270 | 251 | 180 |
| 103.6 | 639 | 1194 | 388 | 681 | 498 | 874 |
| 104.3 | 126 | 551 | 2 | -33 | -16 | 264 |
| 104.9 | 1219 | 43 | 171 | 86 | -456 | -229 |
| 106.0 | 94 | 281 | 51 | -120 | -69 | 162 |
| 106.7 | 324 | 728 | 1075 | 885 | 590 | 486 |
| 107.9 | 34 | 393 | 5 | 43 | 13 | 116 |
| 108.5 | 97 | 44 | 247 | 104 | -155 | -65 |
| 109.1 | 135 | 6 | 394 | -49 | 231 | -29 |
| 109.6 | 576 | 77 | 203 | 125 | 342 | 211 |
| 109.8 | 1782 | 91 | 8 | 26 | -117 | -403 |
| 110.9 | 75 | 20 | 61 | 35 | -67 | -39 |
| 111.9 | 910 | 67 | 496 | -183 | 672 | -247 |
| 112.8 | 509 | 1089 | 197 | 463 | 317 | 744 |
| 113.2 | 98 | 11 | 6 | -8 | -24 | 32 |
| 113.4 | 453 | 76 | 998 | -276 | 672 | -186 |
| 115.0 | 4 | 1600 | 52 | 287 | 14 | 80 |
| 115.5 | 33 | 308 | 3 | -30 | -10 | 101 |
| 115.8 | 15 | 131 | 0 | -7 | -2 | 44 |
| 116.7 | 339 | 26 | 317 | 91 | -328 | -94 |
| 117.4 | 22 | 102 | 1599 | 404 | 188 | 48 |
| 117.9 | 111 | 7 | 701 | -71 | 279 | -28 |
| 119.6 | 1592 | 583 | 31 | 135 | 223 | 964 |
| 120.2 | 1101 | 272 | 100 | -165 | 332 | -547 |
| 120.5 | 612 | 4 | 86 | 18 | 230 | 48 |
| 121.8 | 49 | 1913 | 307 | 766 | -122 | -305 |
| 122.2 | 238 | 22 | 401 | 95 | -309 | -73 |
| 123.7 | 3 | 1 | 175 | 14 | -25 | -2 |
| 124.1 | 431 | 309 | 1635 | 711 | 839 | 365 |
| 124.4 | 1456 | 876 | 525 | -678 | -875 | 1129 |
| 125.0 | 21 | 70 | 363 | -159 | 87 | -38 |
| 125.8 | 70 | 85 | 140 | 109 | 99 | 77 |
| 126.2 | 7 | 138 | 7 | -32 | 7 | -30 |
| 127.6 | 184 | 2157 | 270 | -763 | 223 | -629 |
| 127.9 | 19 | 723 | 811 | 766 | -124 | -117 |
| 129.0 | 1 | 336 | 34 | 107 | 4 | 13 |
| 130.3 | 15 | 222 | 406 | -300 | -79 | 59 |
| 130.8 | 3399 | 1107 | 110 | 349 | -612 | -1940 |
| 130.9 | 95 | 181 | 0 | 7 | -5 | -131 |
| 133.1 | 179 | 428 | 290 | 352 | -228 | -277 |
| 133.7 | 6 | 182 | 2 | -21 | -4 | 34 |
| 134.2 | 116 | 106 | 3 | -16 | -17 | 111 |
| 137.4 | 322 | 72 | 2 | 12 | 26 | 152 |
| 138.2 | 13 | 72 | 502 | 190 | -81 | -31 |
| 139.1 | 1 | 189 | 1 | -14 | -1 | 15 |
| 140.2 | 129 | 135 | 403 | -233 | 228 | -132 |
| 141.4 | 1245 | 120 | 69 | -91 | -293 | 387 |
| 141.4 | 1716 | 371 | 80 | 172 | -370 | -798 |
| 144.7 | 211 | 59 | 13 | 28 | 53 | 112 |
| 146.9 | 238 | 377 | 4 | 41 | -33 | -299 |
| 147.9 | 327 | 1317 | 97 | -358 | -178 | 656 |
| 151.4 | 1539 | 886 | 2621 | 1524 | -2008 | -1168 |
| 153.7 | 37 | 414 | 387 | 400 | -119 | -123 |
| 154.0 | 400 | 642 | 44 | -168 | 133 | -507 |
| 156.6 | 68 | 64 | 479 | 175 | 180 | 66 |
| 158.9 | 677 | 18 | 175 | -55 | -344 | 109 |
| 160.8 | 16 | 53 | 1113 | -244 | 135 | -30 |
| 163.5 | 789 | 724 | 165 | -346 | 361 | -756 |
| 167.9 | 31 | 25 | 249 | -79 | 88 | -28 |
| 181.8 | 675 | 323 | 53 | 131 | -190 | -467 |
| 185.6 | 611 | 19 | 76 | -38 | 215 | -108 |
| 195.8 | 57 | 59 | 2419 | 379 | 372 | 58 |
| 200.7 | 55 | 71 | 784 | -235 | -207 | 62 |
| 222.2 | 523 | 311 | 13 | -64 | -82 | 403 |
| 270.1 | 433 | 182 | 2392 | -659 | 1018 | -280 |
| 311.3 | 2559 | 736 | 1419 | 1022 | -1905 | -1372 |
| 345.6 | 1207 | 80 | 2172 | 417 | -1619 | -311 |
| 380.8 | 1798 | 3853 | 17859 | -8295 | 5667 | -2632 |
| 408.2 | 1883 | 10683 | 1253 | -3658 | -1536 | 4485 |
| 459.8 | 175 | 24041 | 1116 | -5181 | 442 | -2051 |
| 466.5 | 17785 | 18 | 13228 | -491 | -15339 | 569 |
| 473.4 | 1051 | 12108 | 62 | 864 | -254 | -3568 |
| 534.8 | 0 | 3167 | 7392 | -4839 | -59 | 39 |
| 546.7 | 579 | 9 | 602 | 74 | 590 | 73 |
| ε∞ | 3.427 | 3.455 | 3.512 | 0.054 | -0.028 | -0.020 |

Each line is a damped oscillator, which adds S/(ω₀² − ω² − iγω) to ε∞. A harmonic calculation gives no γ, so for drawing and tabulating the curves it is set to 3 cm⁻¹ plus 2% of ω₀, which is a setting and not a result. The peaks' heights rest on that, and their areas don't. With the complex index N = √ε, the reflectivity at normal incidence is |(N − 1)/(N + 1)|² and the absorption coefficient is 4πω Im N, with ω in cm⁻¹. Where a line is strong enough for its longitudinal frequency to lie well above it compared with the damping, the real part of the permittivity along its polarisation is negative over much of the range between the two, so light of that polarisation is strongly reflected there (a reststrahlen band), with a peak reflectivity that depends on the assumed damping. The permittivity has off-diagonal entries, which mix the polarisations, so these curves from its diagonal are approximate.

| cm⁻¹ | ε xx (real, imaginary) | ε yy (real, imaginary) | ε zz (real, imaginary) | Reflectivity along x, y, z (%) | Mean absorption (cm⁻¹) |
| --- | --- | --- | --- | --- | --- |
| 8 | 9.58, 0.06 | 11.02, 0.13 | 10.36, 0.07 | 26.2 28.8 27.7 | 1.33 |
| 16 | 10.11, 0.29 | 11.34, 0.45 | 10.73, 0.22 | 27.2 29.4 28.3 | 9.83 |
| 24 | 9.84, 0.65 | 12.35, 1.41 | 10.58, 0.83 | 26.8 31.2 28.2 | 43.5 |
| 32 | 9.96, 1.30 | 12.30, 3.46 | 12.04, 0.96 | 27.2 32.1 30.6 | 112 |
| 40 | 10.62, 1.96 | 12.09, 4.06 | 11.82, 2.77 | 28.6 32.2 31.0 | 214 |
| 48 | 10.06, 4.33 | 10.69, 5.01 | 13.25, 3.00 | 29.7 31.3 33.1 | 367 |
| 56 | 11.48, 1.94 | 12.23, 7.37 | 12.10, 7.20 | 30.1 35.5 35.1 | 538 |
| 64 | 14.09, 8.18 | 7.25, 10.68 | 11.31, 13.72 | 37.9 37.3 42.2 | 1215 |
| 72 | 12.18, 12.20 | 8.48, 9.32 | 8.61, 8.25 | 40.8 35.4 33.7 | 1301 |
| 80 | 5.37, 9.14 | 4.84, 8.92 | 8.65, 12.09 | 34.5 34.1 39.6 | 1679 |
| 88 | 7.12, 8.11 | 3.08, 9.69 | 2.59, 7.58 | 32.7 36.9 32.4 | 1800 |
| 96 | 2.86, 6.34 | 0.44, 5.97 | 4.57, 7.60 | 28.4 32.2 31.1 | 1835 |
| 104 | 2.81, 8.87 | 2.70, 7.63 | -0.11, 8.58 | 35.3 32.4 39.9 | 2408 |
| 112 | 0.59, 7.96 | 3.47, 5.65 | 1.49, 5.85 | 36.9 25.9 28.9 | 2199 |
| 120 | 1.38, 8.01 | 2.83, 6.28 | 0.39, 5.66 | 35.3 28.3 31.4 | 2456 |
| 128 | 0.68, 5.19 | -0.55, 7.72 | -1.81, 4.55 | 28.9 39.5 40.7 | 2883 |
| 136 | -0.41, 3.25 | -1.44, 2.56 | 0.02, 1.84 | 28.2 39.0 19.1 | 2159 |
| 144 | -1.30, 3.50 | 0.61, 2.12 | 1.17, 1.39 | 36.4 14.9 7.1 | 1838 |
| 152 | -0.56, 2.93 | -0.13, 2.81 | 1.07, 3.78 | 28.9 24.4 21.8 | 2383 |
| 160 | -0.22, 1.63 | 0.15, 1.07 | 0.48, 2.15 | 22.0 14.1 16.0 | 1724 |
| 168 | 0.14, 0.67 | 0.48, 0.54 | 0.70, 0.79 | 13.6 5.3 4.6 | 912 |
| 176 | 1.18, 0.44 | 1.29, 0.28 | 1.57, 0.33 | 1.1 0.8 1.7 | 333 |
| 184 | 1.24, 0.95 | 1.52, 0.34 | 2.26, 0.39 | 3.9 1.5 4.4 | 515 |
| 192 | 1.32, 0.29 | 1.89, 0.16 | 3.06, 1.03 | 0.9 2.6 8.7 | 380 |
| 200 | 1.71, 0.19 | 2.13, 0.16 | 1.47, 1.34 | 1.9 3.5 6.4 | 531 |
| 208 | 2.01, 0.12 | 2.33, 0.09 | 1.78, 0.31 | 3.0 4.4 2.3 | 162 |
| 216 | 2.29, 0.16 | 2.55, 0.11 | 2.23, 0.14 | 4.2 5.3 4.0 | 121 |
| 224 | 2.19, 0.31 | 2.54, 0.20 | 2.50, 0.10 | 4.0 5.3 5.1 | 187 |
| 232 | 2.36, 0.09 | 2.68, 0.07 | 2.71, 0.08 | 4.5 5.9 6.0 | 71.9 |
| 240 | 2.53, 0.06 | 2.82, 0.05 | 2.90, 0.08 | 5.2 6.4 6.8 | 55.4 |
| 248 | 2.66, 0.05 | 2.93, 0.04 | 3.08, 0.09 | 5.8 6.9 7.5 | 54.7 |
| 256 | 2.79, 0.06 | 3.03, 0.04 | 3.29, 0.13 | 6.3 7.3 8.4 | 70.1 |
| 264 | 2.92, 0.10 | 3.13, 0.06 | 3.60, 0.39 | 6.9 7.7 9.7 | 164 |
| 272 | 2.85, 0.20 | 3.14, 0.10 | 2.80, 0.91 | 6.6 7.8 7.6 | 405 |
| 280 | 2.95, 0.07 | 3.22, 0.05 | 2.92, 0.21 | 7.0 8.1 6.9 | 112 |
| 288 | 3.08, 0.07 | 3.31, 0.04 | 3.18, 0.11 | 7.5 8.5 7.9 | 76.4 |
| 296 | 3.23, 0.10 | 3.40, 0.05 | 3.37, 0.11 | 8.1 8.8 8.7 | 91.7 |
| 304 | 3.45, 0.29 | 3.52, 0.11 | 3.58, 0.21 | 9.1 9.3 9.6 | 204 |
| 312 | 2.97, 0.90 | 3.43, 0.29 | 3.40, 0.55 | 8.1 9.0 9.1 | 631 |
| 320 | 2.81, 0.23 | 3.43, 0.09 | 3.40, 0.19 | 6.5 8.9 8.9 | 194 |
| 328 | 3.02, 0.11 | 3.54, 0.06 | 3.64, 0.15 | 7.3 9.4 9.8 | 121 |
| 336 | 3.19, 0.13 | 3.64, 0.06 | 3.89, 0.23 | 8.0 9.8 10.8 | 158 |
| 344 | 3.23, 0.37 | 3.74, 0.09 | 3.98, 0.70 | 8.3 10.1 11.5 | 432 |
| 352 | 3.05, 0.18 | 3.84, 0.09 | 3.72, 0.41 | 7.4 10.5 10.2 | 265 |
| 360 | 3.19, 0.10 | 3.99, 0.12 | 4.15, 0.37 | 8.0 11.1 11.8 | 222 |
| 368 | 3.34, 0.12 | 4.21, 0.22 | 4.77, 0.71 | 8.6 11.9 14.1 | 382 |
| 376 | 3.48, 0.29 | 4.48, 0.64 | 5.48, 2.51 | 9.2 13.1 18.9 | 1183 |
| 384 | 3.13, 0.38 | 3.76, 0.86 | 1.39, 3.26 | 7.9 10.9 18.2 | 2191 |
| 392 | 3.25, 0.16 | 4.10, 0.48 | 1.74, 0.87 | 8.2 11.7 4.1 | 789 |
| 400 | 3.43, 0.20 | 4.67, 0.88 | 2.42, 0.44 | 9.0 14.0 5.1 | 665 |
| 408 | 3.35, 0.47 | 3.81, 2.46 | 2.66, 0.48 | 8.8 15.1 6.1 | 1499 |
| 416 | 3.23, 0.20 | 2.81, 0.92 | 2.77, 0.24 | 8.2 7.6 6.3 | 697 |
| 424 | 3.40, 0.13 | 3.38, 0.43 | 3.01, 0.16 | 8.8 8.9 7.2 | 351 |
| 432 | 3.56, 0.13 | 3.86, 0.38 | 3.21, 0.15 | 9.5 10.7 8.1 | 316 |
| 440 | 3.76, 0.19 | 4.38, 0.52 | 3.44, 0.19 | 10.2 12.7 9.0 | 415 |
| 448 | 4.05, 0.34 | 5.13, 1.08 | 3.72, 0.32 | 11.4 15.6 10.2 | 759 |
| 456 | 4.51, 0.85 | 5.55, 3.38 | 4.11, 0.77 | 13.4 20.9 12.0 | 2057 |
| 464 | 4.25, 2.75 | 1.98, 3.56 | 3.78, 2.15 | 16.8 18.7 14.0 | 4266 |
| 472 | 1.62, 1.90 | 1.80, 2.84 | 1.90, 1.36 | 9.9 15.2 6.8 | 3985 |
| 480 | 1.88, 0.63 | 0.91, 1.35 | 2.24, 0.45 | 3.5 7.6 4.4 | 1956 |
| 488 | 2.27, 0.27 | 1.53, 0.53 | 2.57, 0.22 | 4.3 2.2 5.4 | 758 |
| 496 | 2.51, 0.15 | 1.97, 0.29 | 2.78, 0.15 | 5.1 3.0 6.3 | 404 |
| 504 | 2.66, 0.10 | 2.25, 0.19 | 2.94, 0.13 | 5.8 4.1 7.0 | 276 |
| 512 | 2.76, 0.07 | 2.47, 0.16 | 3.10, 0.14 | 6.2 5.0 7.6 | 237 |
| 520 | 2.84, 0.05 | 2.65, 0.16 | 3.28, 0.23 | 6.5 5.7 8.4 | 280 |
| 528 | 2.91, 0.05 | 2.80, 0.29 | 3.46, 0.55 | 6.8 6.5 9.4 | 546 |
| 536 | 2.96, 0.05 | 2.59, 0.47 | 2.83, 1.03 | 7.0 5.8 8.0 | 1040 |
| 544 | 2.99, 0.09 | 2.53, 0.20 | 2.55, 0.45 | 7.1 5.2 5.6 | 524 |
| 552 | 2.96, 0.07 | 2.64, 0.10 | 2.65, 0.21 | 7.0 5.7 5.8 | 262 |
| 560 | 2.99, 0.03 | 2.73, 0.06 | 2.78, 0.10 | 7.2 6.0 6.3 | 139 |
| 568 | 3.03, 0.02 | 2.79, 0.04 | 2.87, 0.06 | 7.3 6.3 6.6 | 92.0 |
| 576 | 3.05, 0.02 | 2.84, 0.04 | 2.93, 0.04 | 7.4 6.5 6.9 | 68.5 |
| 584 | 3.07, 0.01 | 2.88, 0.03 | 2.98, 0.03 | 7.5 6.7 7.1 | 54.6 |
| 592 | 3.09, 0.01 | 2.92, 0.02 | 3.02, 0.03 | 7.6 6.9 7.3 | 45.3 |
| 600 | 3.11, 0.01 | 2.95, 0.02 | 3.05, 0.02 | 7.6 7.0 7.4 | 38.8 |
| 608 | 3.12, 0.01 | 2.98, 0.02 | 3.08, 0.02 | 7.7 7.1 7.5 | 33.8 |
| 616 | 3.14, 0.01 | 3.00, 0.02 | 3.10, 0.02 | 7.7 7.2 7.6 | 30.0 |
| 624 | 3.15, 0.01 | 3.03, 0.01 | 3.12, 0.01 | 7.8 7.3 7.7 | 26.9 |
| 632 | 3.16, 0.01 | 3.05, 0.01 | 3.14, 0.01 | 7.8 7.4 7.8 | 24.3 |

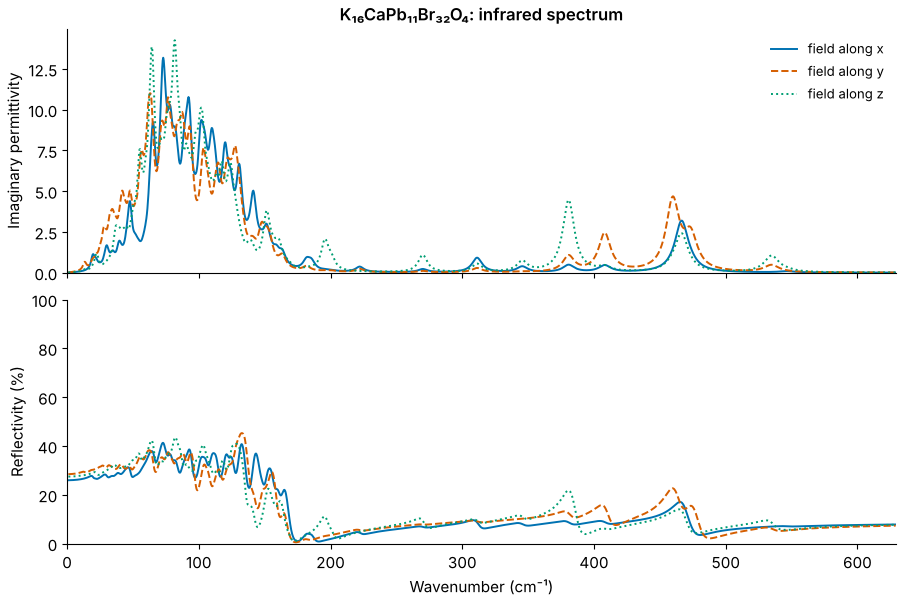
The imaginary permittivity (top) and the reflectivity at normal incidence (bottom) of ordering F1-1 (P1), for light polarised along each Cartesian axis. Each line has an assumed width of 3 cm⁻¹ plus 2% of its frequency.

Without damping, the widest bands of negative permittivity are 152–157 cm⁻¹ along x; 474–480 cm⁻¹ along y; 381–387 cm⁻¹ along z.

#### Error bars

The whole strength is 11141 ± 707 km/mol per formula unit. Worked out again, it changes by 706.6 with the Born charges raised by the program's estimate of their error. With the field's response in HSE06 instead it is 11385 km/mol per formula unit, which the error bar leaves out.

The error bars are numerical, and rounded up. They leave out the functional's own error, which is usually the larger, and all effects of temperature.

### Ordering F1-40 (P1)

#### The lines

A vibration absorbs infrared light if it moves charge. Its dipole p is the sum over the atoms of the Born charge times the mass-weighted eigenvector over the root of the mass. The modes are from r²SCAN+rVV10 and the Born charges from r²SCAN, both in our DFT code. A line's strength, averaged over directions, is 974.88 |p|² in km/mol of cells, with p in e/√amu. For the strongest, at 433 cm⁻¹ (A), that is 974.88 × 2.67724 = 2610.0 km/mol, and the cell holds one formula unit.

| cm⁻¹ | µm | Symmetry | Strength (km/mol per formula unit) | Share of all (%) | Share along x, y, z (%) | Kinetic energy and motion |
| --- | --- | --- | --- | --- | --- | --- |
| 17.8 | 560.6 | A | 2.09 | 0.0 | 99 1 0 | Br 46%, Pb 43% |
| 20.4 | 489.3 | A | 7.62 | 0.1 | 88 5 7 | Br 56%, Pb 36% |
| 24.1 | 414.6 | A | 0.228 | 0.0 | 2 11 87 | Br 54%, Pb 34% |
| 25.1 | 399.2 | A | 1.07 | 0.0 | 71 5 24 | Pb 48%, Br 44% |
| 25.3 | 395.5 | A | 4.63 | 0.0 | 19 19 62 | Br 62%, Pb 26% |
| 26.5 | 377.7 | A | 1.38 | 0.0 | 45 54 1 | Pb 47%, Br 44% |
| 27.6 | 362.0 | A | 2.71 | 0.0 | 57 40 3 | Br 52%, Pb 39% |
| 29.3 | 341.4 | A | 0.935 | 0.0 | 6 6 88 | Pb 63%, Br 28% |
| 31.1 | 321.6 | A | 5.26 | 0.0 | 61 38 1 | Br 65%, Pb 25% |
| 32.1 | 311.6 | A | 1.46 | 0.0 | 5 94 0 | Br 55%, Pb 34% |
| 32.6 | 306.5 | A | 0.430 | 0.0 | 41 0 58 | Br 54%, Pb 41% |
| 34.0 | 294.4 | A | 56.7 | 0.5 | 5 95 0 | Br 54%, Pb 38% |
| 34.7 | 287.8 | A | 6.51 | 0.1 | 13 86 1 | Br 50%, Pb 41% |
| 35.4 | 282.3 | A | 6.25 | 0.1 | 74 22 4 | Br 67%, Pb 27% |
| 36.0 | 278.1 | A | 21.3 | 0.2 | 45 41 14 | Br 55%, Pb 36% |
| 36.5 | 273.8 | A | 9.71 | 0.1 | 67 16 17 | Br 53%, Pb 37% |
| 38.1 | 262.7 | A | 22.3 | 0.2 | 53 41 7 | Br 56%, Pb 32% |
| 38.6 | 258.9 | A | 3.36 | 0.0 | 60 1 40 | Pb 53%, Br 41% |
| 38.8 | 257.7 | A | 17.1 | 0.1 | 40 53 6 | Br 55%, Pb 35% |
| 39.5 | 253.3 | A | 2.26 | 0.0 | 6 82 12 | Br 52%, Pb 39% |
| 40.0 | 250.1 | A | 2.12 | 0.0 | 5 12 83 | Br 53%, Pb 37% |
| 41.0 | 243.9 | A | 11.4 | 0.1 | 7 25 68 | Br 57%, Pb 31% |
| 41.8 | 239.5 | A | 11.8 | 0.1 | 26 61 13 | Br 59%, Pb 30% |
| 42.5 | 235.5 | A | 6.21 | 0.1 | 89 1 9 | Br 61%, Pb 29% |
| 42.7 | 234.4 | A | 17.5 | 0.2 | 3 38 59 | Br 49%, Pb 43% |
| 44.4 | 225.4 | A | 2.67 | 0.0 | 4 77 19 | Br 51%, Pb 38% |
| 44.6 | 224.4 | A | 5.32 | 0.0 | 97 3 0 | Br 46%, Pb 44% |
| 45.0 | 222.3 | A | 6.02 | 0.1 | 1 46 53 | Pb 49%, Br 38% |
| 45.7 | 218.8 | A | 31.8 | 0.3 | 42 1 57 | Br 58%, Pb 30% |
| 46.3 | 216.0 | A | 39.1 | 0.3 | 1 31 68 | Br 54%, Pb 32% |
| 47.1 | 212.2 | A | 25.0 | 0.2 | 1 2 97 | Br 60%, Pb 27% |
| 47.4 | 211.1 | A | 3.58 | 0.0 | 4 91 5 | Br 59%, Pb 27% |
| 48.0 | 208.2 | A | 11.2 | 0.1 | 16 73 11 | Br 52%, Pb 29%, K 17% |
| 49.0 | 204.1 | A | 22.7 | 0.2 | 93 4 3 | Br 52%, Pb 33% |
| 50.3 | 198.8 | A | 3.17 | 0.0 | 23 40 38 | Br 57%, Pb 29% |
| 50.6 | 197.8 | A | 11.0 | 0.1 | 64 0 36 | Br 63%, K 18%, Pb 16% |
| 51.1 | 195.6 | A | 8.96 | 0.1 | 56 26 17 | Br 60%, Pb 27% |
| 51.6 | 194.0 | A | 19.7 | 0.2 | 93 7 0 | Br 67%, K 18% |
| 52.4 | 190.8 | A | 2.64 | 0.0 | 62 14 24 | Br 65%, Pb 21% |
| 53.4 | 187.4 | A | 9.40 | 0.1 | 0 39 61 | Br 69%, Pb 18% |
| 53.6 | 186.6 | A | 37.1 | 0.3 | 49 28 22 | Br 66%, Pb 18%, K 15% |
| 54.5 | 183.6 | A | 29.0 | 0.2 | 3 11 86 | Br 62%, Pb 22% |
| 54.8 | 182.3 | A | 49.9 | 0.4 | 0 0 100 | Br 69%, Pb 17% |
| 56.1 | 178.2 | A | 41.8 | 0.4 | 5 90 5 | Br 58%, K 21%, Pb 20% |
| 56.6 | 176.6 | A | 5.40 | 0.0 | 84 10 6 | Br 61%, Pb 29% |
| 56.9 | 175.8 | A | 36.6 | 0.3 | 3 91 6 | Br 60%, K 20%, Pb 19% |
| 57.4 | 174.2 | A | 51.8 | 0.4 | 5 3 92 | Br 62%, Pb 29% |
| 58.3 | 171.5 | A | 83.2 | 0.7 | 41 10 49 | Br 64%, K 19%, Pb 16% |
| 59.1 | 169.2 | A | 9.10 | 0.1 | 48 13 39 | Br 66%, Pb 16%, K 16% |
| 59.5 | 168.2 | A | 21.3 | 0.2 | 84 13 3 | Br 62%, Pb 24% |
| 59.7 | 167.6 | A | 14.0 | 0.1 | 0 69 31 | Br 52%, Pb 36% |
| 60.9 | 164.3 | A | 3.20 | 0.0 | 95 0 5 | Br 63%, Pb 23% |
| 61.4 | 162.8 | A | 17.2 | 0.1 | 71 14 15 | Br 64%, Pb 21% |
| 61.9 | 161.6 | A | 42.5 | 0.4 | 1 24 75 | Br 60%, Pb 25% |
| 62.1 | 161.1 | A | 34.3 | 0.3 | 12 74 15 | Br 72% |
| 62.6 | 159.9 | A | 6.36 | 0.1 | 19 46 35 | Br 67%, Pb 19% |
| 63.3 | 157.9 | A | 3.65 | 0.0 | 0 0 99 | Br 61%, Pb 23% |
| 63.6 | 157.2 | A | 29.1 | 0.3 | 15 79 6 | Br 65%, Pb 18%, K 17% |
| 65.0 | 153.8 | A | 55.2 | 0.5 | 15 7 78 | Br 65%, K 23% |
| 65.3 | 153.2 | A | 42.1 | 0.4 | 68 2 29 | Br 65%, K 21% |
| 65.7 | 152.2 | A | 11.3 | 0.1 | 69 2 29 | Br 70%, K 16% |
| 66.3 | 150.8 | A | 6.26 | 0.1 | 4 1 94 | Br 69%, K 18% |
| 67.0 | 149.3 | A | 13.2 | 0.1 | 17 42 41 | Br 69%, K 17% |
| 67.7 | 147.7 | A | 6.10 | 0.1 | 10 3 87 | Br 68%, K 20% |
| 68.3 | 146.4 | A | 109 | 0.9 | 26 23 51 | Br 68%, Pb 20% |
| 68.7 | 145.5 | A | 57.1 | 0.5 | 17 4 78 | Br 68%, K 17% |
| 69.3 | 144.2 | A | 13.1 | 0.1 | 18 3 79 | Br 61%, Pb 24% |
| 70.0 | 142.9 | A | 78.2 | 0.7 | 5 2 93 | Br 65%, Pb 22% |
| 70.6 | 141.7 | A | 39.3 | 0.3 | 5 59 35 | Br 69%, K 17% |
| 71.0 | 140.8 | A | 15.2 | 0.1 | 46 20 34 | Br 63%, K 21%, Pb 15% |
| 71.7 | 139.5 | A | 42.9 | 0.4 | 93 2 5 | Br 61%, Pb 27% |
| 72.3 | 138.3 | A | 47.3 | 0.4 | 62 33 5 | Br 69%, K 21% |
| 72.8 | 137.4 | A | 10.5 | 0.1 | 44 24 33 | Br 78% |
| 73.0 | 137.0 | A | 9.22 | 0.1 | 4 64 33 | Br 72%, Pb 15% |
| 74.0 | 135.2 | A | 7.38 | 0.1 | 5 70 25 | Br 57%, K 23%, Pb 18% |
| 74.7 | 133.8 | A | 28.8 | 0.2 | 99 1 0 | Br 60%, K 22%, Pb 17% |
| 75.8 | 131.9 | A | 48.6 | 0.4 | 36 20 44 | Br 67%, Pb 17%, K 16% |
| 76.3 | 131.1 | A | 128 | 1.1 | 92 4 4 | Br 66%, K 19% |
| 76.4 | 130.8 | A | 6.77 | 0.1 | 41 40 20 | Br 45%, K 40% |
| 77.4 | 129.2 | A | 18.9 | 0.2 | 31 14 55 | Br 65%, K 18% |
| 78.8 | 126.9 | A | 51.3 | 0.4 | 8 3 89 | Br 64%, K 19%, Pb 16% |
| 79.4 | 126.0 | A | 5.93 | 0.1 | 9 22 70 | Br 67%, K 16%, Pb 16% |
| 80.1 | 124.9 | A | 6.96 | 0.1 | 80 0 20 | Br 62%, Pb 23% |
| 80.3 | 124.6 | A | 56.7 | 0.5 | 38 33 29 | Br 72%, Pb 16% |
| 81.3 | 123.0 | A | 66.3 | 0.6 | 15 1 84 | Br 74%, K 16% |
| 81.9 | 122.2 | A | 18.8 | 0.2 | 2 38 60 | Br 55%, Pb 22%, K 22% |
| 82.0 | 121.9 | A | 47.7 | 0.4 | 3 95 3 | Br 60%, K 20%, Pb 19% |
| 82.8 | 120.8 | A | 56.6 | 0.5 | 6 2 92 | Br 58%, K 30% |
| 82.9 | 120.6 | A | 20.6 | 0.2 | 3 2 95 | Br 60%, K 22%, Pb 16% |
| 83.7 | 119.5 | A | 19.7 | 0.2 | 66 30 5 | Br 72%, K 16% |
| 84.3 | 118.6 | A | 126 | 1.1 | 35 6 59 | Br 69%, Pb 19% |
| 85.6 | 116.9 | A | 110 | 1.0 | 29 43 28 | Br 74%, K 16%; stretches Pb–Br |
| 86.1 | 116.1 | A | 16.8 | 0.1 | 1 47 52 | Br 62%, K 26% |
| 86.3 | 115.9 | A | 47.6 | 0.4 | 8 51 41 | Br 68%, K 18%; stretches Pb–Br |
| 86.7 | 115.3 | A | 164 | 1.4 | 3 97 1 | Br 61%, K 27%; stretches Pb–Br |
| 87.9 | 113.7 | A | 27.9 | 0.2 | 0 33 67 | Br 65%, K 20% |
| 88.1 | 113.5 | A | 55.0 | 0.5 | 11 66 23 | Br 48%, K 30%, Pb 21% |
| 89.1 | 112.2 | A | 40.3 | 0.3 | 88 2 10 | Br 63%, K 24% |
| 90.2 | 110.8 | A | 57.9 | 0.5 | 50 11 39 | Br 58%, K 26%, Pb 15% |
| 91.4 | 109.4 | A | 30.0 | 0.3 | 64 4 31 | Br 48%, K 43% |
| 91.8 | 109.0 | A | 17.0 | 0.1 | 65 33 2 | Br 64%, K 22% |
| 92.3 | 108.3 | A | 35.7 | 0.3 | 13 0 87 | Br 50%, K 43% |
| 92.5 | 108.1 | A | 27.3 | 0.2 | 11 80 9 | Br 55%, K 35% |
| 93.7 | 106.7 | A | 5.68 | 0.0 | 1 40 59 | Br 50%, K 32%, Pb 17% |
| 93.9 | 106.5 | A | 26.2 | 0.2 | 40 31 29 | Br 55%, K 31% |
| 94.8 | 105.5 | A | 2.49 | 0.0 | 39 1 60 | Br 59%, K 28% |
| 95.9 | 104.3 | A | 25.6 | 0.2 | 0 0 100 | Br 48%, K 44% |
| 97.2 | 102.9 | A | 31.9 | 0.3 | 23 50 27 | Br 55%, K 34% |
| 97.9 | 102.2 | A | 24.5 | 0.2 | 27 14 60 | Br 53%, K 34% |
| 98.5 | 101.5 | A | 45.3 | 0.4 | 9 17 74 | Br 64%, K 24% |
| 99.0 | 101.0 | A | 26.9 | 0.2 | 79 20 1 | Br 59%, K 34% |
| 99.7 | 100.3 | A | 29.0 | 0.2 | 20 74 5 | Br 48%, K 31%, Pb 19% |
| 100.4 | 99.6 | A | 10.9 | 0.1 | 23 2 75 | Br 57%, K 36% |
| 100.6 | 99.4 | A | 3.57 | 0.0 | 24 76 0 | Br 58%, K 35% |
| 102.0 | 98.1 | A | 21.6 | 0.2 | 74 1 24 | Br 56%, K 30% |
| 102.5 | 97.5 | A | 14.1 | 0.1 | 36 3 62 | Br 68%, K 27% |
| 102.8 | 97.2 | A | 8.51 | 0.1 | 81 7 12 | Br 50%, K 34%, Pb 16% |
| 103.3 | 96.9 | A | 101 | 0.9 | 83 15 2 | Br 52%, K 36% |
| 103.7 | 96.5 | A | 38.7 | 0.3 | 10 49 41 | Br 59%, K 35% |
| 105.1 | 95.1 | A | 43.3 | 0.4 | 60 40 0 | Br 47%, K 40% |
| 105.3 | 95.0 | A | 209 | 1.8 | 97 2 1 | Br 53%, K 42% |
| 106.0 | 94.3 | A | 68.2 | 0.6 | 8 87 5 | Br 54%, K 36% |
| 106.5 | 93.9 | A | 30.5 | 0.3 | 6 1 93 | Br 54%, K 31%; stretches Pb–Br |
| 107.2 | 93.3 | A | 61.6 | 0.5 | 82 0 18 | Br 55%, K 38% |
| 108.2 | 92.4 | A | 17.3 | 0.1 | 76 13 11 | Br 61%, K 26%; stretches Pb–Br |
| 108.9 | 91.8 | A | 19.7 | 0.2 | 17 0 82 | Br 52%, K 34% |
| 109.3 | 91.5 | A | 99.0 | 0.9 | 5 82 13 | Br 62%, K 28%; stretches Pb–Br |
| 110.5 | 90.5 | A | 33.8 | 0.3 | 32 50 18 | K 45%, Br 42% |
| 111.3 | 89.9 | A | 30.8 | 0.3 | 12 54 34 | Br 54%, K 35%; stretches Pb–Br |
| 111.8 | 89.4 | A | 8.74 | 0.1 | 98 2 0 | Br 48%, K 39% |
| 112.5 | 88.9 | A | 4.07 | 0.0 | 16 50 34 | Br 54%, K 30% |
| 112.6 | 88.8 | A | 26.0 | 0.2 | 18 4 78 | Br 49%, K 44% |
| 113.6 | 88.0 | A | 47.4 | 0.4 | 28 71 0 | Br 49%, K 38% |
| 114.5 | 87.3 | A | 50.1 | 0.4 | 12 5 83 | Br 56%, K 35% |
| 115.1 | 86.9 | A | 31.6 | 0.3 | 0 71 29 | Br 49%, K 42% |
| 117.2 | 85.3 | A | 71.3 | 0.6 | 22 55 24 | Br 54%, K 35% |
| 117.8 | 84.9 | A | 16.1 | 0.1 | 3 11 86 | Br 50%, K 41% |
| 118.2 | 84.6 | A | 75.3 | 0.6 | 2 21 77 | Br 45%, K 43% |
| 119.0 | 84.0 | A | 48.3 | 0.4 | 17 43 41 | Br 50%, K 37% |
| 120.5 | 83.0 | A | 44.0 | 0.4 | 29 41 30 | Br 64%, K 27% |
| 122.2 | 81.9 | A | 1.84 | 0.0 | 34 66 0 | K 55%, Br 27%, Pb 17% |
| 123.2 | 81.2 | A | 34.2 | 0.3 | 3 55 43 | Br 54%, K 33%; stretches Pb–Br |
| 123.8 | 80.8 | A | 14.9 | 0.1 | 27 41 32 | Br 46%, K 46% |
| 124.5 | 80.3 | A | 20.2 | 0.2 | 12 5 82 | Br 47%, K 39% |
| 125.3 | 79.8 | A | 23.6 | 0.2 | 8 3 89 | K 46%, Br 33%, Pb 19% |
| 126.2 | 79.2 | A | 30.0 | 0.3 | 0 87 12 | K 63%, Br 27% |
| 128.0 | 78.2 | A | 20.4 | 0.2 | 85 2 14 | K 72%, Br 23% |
| 128.7 | 77.7 | A | 26.3 | 0.2 | 49 21 30 | K 48%, Br 40% |
| 129.2 | 77.4 | A | 146 | 1.3 | 18 82 0 | K 48%, Br 45% |
| 130.0 | 76.9 | A | 21.2 | 0.2 | 88 0 11 | Br 54%, K 41% |
| 131.3 | 76.2 | A | 19.3 | 0.2 | 47 50 3 | K 49%, Br 42% |
| 132.0 | 75.8 | A | 11.9 | 0.1 | 0 74 26 | K 53%, Br 39% |
| 133.0 | 75.2 | A | 38.0 | 0.3 | 10 48 41 | K 45%, Br 27%, Pb 26% |
| 133.8 | 74.7 | A | 14.3 | 0.1 | 3 57 41 | K 45%, Br 29%, Pb 24% |
| 135.0 | 74.1 | A | 41.8 | 0.4 | 43 46 11 | K 42%, Br 35%, Pb 21% |
| 137.0 | 73.0 | A | 67.6 | 0.6 | 46 47 8 | K 51%, Br 40% |
| 138.2 | 72.3 | A | 32.2 | 0.3 | 38 30 32 | Br 47%, K 46% |
| 139.4 | 71.7 | A | 192 | 1.7 | 12 11 78 | K 61%, Br 33% |
| 140.9 | 71.0 | A | 14.3 | 0.1 | 99 0 1 | K 67%, Br 28% |
| 142.5 | 70.2 | A | 27.7 | 0.2 | 22 70 8 | K 62%, Br 29% |
| 144.5 | 69.2 | A | 39.7 | 0.3 | 27 68 5 | K 65%, Br 32% |
| 145.2 | 68.9 | A | 14.4 | 0.1 | 1 90 9 | K 56%, Br 36% |
| 145.7 | 68.6 | A | 104 | 0.9 | 99 1 1 | Br 57%, K 28%; stretches Pb–Br |
| 147.6 | 67.8 | A | 111 | 1.0 | 60 0 39 | K 60%, Br 33% |
| 150.0 | 66.7 | A | 13.8 | 0.1 | 52 37 11 | Br 55%, K 33%; stretches Pb–Br |
| 150.6 | 66.4 | A | 13.6 | 0.1 | 2 98 0 | K 64%, Br 30% |
| 154.0 | 65.0 | A | 27.8 | 0.2 | 38 39 23 | K 75%, Br 20% |
| 155.2 | 64.4 | A | 171 | 1.5 | 94 2 4 | K 74%, Br 23% |
| 156.8 | 63.8 | A | 23.2 | 0.2 | 33 1 66 | K 66%, Br 28% |
| 159.1 | 62.9 | A | 20.7 | 0.2 | 1 7 93 | K 63%, Br 33% |
| 159.8 | 62.6 | A | 108 | 0.9 | 27 18 54 | K 51%, Br 41% |
| 163.0 | 61.4 | A | 68.4 | 0.6 | 1 49 49 | K 47%, Br 33% |
| 167.8 | 59.6 | A | 82.6 | 0.7 | 41 39 20 | K 45%, Ca 31%, Br 22% |
| 169.7 | 58.9 | A | 40.2 | 0.3 | 1 88 10 | K 60%, Br 27% |
| 177.6 | 56.3 | A | 63.8 | 0.6 | 66 0 34 | K 65%, Br 22% |
| 186.6 | 53.6 | A | 121 | 1.0 | 9 70 20 | Ca 69%, Br 22% |
| 234.6 | 42.6 | A | 13.5 | 0.1 | 6 82 12 | O 84%; stretches Pb–O |
| 235.7 | 42.4 | A | 1.25 | 0.0 | 0 97 3 | O 84%; stretches Pb–O |
| 244.7 | 40.9 | A | 148 | 1.3 | 74 18 9 | Ca 79%, Br 20% |
| 258.3 | 38.7 | A | 164 | 1.4 | 26 0 74 | O 88%; stretches Pb–O symmetrically |
| 262.3 | 38.1 | A | 61.5 | 0.5 | 25 1 74 | O 89%; stretches Pb–O symmetrically |
| 345.3 | 29.0 | A | 108 | 0.9 | 32 49 20 | O 97%; stretches Pb–O out of phase |
| 349.1 | 28.6 | A | 68.1 | 0.6 | 26 58 16 | O 97%; stretches Pb–O out of phase |
| 433.4 | 23.1 | A | 2610 | 22.5 | 27 23 49 | O 95%; stretches Pb–O |
| 441.3 | 22.7 | A | 2.51 | 0.0 | 7 83 10 | O 96%; stretches Pb–O |
| 443.3 | 22.6 | A | 2084 | 18.0 | 7 93 0 | O 95%; stretches Pb–O |
| 447.5 | 22.3 | A | 2.87 | 0.0 | 40 54 6 | O 95%; stretches Pb–O |
| 518.4 | 19.3 | A | 193 | 1.7 | 80 4 16 | O 98%; stretches Pb–O symmetrically |
| 521.5 | 19.2 | A | 26.9 | 0.2 | 81 2 17 | O 98%; stretches Pb–O symmetrically |

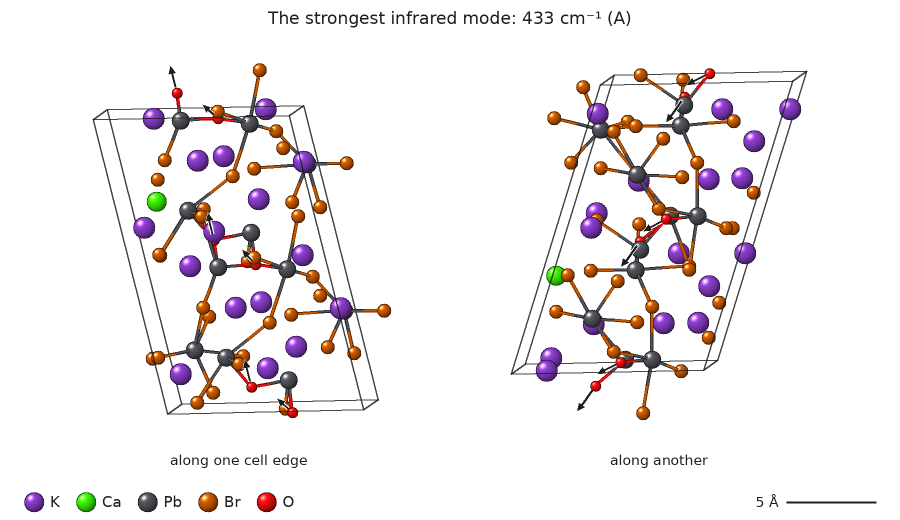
The strongest infrared mode of ordering F1-40 (P1), at 433 cm⁻¹ (A). Its kinetic energy and motion: O 95%; stretches Pb–O. The arrows give the atoms' displacements, much enlarged and seen along two edges of the cell. Those under 15% of the largest are left out.

#### The spectrum

A line's oscillator tensor is S(αβ) = 4π(e²/4πε₀) p(α) p(β)/V, with e²/4πε₀ = 14.400 eV Å and V = 2021.87 Å³, times 521.47² to put it in cm⁻². With ε∞, from the permittivity's run, in the last row:

| cm⁻¹ | S xx | yy | zz | yz | xz | xy |
| --- | --- | --- | --- | --- | --- | --- |
| 17.8 | 52 | 0 | 0 | 0 | -2 | 4 |
| 20.4 | 168 | 9 | 14 | -11 | -48 | 38 |
| 24.1 | 0 | 1 | 5 | 2 | 1 | 0 |
| 25.1 | 19 | 1 | 6 | 3 | -11 | -5 |
| 25.3 | 22 | 23 | 71 | -40 | 39 | -22 |
| 26.5 | 16 | 19 | 0 | -3 | 2 | -17 |
| 27.6 | 39 | 27 | 2 | -7 | 9 | -32 |
| 29.3 | 1 | 1 | 21 | 5 | 5 | 1 |
| 31.1 | 80 | 50 | 2 | -9 | -11 | 63 |
| 32.1 | 2 | 35 | 0 | -1 | 0 | 8 |
| 32.6 | 4 | 0 | 6 | 0 | 5 | 0 |
| 34.0 | 64 | 1347 | 4 | -78 | 17 | -295 |
| 34.7 | 22 | 140 | 1 | 13 | 5 | 55 |
| 35.4 | 116 | 34 | 6 | -15 | 27 | -62 |
| 36.0 | 239 | 220 | 73 | -127 | 132 | -229 |
| 36.5 | 163 | 38 | 41 | -39 | 82 | -79 |
| 38.1 | 294 | 226 | 37 | -91 | -104 | 258 |
| 38.6 | 50 | 0 | 34 | 4 | 41 | 5 |
| 38.8 | 173 | 228 | 27 | 79 | 68 | 199 |
| 39.5 | 3 | 46 | 7 | 18 | -5 | -12 |
| 40.0 | 3 | 7 | 44 | -17 | -11 | 4 |
| 41.0 | 20 | 72 | 193 | -118 | -62 | 38 |
| 41.8 | 76 | 180 | 38 | 82 | -53 | -117 |
| 42.5 | 138 | 2 | 15 | 6 | -45 | -18 |
| 42.7 | 14 | 164 | 258 | 206 | 60 | 48 |
| 44.4 | 3 | 51 | 13 | 26 | -6 | -11 |
| 44.6 | 129 | 4 | 1 | 1 | -8 | -21 |
| 45.0 | 2 | 69 | 80 | -74 | 11 | -10 |
| 45.7 | 335 | 7 | 451 | 57 | -389 | -49 |
| 46.3 | 12 | 299 | 665 | -446 | 90 | -60 |
| 47.1 | 6 | 11 | 607 | -80 | 62 | -8 |
| 47.4 | 4 | 81 | 5 | 20 | -4 | -17 |
| 48.0 | 46 | 204 | 31 | -79 | -38 | 97 |
| 49.0 | 529 | 22 | 16 | 19 | 93 | 107 |
| 50.3 | 18 | 31 | 30 | -31 | -23 | 24 |
| 50.6 | 174 | 1 | 98 | -8 | 131 | -10 |
| 51.1 | 126 | 59 | 39 | -48 | 70 | -86 |
| 51.6 | 456 | 34 | 2 | -8 | 28 | -125 |
| 52.4 | 41 | 9 | 16 | -12 | 25 | -20 |
| 53.4 | 0 | 91 | 144 | -114 | -4 | 3 |
| 53.6 | 457 | 261 | 208 | 233 | 308 | 345 |
| 54.5 | 22 | 83 | 619 | 226 | 116 | 42 |
| 54.8 | 0 | 0 | 1247 | 17 | -9 | 0 |
| 56.1 | 50 | 942 | 52 | 222 | -51 | -217 |
| 56.6 | 114 | 13 | 8 | -10 | -31 | 38 |
| 56.9 | 27 | 833 | 54 | 213 | 38 | 150 |
| 57.4 | 65 | 41 | 1187 | -222 | 278 | -52 |
| 58.3 | 852 | 209 | 1015 | 461 | -930 | -423 |
| 59.1 | 110 | 29 | 88 | 51 | 98 | 57 |
| 59.5 | 443 | 69 | 18 | -35 | -90 | 175 |
| 59.7 | 0 | 241 | 109 | 162 | 1 | 1 |
| 60.9 | 76 | 0 | 4 | 1 | -17 | -5 |
| 61.4 | 304 | 60 | 66 | 63 | -141 | -135 |
| 61.9 | 13 | 256 | 792 | 451 | 102 | 58 |
| 62.1 | 100 | 630 | 126 | -281 | 112 | -251 |
| 62.6 | 30 | 73 | 55 | 64 | 41 | 47 |
| 63.3 | 0 | 0 | 91 | 5 | 4 | 0 |
| 63.6 | 110 | 575 | 41 | -153 | 67 | -252 |
| 65.0 | 212 | 90 | 1076 | -312 | 478 | -138 |
| 65.3 | 719 | 25 | 307 | -89 | 470 | -135 |
| 65.7 | 194 | 6 | 81 | 23 | 126 | 35 |
| 66.3 | 7 | 2 | 147 | 18 | 32 | 4 |
| 67.0 | 56 | 137 | 135 | -136 | -87 | 88 |
| 67.7 | 15 | 5 | 132 | 25 | -45 | -9 |
| 68.3 | 701 | 635 | 1396 | -942 | 989 | -667 |
| 68.7 | 247 | 61 | 1118 | 260 | 525 | 122 |
| 69.3 | 59 | 10 | 258 | -51 | 123 | -24 |
| 70.0 | 94 | 45 | 1812 | 287 | 413 | 65 |
| 70.6 | 53 | 582 | 345 | 448 | -135 | -175 |
| 71.0 | 173 | 76 | 131 | -100 | 150 | -115 |
| 71.7 | 999 | 22 | 51 | 33 | -226 | -147 |
| 72.3 | 737 | 391 | 53 | 144 | -198 | -537 |
| 72.8 | 114 | 62 | 86 | 73 | 99 | 84 |
| 73.0 | 8 | 146 | 75 | -105 | -25 | 35 |
| 74.0 | 10 | 129 | 45 | 76 | 21 | 36 |
| 74.7 | 712 | 4 | 2 | -3 | -40 | 54 |
| 75.8 | 433 | 245 | 535 | -362 | -481 | 326 |
| 76.3 | 2932 | 115 | 141 | -127 | 643 | -581 |
| 76.4 | 69 | 67 | 33 | 47 | -48 | -68 |
| 77.4 | 146 | 67 | 259 | 132 | 194 | 99 |
| 78.8 | 100 | 45 | 1137 | -225 | 337 | -67 |
| 79.4 | 13 | 32 | 103 | 58 | -36 | -20 |
| 80.1 | 140 | 0 | 34 | -2 | 69 | -3 |
| 80.3 | 539 | 461 | 415 | 437 | 473 | 498 |
| 81.3 | 241 | 17 | 1397 | 152 | 580 | 63 |
| 81.9 | 10 | 179 | 280 | 224 | 52 | 42 |
| 82.0 | 30 | 1130 | 32 | -190 | -31 | 184 |
| 82.8 | 81 | 28 | 1304 | -191 | -326 | 48 |
| 82.9 | 17 | 8 | 488 | -63 | 92 | -12 |
| 83.7 | 324 | 146 | 23 | 58 | 86 | 217 |
| 84.3 | 1094 | 188 | 1853 | 590 | 1423 | 453 |
| 85.6 | 798 | 1186 | 770 | 956 | 784 | 972 |
| 86.1 | 2 | 197 | 219 | -208 | -22 | 21 |
| 86.3 | 97 | 601 | 492 | 544 | 218 | 241 |
| 86.7 | 106 | 3958 | 28 | -333 | -55 | 648 |
| 87.9 | 0 | 230 | 466 | -327 | -2 | 1 |
| 88.1 | 155 | 908 | 310 | -531 | 219 | -375 |
| 89.1 | 881 | 22 | 104 | 48 | -302 | -139 |
| 90.2 | 724 | 157 | 566 | 298 | -640 | -337 |
| 91.4 | 483 | 33 | 233 | 87 | -336 | -126 |
| 91.8 | 276 | 141 | 7 | -32 | 45 | -197 |
| 92.3 | 116 | 0 | 774 | 3 | 300 | 1 |
| 92.5 | 72 | 545 | 64 | 187 | 68 | 198 |
| 93.7 | 1 | 57 | 83 | -69 | -10 | 9 |
| 93.9 | 261 | 204 | 189 | -196 | 222 | -231 |
| 94.8 | 24 | 0 | 38 | -4 | 30 | -3 |
| 95.9 | 1 | 1 | 638 | -22 | 30 | -1 |
| 97.2 | 182 | 399 | 217 | 294 | -199 | -269 |
| 97.9 | 163 | 84 | 366 | 175 | 244 | 117 |
| 98.5 | 97 | 194 | 840 | -403 | -286 | 137 |
| 99.0 | 529 | 135 | 9 | 34 | 68 | 267 |
| 99.7 | 148 | 538 | 37 | -142 | 74 | -282 |
| 100.4 | 62 | 7 | 204 | -37 | -113 | 20 |
| 100.6 | 21 | 68 | 0 | -5 | 3 | -38 |
| 102.0 | 400 | 6 | 132 | -29 | 230 | -51 |
| 102.5 | 125 | 10 | 216 | -46 | 164 | -35 |
| 102.8 | 172 | 16 | 25 | 20 | -66 | -52 |
| 103.3 | 2093 | 385 | 56 | 147 | 343 | 898 |
| 103.7 | 92 | 475 | 399 | 435 | 192 | 209 |
| 105.1 | 653 | 428 | 0 | 11 | -14 | -529 |
| 105.3 | 5067 | 111 | 32 | 59 | -402 | -749 |
| 106.0 | 142 | 1478 | 84 | 353 | -109 | -458 |
| 106.5 | 46 | 5 | 710 | -58 | 182 | -15 |
| 107.2 | 1266 | 1 | 271 | 18 | -586 | -38 |
| 108.2 | 327 | 58 | 46 | -52 | -123 | 138 |
| 108.9 | 85 | 2 | 406 | -27 | 185 | -12 |
| 109.3 | 128 | 2033 | 310 | 793 | 199 | 510 |
| 110.5 | 268 | 425 | 149 | -252 | -200 | 338 |
| 111.3 | 93 | 413 | 262 | 329 | 156 | 196 |
| 111.8 | 213 | 4 | 0 | 1 | 10 | 31 |
| 112.5 | 17 | 50 | 35 | 42 | -24 | -29 |
| 112.6 | 117 | 23 | 508 | -108 | -244 | 52 |
| 113.6 | 336 | 841 | 6 | -70 | -44 | 531 |
| 114.5 | 152 | 67 | 1033 | -263 | -396 | 101 |
| 115.1 | 0 | 556 | 232 | 359 | 5 | 7 |
| 117.2 | 383 | 977 | 420 | 641 | 401 | 612 |
| 117.8 | 12 | 44 | 345 | 123 | -64 | -23 |
| 118.2 | 28 | 398 | 1453 | -760 | 203 | -106 |
| 119.0 | 200 | 514 | 492 | -503 | 313 | -320 |
| 120.5 | 315 | 452 | 331 | -387 | -323 | 377 |
| 122.2 | 16 | 30 | 0 | 2 | -1 | -22 |
| 123.2 | 21 | 466 | 366 | 413 | -88 | -100 |
| 123.8 | 100 | 151 | 121 | 135 | -110 | -123 |
| 124.5 | 62 | 27 | 416 | 106 | 161 | 41 |
| 125.3 | 47 | 20 | 522 | 102 | 156 | 30 |
| 126.2 | 3 | 654 | 92 | -245 | -15 | 41 |
| 128.0 | 432 | 8 | 70 | -24 | 173 | -60 |
| 128.7 | 319 | 139 | 199 | -166 | -252 | 210 |
| 129.2 | 649 | 3004 | 2 | -82 | -38 | 1397 |
| 130.0 | 468 | 1 | 60 | -7 | 168 | -20 |
| 131.3 | 225 | 241 | 15 | -61 | -59 | 233 |
| 132.0 | 1 | 218 | 78 | 130 | -6 | -10 |
| 133.0 | 97 | 459 | 393 | 425 | 195 | 211 |
| 133.8 | 9 | 202 | 145 | -171 | 36 | -43 |
| 135.0 | 448 | 483 | 113 | -234 | 225 | -465 |
| 137.0 | 769 | 788 | 131 | 322 | -318 | -778 |
| 138.2 | 308 | 241 | 256 | 248 | -281 | -272 |
| 139.4 | 555 | 521 | 3712 | 1391 | -1435 | -538 |
| 140.9 | 355 | 0 | 2 | 0 | -26 | -3 |
| 142.5 | 154 | 482 | 56 | -164 | -93 | 273 |
| 144.5 | 272 | 672 | 48 | 179 | -114 | -428 |
| 145.2 | 4 | 325 | 31 | 101 | 11 | 37 |
| 145.7 | 2548 | 18 | 18 | 18 | -217 | -217 |
| 147.6 | 1673 | 10 | 1099 | 104 | -1356 | -129 |
| 150.0 | 180 | 126 | 37 | 68 | -82 | -151 |
| 150.6 | 5 | 334 | 1 | 14 | -2 | -41 |
| 154.0 | 264 | 272 | 158 | 207 | -204 | -268 |
| 155.2 | 4029 | 75 | 172 | -113 | 831 | -549 |
| 156.8 | 191 | 5 | 382 | 46 | 270 | 32 |
| 159.1 | 4 | 34 | 478 | 128 | 42 | 11 |
| 159.8 | 730 | 494 | 1464 | 850 | -1034 | -600 |
| 163.0 | 25 | 838 | 844 | 841 | -145 | -144 |
| 167.8 | 848 | 794 | 420 | 578 | 597 | 820 |
| 169.7 | 14 | 887 | 102 | -301 | -38 | 111 |
| 177.6 | 1059 | 0 | 535 | -5 | 753 | -6 |
| 186.6 | 286 | 2118 | 613 | -1140 | -419 | 778 |
| 234.6 | 21 | 277 | 40 | 105 | 29 | 76 |
| 235.7 | 0 | 30 | 1 | 5 | 0 | -1 |
| 244.7 | 2712 | 650 | 328 | 461 | -943 | -1328 |
| 258.3 | 1078 | 5 | 3012 | -127 | 1802 | -76 |
| 262.3 | 378 | 16 | 1140 | -136 | 656 | -78 |
| 345.3 | 855 | 1312 | 536 | 838 | -677 | -1059 |
| 349.1 | 447 | 984 | 268 | 513 | -346 | -663 |
| 433.4 | 17800 | 15167 | 32189 | -22095 | -23937 | 16431 |
| 441.3 | 4 | 52 | 6 | -18 | -5 | 15 |
| 443.3 | 3473 | 48546 | 1 | 251 | -67 | -12985 |
| 447.5 | 29 | 39 | 4 | -13 | 11 | -33 |
| 518.4 | 3886 | 180 | 763 | -370 | 1722 | -835 |
| 521.5 | 544 | 15 | 113 | -42 | 248 | -92 |
| ε∞ | 3.550 | 3.529 | 3.600 | 0.080 | 0.017 | -0.023 |

Each line is a damped oscillator, which adds S/(ω₀² − ω² − iγω) to ε∞. A harmonic calculation gives no γ, so for drawing and tabulating the curves it is set to 3 cm⁻¹ plus 2% of ω₀, which is a setting and not a result. The peaks' heights rest on that, and their areas don't. With the complex index N = √ε, the reflectivity at normal incidence is |(N − 1)/(N + 1)|² and the absorption coefficient is 4πω Im N, with ω in cm⁻¹. Where a line is strong enough for its longitudinal frequency to lie well above it compared with the damping, the real part of the permittivity along its polarisation is negative over much of the range between the two, so light of that polarisation is strongly reflected there (a reststrahlen band), with a peak reflectivity that depends on the assumed damping. The permittivity has off-diagonal entries, which mix the polarisations, so these curves from its diagonal are approximate.

| cm⁻¹ | ε xx (real, imaginary) | ε yy (real, imaginary) | ε zz (real, imaginary) | Reflectivity along x, y, z (%) | Mean absorption (cm⁻¹) |
| --- | --- | --- | --- | --- | --- |
| 8 | 11.95, 0.13 | 11.73, 0.10 | 12.24, 0.08 | 30.4 30.0 30.8 | 1.52 |
| 16 | 13.19, 0.92 | 12.44, 0.28 | 12.78, 0.22 | 32.4 31.2 31.7 | 13.3 |
| 24 | 12.05, 1.36 | 14.22, 1.03 | 13.79, 1.04 | 30.7 33.8 33.2 | 47.5 |
| 32 | 14.12, 2.45 | 18.98, 7.28 | 14.95, 1.05 | 34.0 41.3 34.8 | 172 |
| 40 | 10.74, 4.54 | 7.99, 5.70 | 17.76, 4.18 | 30.8 28.9 38.8 | 356 |
| 48 | 13.03, 5.95 | 9.28, 4.64 | 12.43, 8.76 | 34.9 28.9 37.1 | 548 |
| 56 | 11.77, 6.20 | 11.18, 10.40 | 13.22, 14.81 | 33.8 38.2 43.9 | 968 |
| 64 | 11.16, 7.43 | 5.76, 7.02 | 11.39, 12.10 | 34.5 29.8 40.4 | 1063 |
| 72 | 9.99, 12.05 | 6.65, 6.21 | 0.35, 11.11 | 39.9 28.6 43.3 | 1541 |
| 80 | 2.85, 8.56 | 11.14, 7.02 | 7.02, 13.30 | 34.6 34.0 41.4 | 1597 |
| 88 | 3.65, 7.67 | -1.66, 15.02 | -2.75, 9.54 | 31.7 51.3 48.5 | 2569 |
| 96 | 5.22, 4.94 | 2.22, 4.49 | -0.06, 6.18 | 24.3 22.5 34.5 | 1584 |
| 104 | 5.36, 16.07 | 4.72, 6.65 | 1.05, 4.57 | 45.7 28.7 25.4 | 2207 |
| 112 | -3.28, 5.04 | 1.02, 6.48 | 1.83, 5.07 | 50.0 32.0 25.4 | 2419 |
| 120 | -0.04, 2.64 | 0.57, 4.85 | -0.93, 5.28 | 23.0 28.1 36.2 | 2212 |
| 128 | 2.40, 3.53 | 2.18, 6.09 | 0.14, 2.65 | 18.1 28.5 21.5 | 1904 |
| 136 | 2.53, 3.45 | -0.31, 3.89 | 2.51, 3.51 | 17.7 29.3 18.0 | 1901 |
| 144 | 3.14, 4.85 | -0.08, 2.68 | -0.43, 2.55 | 23.2 23.5 26.7 | 2142 |
| 152 | 1.21, 4.07 | 0.68, 1.41 | 0.79, 1.57 | 22.7 9.5 10.0 | 1651 |
| 160 | -1.60, 2.71 | 1.67, 1.57 | 0.69, 3.02 | 40.4 7.8 19.7 | 2141 |
| 168 | -0.09, 1.48 | 1.36, 1.92 | 0.28, 1.22 | 19.5 10.4 12.5 | 1611 |
| 176 | 0.82, 1.14 | 1.41, 0.62 | 1.17, 0.74 | 6.5 2.2 2.7 | 828 |
| 184 | 0.86, 0.54 | 2.42, 1.27 | 1.51, 0.58 | 2.0 7.5 2.3 | 700 |
| 192 | 1.29, 0.25 | 1.27, 0.58 | 1.54, 0.28 | 0.7 1.9 1.5 | 381 |
| 200 | 1.75, 0.14 | 1.91, 0.19 | 1.98, 0.13 | 2.0 2.7 2.9 | 143 |
| 208 | 2.08, 0.11 | 2.28, 0.12 | 2.28, 0.10 | 3.3 4.2 4.1 | 96.4 |
| 216 | 2.36, 0.10 | 2.54, 0.09 | 2.52, 0.09 | 4.5 5.3 5.2 | 81.6 |
| 224 | 2.62, 0.12 | 2.77, 0.09 | 2.74, 0.09 | 5.6 6.2 6.1 | 85.7 |
| 232 | 2.94, 0.20 | 2.98, 0.20 | 2.96, 0.12 | 7.0 7.1 7.0 | 145 |
| 240 | 3.39, 0.65 | 3.02, 0.24 | 3.20, 0.20 | 9.2 7.3 8.1 | 305 |
| 248 | 2.20, 0.95 | 2.84, 0.26 | 3.38, 0.37 | 5.7 6.6 8.9 | 510 |
| 256 | 2.62, 0.63 | 3.01, 0.09 | 3.72, 1.31 | 6.3 7.2 11.6 | 592 |
| 264 | 2.27, 0.41 | 3.14, 0.06 | 2.11, 0.97 | 4.4 7.8 5.5 | 527 |
| 272 | 2.53, 0.13 | 3.25, 0.05 | 2.48, 0.23 | 5.2 8.2 5.1 | 142 |
| 280 | 2.71, 0.07 | 3.35, 0.04 | 2.76, 0.11 | 6.0 8.6 6.2 | 76.0 |
| 288 | 2.84, 0.05 | 3.43, 0.04 | 2.93, 0.07 | 6.5 8.9 6.9 | 56.0 |
| 296 | 2.95, 0.04 | 3.52, 0.04 | 3.05, 0.05 | 7.0 9.3 7.4 | 48.2 |
| 304 | 3.03, 0.04 | 3.60, 0.05 | 3.15, 0.05 | 7.3 9.6 7.8 | 45.8 |
| 312 | 3.12, 0.04 | 3.69, 0.05 | 3.24, 0.04 | 7.7 9.9 8.2 | 47.3 |
| 320 | 3.20, 0.04 | 3.79, 0.06 | 3.33, 0.04 | 8.0 10.3 8.5 | 53.6 |
| 328 | 3.28, 0.05 | 3.91, 0.09 | 3.42, 0.05 | 8.3 10.8 8.9 | 70.5 |
| 336 | 3.40, 0.10 | 4.07, 0.17 | 3.52, 0.08 | 8.8 11.4 9.3 | 129 |
| 344 | 3.43, 0.33 | 4.13, 0.55 | 3.57, 0.23 | 9.0 11.8 9.5 | 410 |
| 352 | 3.19, 0.21 | 3.69, 0.40 | 3.46, 0.16 | 8.0 10.1 9.1 | 305 |
| 360 | 3.30, 0.08 | 3.87, 0.16 | 3.57, 0.08 | 8.4 10.7 9.5 | 127 |
| 368 | 3.41, 0.06 | 4.06, 0.12 | 3.68, 0.07 | 8.8 11.4 9.9 | 101 |
| 376 | 3.50, 0.06 | 4.24, 0.13 | 3.80, 0.08 | 9.2 12.0 10.4 | 106 |
| 384 | 3.60, 0.07 | 4.43, 0.15 | 3.93, 0.10 | 9.6 12.7 10.9 | 127 |
| 392 | 3.72, 0.09 | 4.67, 0.19 | 4.09, 0.13 | 10.1 13.5 11.5 | 166 |
| 400 | 3.87, 0.13 | 4.98, 0.27 | 4.31, 0.20 | 10.6 14.6 12.3 | 235 |
| 408 | 4.09, 0.21 | 5.41, 0.41 | 4.64, 0.33 | 11.5 16.0 13.5 | 368 |
| 416 | 4.43, 0.40 | 6.09, 0.73 | 5.19, 0.65 | 12.8 18.1 15.4 | 668 |
| 424 | 5.02, 1.05 | 7.23, 1.64 | 6.14, 1.78 | 15.3 21.7 19.3 | 1581 |
| 432 | 4.35, 3.48 | 7.79, 4.85 | 4.76, 6.02 | 19.2 27.2 27.0 | 5106 |
| 440 | 1.83, 2.06 | 5.73, 8.41 | 0.17, 2.80 | 10.7 32.9 21.9 | 6120 |
| 448 | 1.78, 0.91 | -2.21, 6.08 | 1.14, 0.88 | 4.3 43.8 3.6 | 5256 |
| 456 | 2.23, 0.35 | -0.93, 1.84 | 1.81, 0.40 | 4.2 34.1 2.6 | 2848 |
| 464 | 2.53, 0.19 | 0.35, 0.81 | 2.19, 0.23 | 5.3 9.1 3.9 | 1269 |
| 472 | 2.73, 0.12 | 1.08, 0.45 | 2.44, 0.15 | 6.1 1.1 4.8 | 586 |
| 480 | 2.87, 0.09 | 1.54, 0.29 | 2.61, 0.11 | 6.7 1.5 5.5 | 351 |
| 488 | 2.99, 0.08 | 1.85, 0.20 | 2.73, 0.08 | 7.1 2.5 6.1 | 248 |
| 496 | 3.10, 0.09 | 2.08, 0.15 | 2.83, 0.07 | 7.6 3.3 6.5 | 202 |
| 504 | 3.22, 0.14 | 2.26, 0.12 | 2.92, 0.07 | 8.1 4.1 6.9 | 207 |
| 512 | 3.34, 0.35 | 2.39, 0.10 | 3.00, 0.10 | 8.7 4.6 7.2 | 338 |
| 520 | 2.94, 0.62 | 2.48, 0.10 | 2.96, 0.15 | 7.5 5.0 7.1 | 556 |
| 528 | 2.79, 0.24 | 2.56, 0.07 | 2.97, 0.07 | 6.4 5.3 7.1 | 251 |
| 536 | 2.90, 0.10 | 2.64, 0.05 | 3.02, 0.04 | 6.8 5.7 7.3 | 128 |
| 544 | 2.99, 0.06 | 2.71, 0.04 | 3.07, 0.03 | 7.1 6.0 7.5 | 85.6 |
| 552 | 3.04, 0.04 | 2.77, 0.04 | 3.10, 0.02 | 7.4 6.2 7.6 | 65.4 |
| 560 | 3.08, 0.03 | 2.82, 0.03 | 3.13, 0.02 | 7.5 6.4 7.7 | 53.3 |
| 568 | 3.12, 0.02 | 2.86, 0.03 | 3.16, 0.02 | 7.7 6.6 7.8 | 45.2 |
| 576 | 3.14, 0.02 | 2.90, 0.03 | 3.18, 0.01 | 7.8 6.8 7.9 | 39.3 |
| 584 | 3.17, 0.01 | 2.93, 0.02 | 3.20, 0.01 | 7.9 6.9 8.0 | 34.7 |
| 592 | 3.19, 0.01 | 2.96, 0.02 | 3.22, 0.01 | 8.0 7.0 8.1 | 31.0 |
| 600 | 3.21, 0.01 | 2.99, 0.02 | 3.24, 0.01 | 8.0 7.1 8.1 | 28.1 |
| 608 | 3.22, 0.01 | 3.02, 0.02 | 3.25, 0.01 | 8.1 7.3 8.2 | 25.6 |
| 616 | 3.24, 0.01 | 3.04, 0.02 | 3.27, 0.01 | 8.1 7.3 8.3 | 23.4 |
| 624 | 3.25, 0.01 | 3.06, 0.01 | 3.28, 0.01 | 8.2 7.4 8.3 | 21.6 |
| 632 | 3.26, 0.01 | 3.08, 0.01 | 3.29, 0.01 | 8.3 7.5 8.4 | 20.0 |

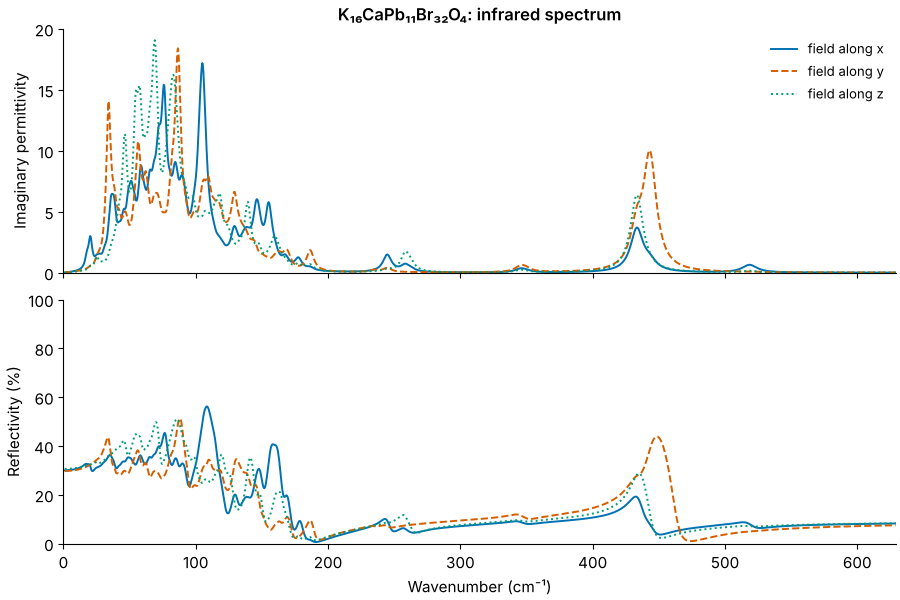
The imaginary permittivity (top) and the reflectivity at normal incidence (bottom) of ordering F1-40 (P1), for light polarised along each Cartesian axis. Each line has an assumed width of 3 cm⁻¹ plus 2% of its frequency.

Without damping, the widest bands of negative permittivity are 160–165 cm⁻¹ along x; 444–463 cm⁻¹ along y; 434–444 cm⁻¹ along z.

#### Error bars

The whole strength is 11598 ± 794 km/mol per formula unit. Worked out again, it changes by 793.3 with the Born charges raised by the program's estimate of their error. With the field's response in HSE06 instead it is 11838 km/mol per formula unit, which the error bar leaves out.

The error bars are numerical, and rounded up. They leave out the functional's own error, which is usually the larger, and all effects of temperature.

### The polymorph's average

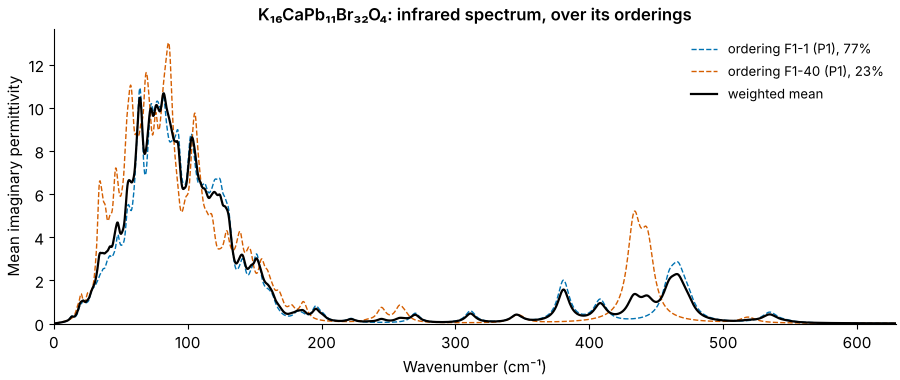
The infrared spectrum of each ordering that was calculated, with the share of the polymorph that it stands for at 300 K, and their mean, weighted by those shares alone. Real disorder would also widen the lines.

### Limits

Widths are assumed. Overtones, combinations, free carriers and the shifts that a powder's grains cause are left out.

## Raman spectrum: polymorph F1 of K16CaPb11Br32O4

Polymorph F1 of K16CaPb11Br32O4 has several orderings, and each that is calculated stands for those nearest to it. At 300 K, ordering F1-1 (P1) stands for 77% and ordering F1-40 (P1) stands for 23% of the polymorph.

### Ordering F1-1 (P1)

#### The Raman tensors

A vibration scatters light if it changes the polarisability. The modes are from r²SCAN+rVV10. Third-order perturbation theory in r²SCAN, in our DFT code, gives how a shift of each atom changes the cell's polarisability. It bounds its own error by the change between its k-meshes and by a sum rule.

It returned these slopes of the polarisability in Å², for a shift of each atom along each axis, and 2.15 Å² as the bound on any one's error. They were then made to sum to zero over the atoms, and averaged over the symmetry.

| Atom | Shift | xx | yy | zz | yz | xz | xy |
| --- | --- | --- | --- | --- | --- | --- | --- |
| O1 | x | 1.9402 | 4.5619 | 0.0723 | 0.5741 | -1.2018 | -0.1862 |
| O1 | y | 2.1478 | 2.2008 | 1.2599 | 0.1843 | 1.1372 | 1.1609 |
| O1 | z | 0.7441 | 0.8804 | 0.1356 | 0.2629 | -3.6374 | -0.5581 |
| O2 | x | -1.2026 | -2.1139 | -2.0531 | -1.7773 | -0.4505 | 1.9726 |
| O2 | y | 0.3696 | 0.0953 | -2.2306 | 1.0549 | -0.4971 | -2.3030 |
| O2 | z | -1.9900 | 0.9462 | -1.5824 | 0.3273 | 1.9363 | 0.4080 |
| O3 | x | -4.5656 | -0.3858 | -5.3146 | 0.4348 | 1.6907 | -0.2411 |
| O3 | y | -3.2084 | -2.8034 | -2.5296 | -0.0872 | 1.4321 | 1.2332 |
| O3 | z | -1.4477 | -5.7079 | -0.5303 | -0.5444 | -0.8597 | -0.5627 |
| O4 | x | -2.2207 | -1.9467 | 1.3189 | -1.0024 | -0.1320 | 1.6838 |
| O4 | y | 2.1570 | -0.0206 | -1.9837 | 1.5132 | 0.0755 | -2.3180 |
| O4 | z | -1.5960 | 0.0653 | -4.4841 | -0.9974 | 1.7219 | 0.6836 |
| K1 | x | -1.1236 | 0.4177 | 0.2668 | 0.4890 | -0.2214 | -0.1292 |
| K1 | y | -0.0157 | -0.0552 | -0.1028 | 0.0213 | 0.2053 | -0.7729 |
| K1 | z | 0.5599 | -0.6604 | -0.1688 | -0.5556 | 0.0410 | -0.8817 |
| K2 | x | -0.2854 | -0.4854 | 0.6690 | 0.6360 | -0.5380 | 0.2279 |
| K2 | y | 0.7315 | -0.1165 | 0.1214 | -0.6361 | -0.2783 | -0.0205 |
| K2 | z | 0.7652 | -0.3848 | -0.2151 | 0.2660 | -0.3191 | -0.1476 |
| K3 | x | 0.2077 | 0.9658 | 0.0930 | 0.0524 | 0.2724 | -0.0798 |
| K3 | y | -0.5228 | 0.3380 | 0.4653 | 0.1060 | 0.4637 | 0.5850 |
| K3 | z | -0.1335 | 0.2145 | -0.0839 | 0.2966 | -0.7530 | -0.0059 |
| K4 | x | -0.5860 | -0.1619 | -1.3455 | -0.5717 | 0.1432 | -0.2023 |
| K4 | y | -0.1524 | 0.2920 | 0.7280 | -0.4324 | -0.5105 | 0.3505 |
| K4 | z | 0.1314 | -0.1554 | 0.0567 | 0.0441 | -0.7524 | 0.0455 |
| K5 | x | 0.0465 | 0.1525 | 0.4145 | -0.0657 | -0.4298 | -0.4146 |
| K5 | y | -0.3501 | -0.8763 | -0.3196 | 1.0544 | -0.0899 | -0.3462 |
| K5 | z | -0.9358 | 0.4749 | 0.2443 | 0.0431 | 0.2741 | 0.3769 |
| K6 | x | 0.0331 | 0.4978 | 0.2052 | -0.1616 | 0.2108 | -0.2227 |
| K6 | y | 0.2710 | 0.0199 | -0.5265 | -0.6919 | 0.2275 | 0.7286 |
| K6 | z | -0.7822 | 0.0806 | -0.4804 | -0.4990 | 0.6668 | 0.5382 |
| K7 | x | 1.5813 | 0.5735 | 0.0706 | -0.1910 | 0.2301 | 0.3390 |
| K7 | y | -0.6681 | -0.2820 | 0.0008 | 0.3568 | 0.0651 | 0.2252 |
| K7 | z | -0.1563 | 0.3763 | 0.6873 | 0.4938 | 0.5898 | -0.0166 |
| K8 | x | 0.4598 | 0.5236 | -0.8853 | -0.3348 | 0.0790 | 0.0485 |
| K8 | y | -0.0596 | -0.3767 | 0.7684 | 0.1521 | 0.2840 | 0.6184 |
| K8 | z | 0.1921 | 0.3541 | 0.3880 | 0.2222 | 0.3810 | 0.1429 |
| K9 | x | -0.6940 | 0.2070 | 0.4614 | 0.5438 | -0.4499 | 0.1527 |
| K9 | y | -0.1790 | 0.0891 | -0.5071 | 0.1967 | 0.0227 | -0.5146 |
| K9 | z | 0.1839 | 0.4200 | 0.7140 | -0.0317 | 0.0212 | -0.4752 |
| K10 | x | 0.1419 | -0.0594 | -0.3918 | 0.1907 | 0.6938 | 0.2655 |
| K10 | y | 0.1350 | -0.5649 | -0.5666 | 0.1233 | 0.0130 | 0.2118 |
| K10 | z | 0.0343 | -0.7028 | -0.0994 | -0.1746 | 0.1831 | 0.7472 |
| K11 | x | -0.5247 | -0.3233 | 0.8897 | 0.7035 | -0.2684 | -0.3124 |
| K11 | y | 0.1830 | -0.8536 | 0.5244 | -0.1908 | -0.3215 | -0.2333 |
| K11 | z | 0.8468 | -1.0910 | -0.1984 | 0.2235 | -0.1239 | -0.1146 |
| K12 | x | 0.9866 | 0.8310 | 0.3029 | -0.1323 | 0.0346 | 0.0007 |
| K12 | y | -0.9468 | -0.0731 | -0.5855 | -0.2477 | -0.0708 | 0.2362 |
| K12 | z | -0.1541 | -0.8166 | -2.1096 | 0.4187 | -0.5418 | -0.2140 |
| K13 | x | -0.9177 | -0.0755 | -1.5276 | -0.1730 | 0.2241 | 0.1344 |
| K13 | y | 0.2382 | 1.2616 | 0.6550 | 0.0606 | -0.0393 | 0.2044 |
| K13 | z | 0.8377 | 0.6232 | 0.3438 | 0.0311 | -0.5560 | 0.1656 |
| K14 | x | -0.9604 | 0.4649 | 0.0513 | -0.1349 | -0.3310 | -0.5753 |
| K14 | y | -0.6154 | -1.1798 | -0.1835 | 0.3270 | -0.2830 | -0.5263 |
| K14 | z | -0.6690 | -0.2439 | 0.5679 | 0.3418 | 0.0477 | 0.1416 |
| K15 | x | 0.1206 | 0.7267 | -0.1514 | -0.1711 | 0.0544 | 0.2023 |
| K15 | y | 0.1411 | 0.4971 | -0.5058 | -0.5807 | 0.3900 | 0.4578 |
| K15 | z | -0.9188 | 0.3037 | -0.8689 | -0.3797 | 0.6497 | 0.9328 |
| K16 | x | -0.2689 | 0.3890 | -0.3991 | 0.0867 | 0.3178 | 0.3333 |
| K16 | y | 0.0424 | 0.1566 | 0.2541 | 0.0312 | 0.3736 | 0.1900 |
| K16 | z | -0.2290 | -0.3584 | 0.9769 | 0.2661 | 0.0763 | -0.0551 |
| Ca1 | x | -0.0108 | 0.5899 | 1.4389 | -1.4146 | 0.7986 | -2.3314 |
| Ca1 | y | -0.1995 | -1.5925 | 2.0387 | -0.8879 | -1.2037 | -0.3926 |
| Ca1 | z | -0.1745 | -0.6318 | 1.9433 | 0.2326 | -0.9180 | -1.1599 |
| Br1 | x | -0.1253 | -2.9709 | 0.4503 | -0.4416 | 2.2026 | 0.0927 |
| Br1 | y | 0.1636 | 2.0397 | 1.9587 | 3.0553 | 0.5587 | -1.2663 |
| Br1 | z | 2.6398 | 3.4283 | 2.9036 | 0.6937 | 0.9295 | 0.6635 |
| Br2 | x | -2.7204 | 0.9214 | -0.6154 | -1.2296 | -0.5439 | -1.5821 |
| Br2 | y | -2.3819 | -2.7149 | -3.0194 | 0.5336 | -1.0914 | 1.4307 |
| Br2 | z | -0.9093 | 2.0256 | 0.5921 | -3.0650 | -0.9755 | -1.3076 |
| Br3 | x | -4.0619 | -2.0709 | -0.6537 | -0.2190 | -2.3142 | 0.3322 |
| Br3 | y | 1.6642 | 0.8629 | 0.1998 | -3.4739 | 0.2236 | -1.6142 |
| Br3 | z | -3.0975 | -4.1649 | -7.8918 | -1.1577 | -0.2909 | -1.0872 |
| Br4 | x | -0.1866 | 1.0390 | 1.9754 | 0.9145 | -1.3440 | -2.4404 |
| Br4 | y | -1.7616 | 0.1795 | -1.7559 | -0.5789 | -0.2939 | -0.5410 |
| Br4 | z | -1.2748 | -2.6978 | -9.6399 | -3.0926 | 2.8274 | 1.0089 |
| Br5 | x | 7.9847 | 5.0956 | 6.6609 | 4.3647 | -6.2736 | -5.2789 |
| Br5 | y | -4.5515 | -3.3537 | -4.9681 | -3.2634 | 3.5107 | 3.1697 |
| Br5 | z | -5.3347 | -4.0839 | -8.7387 | -3.3964 | 3.9668 | 3.1506 |
| Br6 | x | -6.3328 | -4.0923 | 0.2352 | -0.0726 | -0.0281 | -0.6436 |
| Br6 | y | 0.3164 | -1.3372 | 0.6504 | -0.8225 | -0.5148 | -3.5783 |
| Br6 | z | -0.0059 | -1.1215 | 0.1462 | 0.8519 | 0.8786 | -1.0192 |
| Br7 | x | -4.7461 | -2.9893 | -2.2190 | -0.0975 | -0.1250 | 0.7064 |
| Br7 | y | 1.9548 | -2.2520 | -0.1502 | 0.5448 | -0.4141 | -2.4597 |
| Br7 | z | 0.0838 | 0.3416 | 1.7867 | -0.1733 | -1.9027 | -0.3142 |
| Br8 | x | -5.9892 | -3.1647 | -1.8790 | -0.9885 | -1.5742 | -0.0720 |
| Br8 | y | -1.5297 | 4.0341 | 0.2642 | -1.6428 | -1.4766 | -2.4135 |
| Br8 | z | -2.1959 | -4.0348 | -5.3781 | 0.5884 | -1.5032 | -0.3636 |
| Br9 | x | -1.9437 | -2.3031 | -1.4858 | 2.0500 | -1.2173 | 3.9149 |
| Br9 | y | 2.9140 | -0.3379 | 2.6853 | -1.5955 | 1.6033 | -0.7754 |
| Br9 | z | -0.0234 | -1.2180 | 2.6437 | 1.2648 | -0.8069 | 1.1996 |
| Br10 | x | 0.9566 | 1.1083 | -3.4419 | 1.2775 | -0.7230 | 0.8676 |
| Br10 | y | 0.7022 | -1.1256 | 0.9107 | -4.2258 | 1.7661 | 0.8387 |
| Br10 | z | -0.0773 | -1.7217 | 2.4496 | 1.7496 | -1.6542 | 0.5627 |
| Br11 | x | 3.9375 | 3.5626 | 2.9162 | 0.0014 | 0.5575 | -0.1579 |
| Br11 | y | -0.1898 | 0.9447 | 1.2163 | 0.7405 | 0.3445 | 2.1211 |
| Br11 | z | 0.3484 | 0.9054 | -1.1144 | 1.1343 | 1.9492 | 1.8080 |
| Br12 | x | -2.0719 | -0.8113 | 3.0843 | 0.4425 | -2.2740 | -2.5387 |
| Br12 | y | -2.2906 | -7.8519 | -1.4894 | -3.4960 | -0.0279 | 0.0009 |
| Br12 | z | -1.5749 | -4.1539 | -6.5107 | -1.2029 | 1.6440 | 0.3420 |
| Br13 | x | 4.9805 | -2.9423 | 0.4699 | 1.4555 | 1.2549 | 1.2669 |
| Br13 | y | 1.3041 | 4.8358 | 4.1462 | -2.5041 | 0.3436 | -2.1490 |
| Br13 | z | 1.4867 | -3.0360 | -0.5354 | 4.6885 | 0.2575 | 0.8177 |
| Br14 | x | 4.7935 | -3.0995 | -0.1150 | 1.1700 | 0.6096 | 1.9975 |
| Br14 | y | 1.3321 | 4.2409 | 4.9489 | -2.3539 | 0.1308 | -2.2581 |
| Br14 | z | 0.5833 | -3.1086 | -0.3189 | 5.2926 | -0.0862 | 0.6017 |
| Br15 | x | -1.6555 | -2.1414 | -2.8501 | -0.4624 | -0.4827 | -0.8777 |
| Br15 | y | -1.2892 | 1.3054 | 0.1138 | -1.4095 | -1.7020 | -0.7067 |
| Br15 | z | -0.1162 | -0.7367 | 0.5737 | 0.0159 | -1.5669 | -1.1250 |
| Br16 | x | 4.2668 | -0.1583 | 1.9058 | 0.5633 | -0.0855 | -0.5803 |
| Br16 | y | 0.0279 | -1.5984 | 0.7383 | 0.3988 | 1.9872 | -0.9166 |
| Br16 | z | -0.5143 | 0.2974 | 3.0745 | 0.0022 | 3.0049 | 1.0344 |
| Br17 | x | 1.2904 | -2.2406 | 0.1420 | -0.8089 | 0.9308 | 0.0294 |
| Br17 | y | -0.2935 | 1.1951 | 2.5658 | 0.5292 | 0.6479 | -1.4830 |
| Br17 | z | 0.7296 | 1.5468 | 1.6884 | 1.7453 | 0.3993 | 0.6459 |
| Br18 | x | -2.0867 | 1.8845 | -0.7909 | -1.5407 | 0.2462 | -3.5292 |
| Br18 | y | -3.8291 | -1.8953 | -2.7634 | 0.3028 | -1.8064 | 2.0361 |
| Br18 | z | -0.8079 | 0.5279 | 1.0105 | -2.9604 | -1.2655 | -1.4295 |
| Br19 | x | 1.0308 | 0.0840 | 1.1033 | 0.6969 | 0.8290 | 1.2667 |
| Br19 | y | 2.0740 | -0.7932 | -0.1330 | -1.0632 | 0.6107 | 0.1496 |
| Br19 | z | 0.0207 | -0.8198 | 0.1445 | -0.1630 | 0.8975 | 0.2582 |
| Br20 | x | 2.4156 | 0.1926 | 0.7344 | 0.0599 | 0.0254 | 0.3988 |
| Br20 | y | 0.0353 | 1.3708 | 0.1593 | 0.2851 | 0.0940 | -0.3069 |
| Br20 | z | -0.2452 | 0.0603 | -0.6985 | -0.1165 | 0.8542 | -0.0397 |
| Br21 | x | 1.1143 | -4.0861 | 0.7668 | 0.7432 | -0.5672 | -5.1541 |
| Br21 | y | -5.5051 | -4.8961 | -2.0628 | 0.9042 | 0.8710 | -3.6204 |
| Br21 | z | -0.5219 | 2.1998 | -1.6217 | -3.0895 | 0.7362 | 1.1606 |
| Br22 | x | -3.6992 | -3.0664 | 0.0075 | 1.1848 | 0.8964 | 2.3506 |
| Br22 | y | 3.1960 | 0.3499 | 2.3962 | -2.5501 | 1.2806 | -1.5351 |
| Br22 | z | 2.1893 | -4.3352 | 0.3111 | 3.1079 | -0.1215 | 0.2342 |
| Br23 | x | -0.7741 | -0.7435 | -0.4204 | -0.1786 | 0.4294 | 0.9438 |
| Br23 | y | 1.6527 | -1.0756 | -0.2428 | -0.4743 | -0.2615 | 0.0739 |
| Br23 | z | 0.7200 | -0.8289 | -0.7354 | -0.1871 | -0.4291 | 0.0279 |
| Br24 | x | -6.0483 | -2.8492 | -1.9452 | -1.3222 | -1.5664 | 0.0403 |
| Br24 | y | -0.9816 | 2.9367 | 0.5251 | -2.0129 | -1.4476 | -2.1898 |
| Br24 | z | -2.4209 | -4.0348 | -6.4416 | 0.1705 | -1.3986 | -0.2152 |
| Br25 | x | -1.7015 | -1.2903 | -3.3315 | 1.5918 | -1.0564 | 1.0555 |
| Br25 | y | 1.8013 | 0.7753 | 1.5819 | -0.2715 | 1.3766 | -1.4701 |
| Br25 | z | -1.3742 | 0.8794 | -0.4334 | 2.6818 | -3.8041 | 0.9828 |
| Br26 | x | 0.8671 | 1.9483 | 0.5948 | 2.0068 | 1.4591 | -0.0020 |
| Br26 | y | -0.1133 | 1.6945 | -0.6302 | -2.4375 | 2.1672 | 1.2633 |
| Br26 | z | 1.2635 | -1.6898 | -4.6821 | -0.0452 | 1.0267 | 1.6553 |
| Br27 | x | 4.2556 | 3.0550 | 1.4663 | -0.1805 | 0.3086 | -0.4476 |
| Br27 | y | -0.3444 | 0.9407 | 1.0730 | 0.2530 | 0.3802 | 1.7129 |
| Br27 | z | 0.1978 | 0.8533 | -0.5621 | 1.6503 | 1.4444 | 1.7442 |
| Br28 | x | -2.0608 | 1.5882 | 2.9667 | 2.0479 | 0.2190 | -2.2395 |
| Br28 | y | -2.1344 | -2.0677 | 2.3944 | -4.2296 | 1.1576 | 3.0053 |
| Br28 | z | -1.1026 | -3.9888 | -8.9100 | 2.3400 | 3.7595 | -0.1749 |
| Br29 | x | 9.0539 | 5.8850 | 7.6678 | 4.3624 | -7.4226 | -5.5151 |
| Br29 | y | -4.8317 | -4.8701 | -5.6463 | -3.5684 | 3.5682 | 4.0108 |
| Br29 | z | -6.2026 | -5.5094 | -9.1976 | -4.4767 | 4.4280 | 3.4075 |
| Br30 | x | 0.7190 | 1.5815 | 1.2998 | 0.6230 | -2.1873 | -2.5455 |
| Br30 | y | -1.5135 | -0.7757 | -1.0432 | -0.4455 | 0.1787 | -0.0129 |
| Br30 | z | -2.1091 | -2.6138 | -10.2468 | -3.8874 | 3.3702 | 1.2038 |
| Br31 | x | 0.1086 | -1.3977 | -3.4650 | -0.7389 | -1.1146 | -0.7387 |
| Br31 | y | -0.9349 | 1.6106 | 1.3082 | -0.4825 | -2.0039 | -0.5837 |
| Br31 | z | 0.3392 | -0.7508 | 4.0554 | 0.0021 | -2.5946 | -1.2084 |
| Br32 | x | 3.1344 | -0.2660 | 1.8434 | -0.5152 | -0.1942 | -0.4599 |
| Br32 | y | -1.4477 | 0.3697 | 1.7958 | -0.0367 | 0.6910 | -0.7385 |
| Br32 | z | 0.1766 | 0.3844 | 2.2357 | 0.9076 | 2.1450 | 0.3474 |
| Pb1 | x | -2.4971 | 0.2158 | -2.5481 | -0.0447 | 2.7130 | -0.0521 |
| Pb1 | y | -3.9216 | -8.5168 | -10.0921 | 6.9502 | 3.2855 | 2.7033 |
| Pb1 | z | 5.9844 | 10.3747 | 11.7966 | -4.6028 | -5.3659 | -2.3859 |
| Pb2 | x | 10.5178 | 7.7873 | 7.1013 | 0.6245 | -1.0826 | -1.1329 |
| Pb2 | y | 0.8295 | -3.6422 | -6.1019 | 2.2481 | -0.2629 | 2.8621 |
| Pb2 | z | -2.3647 | -1.9660 | -4.4488 | -2.7986 | 2.4672 | 2.3438 |
| Pb3 | x | 5.4051 | 6.0037 | 4.7376 | -2.1808 | -1.1854 | 4.3973 |
| Pb3 | y | 8.6775 | 13.2285 | 4.8816 | -1.1107 | -3.8771 | 4.0053 |
| Pb3 | z | -1.5626 | -2.1870 | -6.4665 | 1.1047 | 1.4433 | -2.1157 |
| Pb4 | x | -5.8781 | -3.6497 | -6.7406 | -0.1782 | 3.2148 | 4.8874 |
| Pb4 | y | 5.5141 | 5.2721 | 6.7066 | 3.6384 | -4.5856 | 0.1759 |
| Pb4 | z | 4.1656 | 6.6520 | 11.1687 | -0.4509 | -2.0420 | -2.1543 |
| Pb5 | x | -2.1279 | -1.1480 | -2.8450 | -4.4007 | 5.4912 | 1.4464 |
| Pb5 | y | 0.4925 | 2.1964 | 1.4785 | 5.6105 | -2.9237 | -1.7555 |
| Pb5 | z | 7.7635 | 9.0636 | 20.4328 | 3.6362 | -2.5906 | -4.5407 |
| Pb6 | x | -4.8316 | -4.6088 | -7.0065 | -0.4846 | 0.8630 | 3.6534 |
| Pb6 | y | 1.4259 | 4.7350 | -0.5064 | -0.6680 | 0.1765 | -0.7122 |
| Pb6 | z | -3.7944 | -3.4216 | -15.0545 | 0.6581 | 0.1340 | 2.1241 |
| Pb7 | x | -4.2539 | 0.5449 | 1.7467 | -0.2194 | 3.1744 | 0.9389 |
| Pb7 | y | -2.7893 | -7.2698 | -7.2495 | 6.2497 | 2.0762 | 2.1324 |
| Pb7 | z | 5.2796 | 8.2986 | 12.0990 | -2.9775 | -4.4913 | -3.4667 |
| Pb8 | x | 10.6582 | 9.1956 | 6.3582 | -0.7614 | -3.6356 | 0.5111 |
| Pb8 | y | 0.0287 | -4.4551 | -2.5994 | 0.8432 | 0.0028 | 2.0265 |
| Pb8 | z | -1.7172 | -4.5342 | -4.5863 | -4.4833 | 0.9172 | 1.3469 |
| Pb9 | x | -9.5037 | -5.1003 | -4.6702 | -0.8581 | 4.3178 | 2.2391 |
| Pb9 | y | 5.7772 | 5.3281 | 5.7674 | 2.4387 | -4.1639 | 0.3008 |
| Pb9 | z | 1.5936 | 10.5717 | 6.2727 | -0.0263 | -4.1960 | -2.0335 |
| Pb10 | x | -0.6186 | -2.3398 | -5.0668 | -5.1354 | 5.5035 | 0.5361 |
| Pb10 | y | 1.7706 | 3.1515 | 2.6226 | 6.0323 | -2.1207 | -1.0633 |
| Pb10 | z | 7.2261 | 10.8929 | 21.4144 | 4.2179 | -3.7233 | -4.5705 |
| Pb11 | x | 6.2670 | 2.4879 | 1.6691 | -0.7017 | 1.0249 | 1.4497 |
| Pb11 | y | -0.5189 | 1.0751 | 0.5906 | 1.7322 | -1.4547 | 1.3561 |
| Pb11 | z | 1.4476 | 3.4679 | 12.1768 | 3.5613 | 3.2012 | 0.8889 |

Summing over the atoms with a mode's eigenvector, over the roots of the masses, gives its Raman tensor, in Å²/√amu. A degenerate mode has one for each partner.

| cm⁻¹ | Symmetry | xx | yy | zz | yz | xz | xy |
| --- | --- | --- | --- | --- | --- | --- | --- |
| 13.5 | A | -0.047 | -0.098 | 0.125 | 0.026 | -0.050 | -0.081 |
| 19.2 | A | -0.044 | -0.037 | -0.122 | -0.023 | 0.051 | -0.023 |
| 19.7 | A | 0.001 | 0.031 | -0.104 | -0.117 | 0.176 | 0.195 |
| 21.9 | A | -0.124 | -0.037 | 0.231 | -0.104 | -0.080 | -0.227 |
| 23.0 | A | -0.091 | -0.007 | 0.441 | -0.032 | -0.147 | -0.144 |
| 25.1 | A | -0.010 | 0.112 | -0.082 | -0.050 | -0.030 | 0.112 |
| 25.5 | A | -0.043 | 0.070 | -0.130 | 0.106 | 0.034 | -0.047 |
| 27.7 | A | -0.046 | -0.068 | 0.288 | 0.271 | -0.102 | -0.072 |
| 29.0 | A | -0.028 | 0.150 | -0.173 | 0.014 | 0.036 | -0.023 |
| 30.1 | A | 0.061 | -0.069 | 0.153 | 0.176 | 0.055 | -0.033 |
| 31.5 | A | 0.042 | -0.063 | -0.008 | 0.065 | 0.013 | -0.003 |
| 32.1 | A | 0.103 | 0.071 | 0.219 | -0.016 | -0.327 | -0.200 |
| 32.3 | A | 0.008 | 0.009 | -0.063 | 0.180 | -0.134 | 0.130 |
| 33.9 | A | 0.102 | -0.084 | 0.073 | 0.151 | -0.119 | -0.011 |
| 34.9 | A | 0.075 | -0.271 | -0.104 | -0.272 | 0.173 | 0.189 |
| 36.5 | A | -0.158 | 0.039 | 0.219 | -0.040 | 0.034 | -0.016 |
| 37.0 | A | -0.219 | -0.051 | -0.103 | 0.189 | -0.120 | 0.098 |
| 37.5 | A | 0.012 | -0.014 | -0.084 | -0.138 | 0.011 | -0.022 |
| 39.1 | A | 0.023 | -0.006 | 0.331 | 0.107 | 0.059 | -0.208 |
| 39.6 | A | -0.114 | 0.109 | -0.344 | -0.098 | 0.049 | 0.024 |
| 39.9 | A | 0.102 | -0.045 | 0.190 | 0.171 | 0.053 | 0.094 |
| 40.4 | A | 0.244 | -0.128 | 0.052 | -0.015 | -0.088 | -0.047 |
| 41.0 | A | -0.020 | -0.058 | 0.073 | 0.032 | -0.009 | 0.011 |
| 41.5 | A | 0.158 | 0.021 | -0.266 | -0.035 | -0.005 | -0.162 |
| 42.0 | A | -0.029 | 0.079 | 0.082 | 0.450 | -0.044 | 0.159 |
| 42.8 | A | -0.063 | 0.094 | -0.031 | 0.085 | -0.002 | 0.061 |
| 43.7 | A | 0.242 | -0.117 | 0.043 | 0.168 | 0.063 | 0.098 |
| 44.2 | A | -0.092 | -0.115 | 0.039 | -0.065 | -0.038 | -0.056 |
| 44.4 | A | 0.027 | 0.006 | 0.165 | 0.143 | -0.036 | 0.087 |
| 45.1 | A | -0.112 | -0.065 | 0.216 | -0.007 | 0.053 | -0.069 |
| 45.7 | A | -0.037 | -0.056 | 0.081 | 0.117 | -0.074 | -0.323 |
| 45.9 | A | 0.029 | 0.024 | -0.127 | 0.045 | 0.014 | 0.012 |
| 46.6 | A | 0.085 | 0.147 | -0.020 | 0.153 | 0.007 | 0.106 |
| 47.8 | A | -0.137 | 0.075 | 0.050 | -0.214 | 0.198 | 0.234 |
| 47.8 | A | -0.185 | -0.002 | 0.019 | -0.038 | 0.010 | 0.004 |
| 49.1 | A | 0.085 | 0.236 | 0.165 | 0.042 | -0.135 | 0.160 |
| 49.5 | A | 0.105 | 0.086 | 0.624 | 0.550 | -0.375 | -0.197 |
| 49.9 | A | 0.008 | 0.063 | 0.270 | -0.052 | -0.104 | -0.196 |
| 50.9 | A | 0.109 | 0.123 | 0.120 | 0.025 | -0.005 | -0.028 |
| 51.5 | A | 0.118 | 0.196 | 0.182 | 0.044 | -0.072 | 0.123 |
| 52.3 | A | 0.075 | 0.044 | 0.209 | 0.207 | 0.089 | -0.146 |
| 53.7 | A | 0.240 | -0.219 | -0.354 | 0.003 | 0.015 | 0.049 |
| 54.1 | A | 0.073 | 0.179 | -0.235 | -0.107 | -0.003 | -0.117 |
| 54.8 | A | -0.029 | 0.213 | -0.289 | 0.005 | 0.033 | -0.114 |
| 55.3 | A | 0.001 | 0.335 | 0.155 | -0.520 | -0.127 | 0.013 |
| 55.8 | A | 0.002 | 0.009 | -0.165 | -0.176 | -0.044 | -0.006 |
| 56.7 | A | -0.235 | 0.119 | 0.064 | -0.103 | -0.233 | -0.115 |
| 57.1 | A | 0.047 | 0.132 | -0.191 | 0.010 | 0.039 | 0.053 |
| 57.7 | A | -0.129 | 0.027 | 0.157 | 0.226 | -0.169 | 0.056 |
| 58.7 | A | -0.383 | 0.207 | 0.022 | -0.230 | 0.011 | -0.027 |
| 59.4 | A | 0.078 | -0.056 | -0.355 | -0.278 | 0.233 | 0.169 |
| 59.8 | A | 0.040 | -0.198 | 0.024 | 0.017 | 0.083 | 0.127 |
| 61.4 | A | -0.231 | -0.153 | -0.017 | 0.455 | 0.013 | 0.215 |
| 61.6 | A | -0.152 | 0.011 | 0.220 | -0.087 | 0.010 | -0.039 |
| 62.2 | A | -0.110 | 0.276 | -0.083 | -0.008 | 0.021 | 0.035 |
| 62.4 | A | -0.199 | -0.106 | 0.105 | -0.303 | -0.069 | -0.057 |
| 63.2 | A | 0.223 | -0.172 | -0.242 | 0.063 | 0.000 | -0.145 |
| 63.6 | A | 0.064 | -0.273 | -0.366 | 0.178 | 0.126 | 0.023 |
| 64.0 | A | 0.141 | -0.244 | -0.662 | 0.234 | -0.147 | 0.296 |
| 64.8 | A | -0.273 | 0.280 | 0.103 | -0.174 | 0.099 | 0.175 |
| 65.5 | A | -0.050 | 0.101 | 0.182 | -0.463 | 0.204 | -0.061 |
| 66.1 | A | -0.109 | -0.290 | 0.016 | -0.162 | -0.003 | -0.085 |
| 66.3 | A | -0.040 | 0.410 | 0.526 | 0.103 | -0.072 | -0.416 |
| 68.2 | A | 0.049 | -0.022 | -0.115 | -0.160 | -0.121 | -0.064 |
| 68.7 | A | 0.295 | -0.317 | -0.221 | 0.179 | -0.035 | -0.210 |
| 69.1 | A | -0.053 | -0.228 | 0.060 | 0.012 | 0.001 | -0.106 |
| 69.9 | A | 0.066 | -0.017 | 0.068 | 0.238 | -0.105 | -0.146 |
| 70.1 | A | 0.054 | -0.078 | 0.247 | 0.243 | 0.348 | -0.026 |
| 70.6 | A | -0.095 | -0.122 | -0.160 | 0.250 | 0.115 | 0.107 |
| 71.5 | A | -0.032 | 0.259 | 0.085 | -0.415 | -0.156 | 0.024 |
| 71.9 | A | 0.216 | -0.031 | 0.359 | -0.032 | 0.006 | -0.282 |
| 72.3 | A | -0.096 | -0.035 | -0.313 | -0.237 | 0.059 | 0.187 |
| 72.5 | A | 0.194 | 0.105 | 0.220 | 0.028 | 0.051 | -0.121 |
| 72.9 | A | -0.086 | 0.136 | 0.422 | -0.143 | -0.142 | -0.184 |
| 73.2 | A | 0.063 | -0.127 | 0.005 | -0.034 | 0.312 | 0.062 |
| 74.7 | A | 0.390 | -0.364 | -0.254 | 0.244 | -0.006 | 0.196 |
| 75.5 | A | 0.188 | -0.019 | -0.283 | 0.390 | -0.153 | -0.245 |
| 75.6 | A | 0.180 | 0.204 | -0.174 | -0.320 | -0.227 | -0.330 |
| 76.7 | A | 0.027 | -0.064 | -0.229 | 0.261 | -0.003 | -0.248 |
| 77.1 | A | 0.230 | 0.225 | -0.192 | 0.213 | -0.143 | 0.169 |
| 77.5 | A | -0.026 | 0.024 | 0.419 | 0.032 | -0.202 | 0.085 |
| 78.4 | A | 0.357 | -0.016 | 0.119 | -0.157 | 0.105 | 0.043 |
| 78.6 | A | 0.007 | -0.284 | 0.056 | -0.054 | 0.031 | 0.231 |
| 79.6 | A | -0.139 | 0.165 | 0.271 | -0.074 | -0.097 | 0.041 |
| 79.9 | A | -0.032 | -0.214 | -0.370 | 0.107 | -0.106 | 0.134 |
| 80.9 | A | -0.053 | -0.430 | -0.140 | -0.148 | 0.129 | 0.140 |
| 81.1 | A | -0.068 | -0.603 | -0.804 | 0.166 | 0.169 | -0.202 |
| 81.6 | A | -0.093 | -0.320 | -0.062 | 0.005 | 0.036 | 0.066 |
| 82.3 | A | 0.129 | -0.019 | -0.243 | 0.037 | 0.069 | -0.065 |
| 83.1 | A | -0.039 | -0.241 | 0.552 | 0.086 | 0.072 | -0.247 |
| 83.7 | A | 0.056 | -0.086 | -0.265 | 0.043 | 0.056 | -0.031 |
| 84.1 | A | 0.209 | -0.161 | 0.120 | 0.046 | -0.189 | 0.329 |
| 84.7 | A | 0.077 | -0.181 | -0.218 | 0.266 | 0.324 | 0.112 |
| 84.8 | A | 0.032 | -0.114 | -0.141 | 0.007 | 0.081 | -0.063 |
| 85.7 | A | 0.141 | -0.081 | -0.291 | -0.233 | 0.156 | -0.106 |
| 87.1 | A | -0.120 | -0.375 | 0.028 | 0.020 | 0.036 | 0.114 |
| 88.1 | A | -0.209 | 0.162 | -0.266 | -0.220 | 0.125 | 0.181 |
| 88.4 | A | -0.285 | 0.187 | 0.239 | 0.175 | -0.422 | 0.016 |
| 89.6 | A | -0.020 | 0.111 | 0.257 | 0.112 | -0.059 | -0.210 |
| 90.3 | A | 0.217 | -0.678 | -0.628 | 0.137 | 0.027 | 0.043 |
| 90.6 | A | 0.056 | -0.029 | -0.157 | -0.297 | 0.055 | -0.230 |
| 91.6 | A | -0.229 | 0.052 | -0.169 | 0.152 | -0.049 | -0.284 |
| 92.4 | A | -0.105 | -0.140 | 0.286 | 0.284 | -0.048 | -0.047 |
| 93.2 | A | 0.047 | 0.384 | -0.229 | 0.113 | 0.038 | 0.140 |
| 93.5 | A | -0.008 | 0.471 | 0.152 | -0.233 | 0.026 | 0.046 |
| 93.9 | A | 0.046 | 0.050 | -0.021 | -0.414 | 0.044 | -0.113 |
| 95.0 | A | 0.054 | -0.013 | -0.113 | 0.024 | 0.308 | -0.119 |
| 95.9 | A | 0.362 | -0.094 | 0.562 | -0.106 | 0.138 | -0.113 |
| 97.4 | A | -0.154 | -0.160 | -0.111 | -0.097 | 0.240 | 0.133 |
| 97.7 | A | 0.163 | -0.001 | 0.236 | -0.080 | -0.067 | 0.084 |
| 99.6 | A | -0.069 | -0.208 | -0.262 | -0.173 | 0.005 | -0.019 |
| 100.8 | A | -0.069 | -0.106 | 0.028 | 0.026 | 0.100 | 0.252 |
| 101.0 | A | 0.072 | 0.108 | 0.679 | 0.269 | -0.233 | -0.313 |
| 101.4 | A | 0.357 | -0.277 | -0.098 | 0.034 | 0.298 | 0.294 |
| 102.1 | A | 0.265 | 0.304 | 0.408 | -0.170 | -0.089 | -0.375 |
| 102.8 | A | 0.382 | 0.135 | -0.072 | 0.168 | -0.137 | -0.003 |
| 103.6 | A | -0.415 | -0.164 | 0.182 | -0.141 | -0.061 | -0.153 |
| 104.3 | A | 0.278 | 0.108 | -0.168 | 0.132 | -0.307 | -0.076 |
| 104.9 | A | -0.234 | 0.118 | 0.107 | -0.070 | 0.059 | 0.156 |
| 106.0 | A | -0.044 | -0.032 | 0.149 | 0.223 | 0.063 | -0.153 |
| 106.7 | A | -0.275 | -0.290 | 0.074 | 0.128 | 0.077 | -0.006 |
| 107.9 | A | -0.347 | -0.141 | -0.636 | -0.137 | 0.218 | 0.157 |
| 108.5 | A | -0.134 | 0.200 | 0.057 | -0.093 | 0.004 | -0.009 |
| 109.1 | A | -0.071 | -0.166 | 0.301 | -0.048 | 0.147 | -0.152 |
| 109.6 | A | 0.150 | -0.082 | -0.184 | -0.148 | -0.167 | -0.085 |
| 109.8 | A | 0.743 | 0.326 | 1.016 | 0.053 | 0.188 | -0.073 |
| 110.9 | A | -0.249 | -0.029 | 0.481 | 0.013 | -0.256 | -0.045 |
| 111.9 | A | -0.123 | 0.065 | 0.332 | 0.253 | -0.162 | -0.208 |
| 112.8 | A | 0.410 | 0.224 | 0.183 | 0.235 | -0.195 | 0.050 |
| 113.2 | A | 0.191 | 0.195 | 0.092 | -0.132 | -0.183 | -0.044 |
| 113.4 | A | 0.285 | 0.535 | 0.475 | -0.317 | 0.074 | -0.236 |
| 115.0 | A | -0.300 | -0.029 | -0.041 | 0.243 | 0.094 | 0.197 |
| 115.5 | A | -0.214 | -0.176 | -0.078 | 0.030 | -0.153 | 0.102 |
| 115.8 | A | 0.237 | -0.207 | -0.040 | 0.330 | -0.128 | -0.079 |
| 116.7 | A | -0.381 | -0.237 | -0.568 | -0.445 | 0.188 | 0.014 |
| 117.4 | A | 0.397 | 0.399 | 0.847 | 0.226 | -0.165 | -0.202 |
| 117.9 | A | 0.339 | -0.065 | 0.294 | 0.065 | 0.122 | 0.243 |
| 119.6 | A | 0.321 | -0.006 | 0.170 | -0.144 | -0.176 | 0.067 |
| 120.2 | A | -0.559 | -0.613 | -1.027 | -0.078 | 0.126 | 0.077 |
| 120.5 | A | 0.517 | 0.417 | 0.420 | 0.082 | -0.137 | 0.044 |
| 121.8 | A | -0.172 | -0.204 | -0.599 | 0.043 | 0.482 | 0.230 |
| 122.2 | A | -0.413 | -0.028 | 0.069 | 0.032 | -0.091 | 0.015 |
| 123.7 | A | -0.158 | -0.280 | -0.214 | -0.024 | -0.001 | 0.108 |
| 124.1 | A | 0.196 | -0.077 | -0.002 | 0.038 | -0.301 | -0.125 |
| 124.4 | A | 0.490 | 0.645 | 0.763 | 0.208 | 0.013 | -0.046 |
| 125.0 | A | -0.031 | -0.064 | -0.079 | -0.001 | 0.080 | 0.216 |
| 125.8 | A | 0.246 | 0.191 | 0.440 | 0.200 | -0.163 | -0.203 |
| 126.2 | A | 0.429 | 0.308 | 0.152 | -0.191 | -0.144 | -0.146 |
| 127.6 | A | -0.427 | 0.101 | -0.106 | -0.205 | -0.028 | -0.068 |
| 127.9 | A | 0.316 | -0.061 | 0.352 | 0.207 | 0.035 | 0.090 |
| 129.0 | A | -0.480 | -1.035 | -0.520 | -0.233 | 0.429 | 0.207 |
| 130.3 | A | -0.300 | -0.459 | -0.635 | 0.143 | -0.130 | -0.052 |
| 130.8 | A | 0.662 | 0.708 | 0.679 | 0.163 | 0.074 | -0.031 |
| 130.9 | A | 0.194 | 0.262 | 0.576 | -0.150 | 0.123 | -0.188 |
| 133.1 | A | -0.497 | -0.365 | -0.513 | 0.086 | -0.220 | -0.125 |
| 133.7 | A | -0.214 | -0.196 | -0.339 | 0.175 | -0.066 | 0.041 |
| 134.2 | A | 0.146 | 0.220 | 0.513 | 0.047 | 0.087 | 0.068 |
| 137.4 | A | -0.021 | 0.212 | -0.031 | -0.218 | 0.010 | 0.114 |
| 138.2 | A | -0.345 | -0.238 | -0.026 | 0.226 | 0.247 | 0.004 |
| 139.1 | A | -0.126 | 0.100 | -0.142 | 0.232 | -0.107 | 0.140 |
| 140.2 | A | -0.148 | 0.069 | -0.033 | -0.250 | 0.410 | 0.381 |
| 141.4 | A | 0.272 | 0.151 | 0.498 | 0.203 | -0.615 | -0.281 |
| 141.4 | A | -0.296 | -0.396 | -0.490 | 0.164 | 0.046 | 0.077 |
| 144.7 | A | -0.113 | -0.341 | -0.118 | 0.175 | -0.377 | -0.408 |
| 146.9 | A | -1.064 | -1.143 | -1.457 | -0.280 | 0.567 | 0.262 |
| 147.9 | A | -0.207 | -0.032 | 0.118 | 0.024 | -0.309 | -0.243 |
| 151.4 | A | -0.900 | -0.835 | -1.465 | -0.377 | 0.499 | 0.420 |
| 153.7 | A | -0.192 | -0.303 | 0.075 | 0.086 | -0.168 | 0.221 |
| 154.0 | A | -0.706 | -0.651 | -1.038 | -0.505 | 0.665 | 0.567 |
| 156.6 | A | 0.019 | -0.075 | 0.299 | 0.294 | -0.084 | 0.021 |
| 158.9 | A | 0.577 | 0.612 | 0.381 | -0.073 | -0.030 | -0.295 |
| 160.8 | A | 0.676 | 0.502 | 0.756 | 0.399 | -0.310 | -0.112 |
| 163.5 | A | 0.882 | 0.681 | 0.888 | 0.163 | -0.172 | -0.494 |
| 167.9 | A | 0.718 | 0.827 | 0.780 | 0.407 | -0.353 | -0.316 |
| 181.8 | A | 0.732 | 0.511 | 0.868 | 0.100 | -0.393 | 0.096 |
| 185.6 | A | -0.476 | -0.744 | -0.713 | 0.045 | 0.163 | 0.208 |
| 195.8 | A | -0.404 | -0.279 | -0.816 | -0.001 | 0.471 | 0.357 |
| 200.7 | A | -0.311 | -0.146 | -0.177 | -0.053 | -0.020 | -0.059 |
| 222.2 | A | -0.184 | -0.289 | -0.576 | 0.220 | 0.057 | 0.303 |
| 270.1 | A | 1.133 | 1.468 | 1.070 | -0.026 | -0.171 | 0.176 |
| 311.3 | A | -0.044 | -0.435 | 0.473 | -0.095 | -0.210 | 0.186 |
| 345.6 | A | -0.327 | 1.028 | -0.636 | 0.309 | 0.406 | -0.266 |
| 380.8 | A | -0.237 | -0.815 | -0.019 | -0.118 | 0.847 | 0.116 |
| 408.2 | A | 0.772 | 0.976 | 0.173 | 0.250 | 0.102 | 0.209 |
| 459.8 | A | -0.510 | -0.316 | -0.442 | 0.288 | 0.186 | -0.329 |
| 466.5 | A | -0.859 | -0.612 | -0.249 | -0.396 | -0.067 | 0.642 |
| 473.4 | A | 0.086 | -0.072 | -1.171 | 0.172 | 0.102 | -0.415 |
| 534.8 | A | 0.688 | -0.049 | 0.790 | 0.282 | -0.718 | -0.641 |
| 546.7 | A | -0.764 | -0.117 | -0.290 | 0.083 | 0.531 | 0.370 |

#### The lines of a powder

A powder sees only a tensor's mean a and its anisotropy γ, summed in squares over any partners. The activity, here for each primitive cell, is 45a² + 7γ², and the depolarisation ratio is 3γ²/(45a² + 4γ²), which is 0.75 unless the mode keeps the whole symmetry. For the strongest line, at 49 cm⁻¹ (A), a² = 0.0738 and γ² = 1.7262 Å⁴/amu, so 45a² + 7γ² = 15.41. A line's area is the activity times (ν₀ − ν)⁴ (n + 1)/ν, where ν₀ is the laser's 18,797 cm⁻¹ and n is the mode's occupation, here 3.734 at 300 K. These modes include polar ones. Light that is sent straight back makes a wave along its own path, whose field mixes those modes and moves some of their scattering to other frequencies. So the waves were found for 300 directions, and each one's scattering was shared among the modes that it is made of, with a weight of 1/(1 + (Δ/15 cm⁻¹)⁴) for its distance Δ from each. That usually lowers a polar line's activity, and mixing can raise it. The depolarisation ratios are those of the plain tensors. For this line the activity that is seen becomes 14.79. As the share of the light that is sent straight back, this line's is 49.7 × 10⁻⁹ per cm and steradian.

| cm⁻¹ | Symmetry | a² | γ² | Activity (Å⁴/amu) | Activity seen | Depolarisation | Area (strongest = 100) | Kinetic energy and motion |
| --- | --- | --- | --- | --- | --- | --- | --- | --- |
| 13.5 | A | 0 | 0.0704 | 0.495 | 0.497 | 0.74 | 41.9 | Pb 46%, Br 39% |
| 19.2 | A | 0.0045 | 0.0176 | 0.328 | 0.371 | 0.19 | 15.5 | Br 48%, Pb 37% |
| 19.7 | A | 0.0006 | 0.263 | 1.87 | 1.85 | 0.73 | 73.7 | Br 69%, Pb 22% |
| 21.9 | A | 0.0005 | 0.309 | 2.19 | 2.17 | 0.74 | 70.6 | Br 50%, Pb 40% |
| 23.0 | A | 0.0131 | 0.376 | 3.22 | 3.20 | 0.54 | 94.8 | Br 53%, Pb 37% |
| 25.1 | A | 0 | 0.0764 | 0.537 | 0.537 | 0.75 | 13.4 | Pb 60%, Br 32% |
| 25.5 | A | 0.0012 | 0.0739 | 0.569 | 0.567 | 0.64 | 13.8 | Br 51%, Pb 37% |
| 27.7 | A | 0.0034 | 0.387 | 2.86 | 2.75 | 0.68 | 56.8 | Br 46%, Pb 44% |
| 29.0 | A | 0.0003 | 0.0845 | 0.605 | 0.741 | 0.72 | 14.0 | Br 46%, Pb 41% |
| 30.1 | A | 0.0023 | 0.142 | 1.10 | 1.01 | 0.63 | 17.7 | Pb 49%, Br 43% |
| 31.5 | A | 0.0001 | 0.0215 | 0.155 | 0.154 | 0.72 | 2.5 | Br 48%, Pb 41% |
| 32.1 | A | 0.0171 | 0.460 | 3.99 | 3.93 | 0.53 | 60.9 | Br 50%, Pb 35% |
| 32.3 | A | 0.0002 | 0.207 | 1.46 | 1.49 | 0.74 | 22.9 | Br 52%, Pb 36% |
| 33.9 | A | 0.0009 | 0.141 | 1.03 | 0.940 | 0.70 | 13.1 | Br 47%, Pb 43% |
| 34.9 | A | 0.0100 | 0.508 | 4.00 | 3.85 | 0.61 | 50.7 | Br 51%, Pb 29%, K 19% |
| 36.5 | A | 0.0011 | 0.116 | 0.859 | 0.826 | 0.68 | 10.0 | Br 49%, Pb 38% |
| 37.0 | A | 0.0155 | 0.202 | 2.11 | 2.02 | 0.40 | 23.8 | Br 54%, Pb 33% |
| 37.5 | A | 0.0008 | 0.0665 | 0.502 | 0.541 | 0.66 | 6.2 | Br 48%, Pb 38% |
| 39.1 | A | 0.0135 | 0.280 | 2.57 | 2.43 | 0.49 | 25.8 | Br 50%, Pb 40% |
| 39.6 | A | 0.0135 | 0.191 | 1.95 | 1.96 | 0.42 | 20.3 | Br 57%, Pb 30% |
| 39.9 | A | 0.0068 | 0.165 | 1.46 | 1.88 | 0.51 | 19.2 | Br 65%, Pb 22% |
| 40.4 | A | 0.0031 | 0.135 | 1.08 | 1.13 | 0.59 | 11.3 | Br 62%, Pb 24% |
| 41.0 | A | 0 | 0.0173 | 0.121 | 0.344 | 0.75 | 3.3 | Br 55%, Pb 31% |
| 41.5 | A | 0.0009 | 0.223 | 1.60 | 1.39 | 0.72 | 13.1 | Br 56%, Pb 34% |
| 42.0 | A | 0.0019 | 0.702 | 5.00 | 4.64 | 0.73 | 42.9 | Br 47%, Pb 43% |
| 42.8 | A | 0 | 0.0534 | 0.374 | 0.449 | 0.75 | 4.0 | Br 65%, K 23% |
| 43.7 | A | 0.0031 | 0.223 | 1.70 | 1.71 | 0.65 | 14.7 | Br 47%, Pb 37% |
| 44.2 | A | 0.0031 | 0.0472 | 0.471 | 0.623 | 0.43 | 5.2 | Br 52%, Pb 35% |
| 44.4 | A | 0.0044 | 0.110 | 0.970 | 0.939 | 0.52 | 7.8 | Br 45%, Pb 36%, K 18% |
| 45.1 | A | 0.0002 | 0.117 | 0.828 | 0.911 | 0.74 | 7.3 | Br 48%, Pb 29%, K 22% |
| 45.7 | A | 0 | 0.388 | 2.72 | 2.35 | 0.75 | 18.5 | Br 56%, Pb 29% |
| 45.9 | A | 0.0006 | 0.0309 | 0.243 | 0.409 | 0.61 | 3.2 | Br 55%, Pb 32% |
| 46.6 | A | 0.0050 | 0.126 | 1.10 | 1.11 | 0.52 | 8.4 | Br 54%, Pb 36% |
| 47.8 | A | 0 | 0.460 | 3.22 | 3.06 | 0.75 | 22.1 | Br 55%, Pb 32% |
| 47.8 | A | 0.0031 | 0.0422 | 0.436 | 1.08 | 0.41 | 7.8 | Br 67%, Pb 20% |
| 49.1 | A | 0.0262 | 0.153 | 2.25 | 2.20 | 0.26 | 15.1 | Br 59%, K 21%, Pb 19% |
| 49.5 | A | 0.0738 | 1.73 | 15.4 | 14.8 | 0.51 | 100.0 | Br 68%, Pb 19% |
| 49.9 | A | 0.0129 | 0.213 | 2.07 | 1.96 | 0.45 | 13.1 | Br 62%, Pb 20%, K 18% |
| 50.9 | A | 0.0138 | 0.0046 | 0.652 | 0.653 | 0.02 | 4.2 | Br 71% |
| 51.5 | A | 0.0274 | 0.0717 | 1.74 | 1.82 | 0.14 | 11.4 | Br 68%, Pb 21% |
| 52.3 | A | 0.0120 | 0.239 | 2.22 | 2.07 | 0.48 | 12.6 | Br 63%, K 19%, Pb 18% |
| 53.7 | A | 0.0123 | 0.298 | 2.64 | 2.62 | 0.51 | 15.2 | Br 65%, K 21% |
| 54.1 | A | 0 | 0.215 | 1.50 | 1.80 | 0.75 | 10.3 | Br 57%, Pb 26%, K 17% |
| 54.8 | A | 0.0012 | 0.231 | 1.67 | 1.92 | 0.71 | 10.7 | Br 66%, Pb 20% |
| 55.3 | A | 0.0268 | 0.943 | 7.81 | 6.64 | 0.57 | 36.4 | Br 57%, Pb 25%, K 17% |
| 55.8 | A | 0.0026 | 0.127 | 1.01 | 1.35 | 0.61 | 7.3 | Br 62%, Pb 21%, K 17% |
| 56.7 | A | 0.0003 | 0.342 | 2.41 | 1.90 | 0.74 | 9.9 | Br 61%, Pb 20%, K 18% |
| 57.1 | A | 0 | 0.0978 | 0.686 | 1.07 | 0.75 | 5.5 | Br 65%, Pb 20% |
| 57.7 | A | 0.0003 | 0.310 | 2.19 | 2.17 | 0.74 | 10.9 | Br 68%, K 18% |
| 58.7 | A | 0.0027 | 0.434 | 3.16 | 3.24 | 0.70 | 15.9 | Br 63%, Pb 24% |
| 59.4 | A | 0.0123 | 0.627 | 4.94 | 4.57 | 0.61 | 21.9 | Br 58%, Pb 29% |
| 59.8 | A | 0.0020 | 0.123 | 0.950 | 1.37 | 0.63 | 6.5 | Br 71% |
| 61.4 | A | 0.0178 | 0.796 | 6.38 | 5.73 | 0.60 | 25.8 | Br 61%, Pb 20%, K 18% |
| 61.6 | A | 0.0007 | 0.132 | 0.951 | 1.50 | 0.71 | 6.7 | Br 62%, K 23% |
| 62.2 | A | 0.0008 | 0.144 | 1.04 | 1.17 | 0.71 | 5.1 | Br 72%, K 18% |
| 62.4 | A | 0.0044 | 0.373 | 2.81 | 3.10 | 0.66 | 13.5 | Br 65%, K 26% |
| 63.2 | A | 0.0041 | 0.264 | 2.03 | 1.86 | 0.64 | 7.9 | Br 61%, Pb 28% |
| 63.6 | A | 0.0367 | 0.298 | 3.74 | 3.67 | 0.31 | 15.5 | Br 60%, K 21%, Pb 19% |
| 64.0 | A | 0.0650 | 0.976 | 9.75 | 9.65 | 0.43 | 40.2 | Br 70%, Pb 18% |
| 64.8 | A | 0.0013 | 0.452 | 3.22 | 4.99 | 0.73 | 20.3 | Br 71%, K 16% |
| 65.5 | A | 0.0060 | 0.821 | 6.02 | 5.74 | 0.69 | 22.9 | Br 52%, Pb 25%, K 23% |
| 66.1 | A | 0.0163 | 0.171 | 1.93 | 3.65 | 0.36 | 14.3 | Br 62%, Pb 25% |
| 66.3 | A | 0.0891 | 0.833 | 9.84 | 6.35 | 0.34 | 24.8 | Br 61%, Pb 25% |
| 68.2 | A | 0.0008 | 0.154 | 1.11 | 1.34 | 0.71 | 5.0 | Br 48%, Pb 28%, K 23% |
| 68.7 | A | 0.0065 | 0.557 | 4.19 | 3.95 | 0.66 | 14.4 | Br 68%, K 21% |
| 69.1 | A | 0.0054 | 0.0975 | 0.927 | 1.03 | 0.46 | 3.7 | Br 65%, K 18%, Pb 17% |
| 69.9 | A | 0.0015 | 0.275 | 1.99 | 2.26 | 0.71 | 8.0 | Br 68%, K 21% |
| 70.1 | A | 0.0055 | 0.622 | 4.60 | 3.90 | 0.68 | 13.7 | Br 59%, K 27% |
| 70.6 | A | 0.0158 | 0.265 | 2.56 | 3.08 | 0.45 | 10.7 | Br 53%, Pb 26%, K 20% |
| 71.5 | A | 0.0108 | 0.657 | 5.09 | 5.47 | 0.63 | 18.5 | Br 55%, Pb 31% |
| 71.9 | A | 0.0329 | 0.359 | 3.99 | 3.29 | 0.37 | 11.0 | Br 55%, K 24%, Pb 21% |
| 72.3 | A | 0.0219 | 0.348 | 3.42 | 2.75 | 0.44 | 9.1 | Br 63%, Pb 19%, K 17% |
| 72.5 | A | 0.0299 | 0.0649 | 1.80 | 2.24 | 0.12 | 7.4 | Br 68%, K 25% |
| 72.9 | A | 0.0247 | 0.418 | 4.04 | 4.71 | 0.45 | 15.4 | Br 65%, K 23% |
| 73.2 | A | 0.0004 | 0.335 | 2.36 | 3.14 | 0.74 | 10.2 | Br 63%, Pb 24% |
| 74.7 | A | 0.0058 | 0.791 | 5.80 | 5.01 | 0.69 | 15.7 | Br 63%, K 25% |
| 75.5 | A | 0.0015 | 0.874 | 6.18 | 5.96 | 0.74 | 18.3 | Br 61%, K 23%, Pb 16% |
| 75.6 | A | 0.0049 | 0.922 | 6.67 | 7.44 | 0.71 | 22.8 | Br 72%, K 18% |
| 76.7 | A | 0.0079 | 0.440 | 3.44 | 3.51 | 0.62 | 10.4 | Br 70%, K 18% |
| 77.1 | A | 0.0077 | 0.459 | 3.56 | 3.41 | 0.63 | 10.1 | Br 63%, K 27% |
| 77.5 | A | 0.0194 | 0.325 | 3.15 | 3.32 | 0.45 | 9.7 | Br 65%, Pb 18%, K 16% |
| 78.4 | A | 0.0235 | 0.220 | 2.60 | 3.12 | 0.34 | 8.9 | Br 62%, K 19%, Pb 19% |
| 78.6 | A | 0.0055 | 0.273 | 2.15 | 2.19 | 0.61 | 6.2 | Br 76% |
| 79.6 | A | 0.0098 | 0.186 | 1.74 | 2.38 | 0.47 | 6.6 | Br 51%, K 29%, Pb 19% |
| 79.9 | A | 0.0422 | 0.207 | 3.35 | 3.57 | 0.23 | 9.9 | Br 60%, K 23%, Pb 16% |
| 80.9 | A | 0.0432 | 0.291 | 3.98 | 4.00 | 0.28 | 10.8 | Br 73%, K 19% |
| 81.1 | A | 0.242 | 0.725 | 16.0 | 13.8 | 0.16 | 37.1 | Br 59%, Pb 24%, K 16% |
| 81.6 | A | 0.0251 | 0.0765 | 1.67 | 2.22 | 0.16 | 5.9 | Br 66%, K 27% |
| 82.3 | A | 0.0020 | 0.136 | 1.04 | 2.72 | 0.65 | 7.1 | Br 67%, K 20% |
| 83.1 | A | 0.0083 | 0.730 | 5.48 | 3.87 | 0.67 | 9.9 | Br 57%, K 28% |
| 83.7 | A | 0.0097 | 0.0959 | 1.11 | 1.17 | 0.35 | 3.0 | Br 68%, K 17% |
| 84.1 | A | 0.0031 | 0.550 | 3.99 | 3.47 | 0.70 | 8.7 | Br 68%, Pb 16% |
| 84.7 | A | 0.0115 | 0.642 | 5.01 | 4.21 | 0.62 | 10.5 | Br 62%, K 19%, Pb 18% |
| 84.8 | A | 0.0055 | 0.0580 | 0.654 | 2.18 | 0.36 | 5.4 | Br 66%, Pb 16%, K 16% |
| 85.7 | A | 0.0060 | 0.409 | 3.13 | 3.41 | 0.64 | 8.3 | Br 57%, K 30% |
| 87.1 | A | 0.0243 | 0.169 | 2.28 | 2.76 | 0.29 | 6.5 | Br 62%, K 27% |
| 88.1 | A | 0.0109 | 0.453 | 3.66 | 4.82 | 0.59 | 11.1 | Br 69%, K 18% |
| 88.4 | A | 0.0022 | 0.877 | 6.24 | 4.41 | 0.73 | 10.1 | Br 69%, K 16% |
| 89.6 | A | 0.0135 | 0.238 | 2.27 | 3.48 | 0.46 | 7.8 | Br 52%, K 26%, Pb 20% |
| 90.3 | A | 0.132 | 0.823 | 11.7 | 7.85 | 0.27 | 17.3 | Br 63%, K 23% |
| 90.6 | A | 0.0019 | 0.467 | 3.35 | 4.44 | 0.72 | 9.7 | Br 61%, K 22%, Pb 16% |
| 91.6 | A | 0.0133 | 0.385 | 3.29 | 3.27 | 0.54 | 7.0 | Br 64%, K 24% |
| 92.4 | A | 0.0002 | 0.423 | 2.97 | 3.08 | 0.75 | 6.5 | Br 65%, K 23% |
| 93.2 | A | 0.0045 | 0.384 | 2.89 | 3.72 | 0.66 | 7.8 | Br 68%, K 21% |
| 93.5 | A | 0.0420 | 0.349 | 4.33 | 2.92 | 0.32 | 6.1 | Br 56%, K 33% |
| 93.9 | A | 0.0006 | 0.563 | 3.97 | 3.84 | 0.74 | 7.9 | Br 69%, K 20% |
| 95.0 | A | 0.0006 | 0.351 | 2.48 | 3.12 | 0.74 | 6.3 | Br 74% |
| 95.9 | A | 0.0765 | 0.468 | 6.72 | 6.72 | 0.26 | 13.3 | Br 64%, K 25% |
| 97.4 | A | 0.0200 | 0.257 | 2.70 | 2.63 | 0.40 | 5.1 | Br 58%, K 32% |
| 97.7 | A | 0.0176 | 0.0983 | 1.48 | 2.27 | 0.25 | 4.3 | K 47%, Br 42% |
| 99.6 | A | 0.0323 | 0.120 | 2.30 | 2.29 | 0.19 | 4.2 | Br 50%, K 41% |
| 100.8 | A | 0.0024 | 0.237 | 1.77 | 3.17 | 0.67 | 5.7 | Br 68%, K 21%; stretches Pb–Br |
| 101.0 | A | 0.0821 | 1.02 | 10.8 | 6.30 | 0.39 | 11.4 | Br 54%, K 30%, Pb 16%; stretches Pb–Br |
| 101.4 | A | 0 | 0.850 | 5.95 | 6.14 | 0.75 | 11.0 | Br 67%, K 22%; stretches Pb–Br |
| 102.1 | A | 0.106 | 0.547 | 8.59 | 7.94 | 0.24 | 14.0 | Br 65%, K 22%; stretches Pb–Br |
| 102.8 | A | 0.0220 | 0.295 | 3.05 | 3.48 | 0.41 | 6.1 | Br 47%, K 37% |
| 103.6 | A | 0.0174 | 0.411 | 3.66 | 3.46 | 0.51 | 6.0 | Br 60%, K 22%, Pb 16% |
| 104.3 | A | 0.0053 | 0.503 | 3.76 | 2.62 | 0.67 | 4.5 | Br 45%, K 37%, Pb 18% |
| 104.9 | A | 0 | 0.217 | 1.52 | 2.61 | 0.75 | 4.4 | Br 56%, K 29% |
| 106.0 | A | 0.0006 | 0.267 | 1.89 | 2.28 | 0.73 | 3.8 | Br 67%, K 25% |
| 106.7 | A | 0.0269 | 0.194 | 2.57 | 3.45 | 0.29 | 5.6 | Br 64%, K 23% |
| 107.9 | A | 0.140 | 0.458 | 9.53 | 7.14 | 0.17 | 11.4 | Br 52%, K 41% |
| 108.5 | A | 0.0017 | 0.111 | 0.849 | 2.93 | 0.64 | 4.6 | Br 54%, K 30%; stretches Pb–Br |
| 109.1 | A | 0.0005 | 0.324 | 2.29 | 4.03 | 0.74 | 6.3 | Br 47%, K 31%, Pb 20% |
| 109.6 | A | 0.0015 | 0.259 | 1.88 | 7.35 | 0.70 | 11.4 | Br 55%, K 37% |
| 109.8 | A | 0.483 | 0.492 | 25.2 | 13.4 | 0.06 | 20.7 | Br 54%, K 38% |
| 110.9 | A | 0.0045 | 0.624 | 4.57 | 6.19 | 0.69 | 9.4 | Br 51%, K 42% |
| 111.9 | A | 0.0084 | 0.558 | 4.28 | 4.58 | 0.64 | 6.9 | Br 49%, K 39% |
| 112.8 | A | 0.0741 | 0.332 | 5.66 | 6.12 | 0.21 | 9.1 | Br 53%, K 37% |
| 113.2 | A | 0.0253 | 0.169 | 2.33 | 4.32 | 0.28 | 6.4 | Br 65%, K 29% |
| 113.4 | A | 0.187 | 0.537 | 12.2 | 8.36 | 0.15 | 12.3 | Br 53%, K 39% |
| 115.0 | A | 0.0152 | 0.390 | 3.42 | 4.53 | 0.52 | 6.5 | Br 59%, K 35% |
| 115.5 | A | 0.0242 | 0.119 | 1.92 | 2.73 | 0.23 | 3.9 | Br 57%, K 34% |
| 115.8 | A | 0 | 0.546 | 3.82 | 4.37 | 0.75 | 6.2 | K 54%, Br 37% |
| 116.7 | A | 0.156 | 0.785 | 12.5 | 10.3 | 0.23 | 14.3 | Br 53%, K 39% |
| 117.4 | A | 0.300 | 0.559 | 17.4 | 11.8 | 0.11 | 16.2 | K 45%, Br 44% |
| 117.9 | A | 0.0358 | 0.381 | 4.28 | 7.42 | 0.36 | 10.1 | Br 49%, K 43% |
| 119.6 | A | 0.0261 | 0.249 | 2.92 | 6.58 | 0.34 | 8.8 | K 56%, Br 39% |
| 120.2 | A | 0.537 | 0.281 | 26.2 | 15.1 | 0.03 | 19.9 | K 50%, Br 40% |
| 120.5 | A | 0.204 | 0.0918 | 9.81 | 18.4 | 0.03 | 24.2 | Br 50%, K 43% |
| 121.8 | A | 0.106 | 1.03 | 12.0 | 8.97 | 0.35 | 11.6 | K 47%, Br 45% |
| 122.2 | A | 0.0154 | 0.224 | 2.26 | 4.56 | 0.42 | 5.9 | K 45%, Br 45% |
| 123.7 | A | 0.0473 | 0.0479 | 2.46 | 3.30 | 0.06 | 4.1 | K 55%, Br 36% |
| 124.1 | A | 0.0015 | 0.383 | 2.75 | 6.54 | 0.72 | 8.2 | K 51%, Br 40% |
| 124.4 | A | 0.400 | 0.192 | 19.3 | 10.5 | 0.03 | 13.1 | K 56%, Br 36% |
| 125.0 | A | 0.0034 | 0.161 | 1.28 | 3.02 | 0.61 | 3.7 | K 61%, Br 32% |
| 125.8 | A | 0.0856 | 0.375 | 6.47 | 7.78 | 0.21 | 9.5 | K 55%, Br 38% |
| 126.2 | A | 0.0877 | 0.294 | 6.00 | 5.82 | 0.17 | 7.1 | K 54%, Br 38% |
| 127.6 | A | 0.0208 | 0.354 | 3.42 | 6.74 | 0.45 | 8.0 | K 58%, Br 34% |
| 127.9 | A | 0.0410 | 0.313 | 4.04 | 5.57 | 0.30 | 6.6 | Br 44%, K 42% |
| 129.0 | A | 0.460 | 1.13 | 28.6 | 25.4 | 0.13 | 29.6 | Br 50%, K 36% |
| 130.3 | A | 0.216 | 0.205 | 11.1 | 13.9 | 0.06 | 16.0 | K 53%, Br 34% |
| 130.8 | A | 0.466 | 0.101 | 21.7 | 14.6 | 0.01 | 16.7 | Br 48%, K 44% |
| 130.9 | A | 0.118 | 0.343 | 7.73 | 5.73 | 0.15 | 6.5 | Br 46%, K 42% |
| 133.1 | A | 0.210 | 0.233 | 11.1 | 12.6 | 0.07 | 14.0 | K 45%, Br 36%, Pb 17% |
| 133.7 | A | 0.0624 | 0.128 | 3.71 | 5.30 | 0.12 | 5.8 | K 49%, Br 41% |
| 134.2 | A | 0.0857 | 0.156 | 4.95 | 4.82 | 0.10 | 5.2 | K 65%, Br 28% |
| 137.4 | A | 0.0028 | 0.238 | 1.79 | 4.88 | 0.66 | 5.1 | Br 46%, K 37%, Pb 16% |
| 138.2 | A | 0.0412 | 0.415 | 4.76 | 5.49 | 0.35 | 5.7 | K 50%, Br 33%, Pb 16% |
| 139.1 | A | 0.0031 | 0.309 | 2.31 | 3.71 | 0.67 | 3.8 | Pb 36%, K 35%, Br 25% |
| 140.2 | A | 0.0014 | 1.16 | 8.20 | 8.04 | 0.74 | 8.1 | K 51%, Br 37% |
| 141.4 | A | 0.0943 | 1.59 | 15.4 | 13.3 | 0.45 | 13.2 | K 47%, Br 36%, Pb 15% |
| 141.4 | A | 0.155 | 0.133 | 7.91 | 14.3 | 0.05 | 14.2 | K 48%, Br 33%, Pb 18% |
| 144.7 | A | 0.0365 | 1.07 | 9.12 | 13.7 | 0.54 | 13.1 | K 55%, Br 29%, Pb 16% |
| 146.9 | A | 1.49 | 1.54 | 77.9 | 56.1 | 0.06 | 52.3 | K 59%, Br 28% |
| 147.9 | A | 0.0016 | 0.544 | 3.88 | 18.2 | 0.73 | 16.8 | K 73%, Br 24% |
| 151.4 | A | 1.14 | 2.06 | 65.6 | 35.8 | 0.10 | 31.7 | K 56%, Br 37% |
| 153.7 | A | 0.0195 | 0.366 | 3.44 | 14.3 | 0.47 | 12.4 | K 57%, Br 38% |
| 154.0 | A | 0.637 | 3.19 | 51.0 | 38.6 | 0.23 | 33.2 | K 45%, Br 44%; stretches Pb–Br |
| 156.6 | A | 0.0066 | 0.395 | 3.06 | 15.3 | 0.63 | 12.8 | K 77%, Br 20% |
| 158.9 | A | 0.274 | 0.325 | 14.6 | 19.8 | 0.07 | 16.1 | K 73%, Br 25% |
| 160.8 | A | 0.416 | 0.854 | 24.7 | 16.8 | 0.12 | 13.4 | K 62%, Br 34% |
| 163.5 | A | 0.668 | 0.943 | 36.6 | 29.8 | 0.08 | 23.1 | K 53%, Br 41% |
| 167.9 | A | 0.601 | 1.18 | 35.3 | 40.0 | 0.11 | 29.7 | Br 53%, K 34%; stretches Pb–Br |
| 181.8 | A | 0.495 | 0.620 | 26.6 | 31.5 | 0.08 | 20.5 | Ca 53%, O 19% |
| 185.6 | A | 0.416 | 0.280 | 20.7 | 16.8 | 0.04 | 10.6 | O 47%, Ca 21%, Pb 17% |
| 195.8 | A | 0.250 | 1.28 | 20.2 | 23.2 | 0.24 | 13.4 | O 38%, Ca 35%, Pb 16% |
| 200.7 | A | 0.0447 | 0.0432 | 2.31 | 2.68 | 0.06 | 1.5 | Ca 43%, O 32% |
| 222.2 | A | 0.122 | 0.555 | 9.39 | 9.39 | 0.22 | 4.4 | Ca 75% |
| 270.1 | A | 1.50 | 0.319 | 69.6 | 72.2 | 0.01 | 24.8 | O 90%; stretches Pb–O |
| 311.3 | A | 0 | 0.886 | 6.20 | 6.35 | 0.75 | 1.8 | O 96%; stretches Pb–O out of phase |
| 345.6 | A | 0.0005 | 3.34 | 23.4 | 24.5 | 0.75 | 5.8 | O 97%; stretches Pb–O out of phase |
| 380.8 | A | 0.127 | 2.74 | 24.9 | 22.5 | 0.49 | 4.6 | O 95%; stretches Pb–O |
| 408.2 | A | 0.410 | 0.871 | 24.6 | 26.0 | 0.12 | 4.9 | O 87%; stretches Pb–O |
| 459.8 | A | 0.179 | 0.707 | 13.0 | 11.5 | 0.20 | 1.8 | O 95%; stretches Pb–O |
| 466.5 | A | 0.329 | 2.00 | 28.8 | 23.3 | 0.26 | 3.6 | O 95%; stretches Pb–O |
| 473.4 | A | 0.148 | 2.04 | 21.0 | 24.3 | 0.41 | 3.7 | O 95%; stretches Pb–O |
| 534.8 | A | 0.227 | 3.65 | 35.7 | 32.7 | 0.44 | 4.2 | O 97%; stretches Pb–O |
| 546.7 | A | 0.152 | 1.62 | 18.2 | 19.4 | 0.36 | 2.4 | O 97%; stretches Pb–O symmetrically |

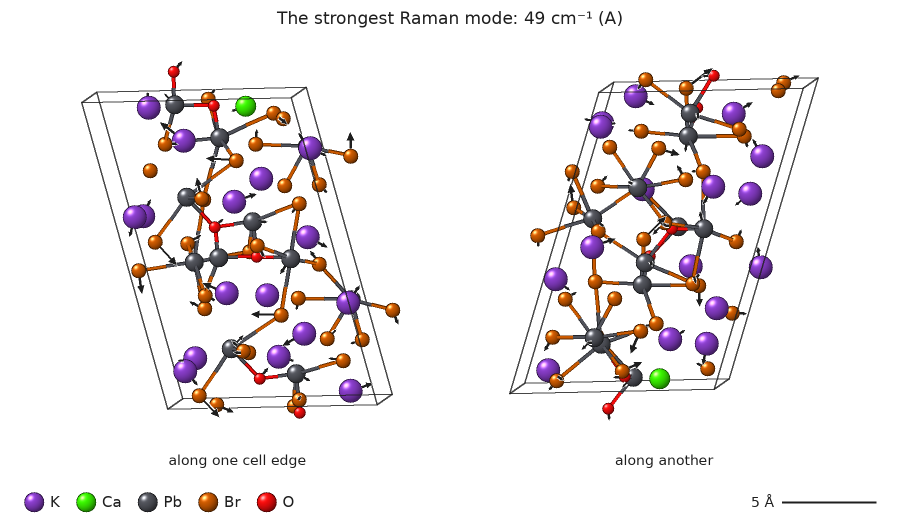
The strongest Raman mode of ordering F1-1 (P1), at 49 cm⁻¹ (A). Its kinetic energy and motion: Br 68%, Pb 19%. The arrows give the atoms' displacements, much enlarged and seen along two edges of the cell. Those under 15% of the largest are left out.

With each line a Lorentzian of 6 cm⁻¹, an assumed width, the spectrum's peaks are as follows, in % of the tallest.

| cm⁻¹ | Height |
| --- | --- |
| 22 | 100.0 |
| 32 | 84.7 |
| 40 | 84.2 |
| 49 | 96.4 |
| 64 | 86.4 |
| 72 | 72.7 |
| 80 | 62.7 |
| 89 | 44.8 |
| 102 | 38.0 |
| 110 | 44.4 |
| 120 | 50.1 |
| 129 | 45.8 |
| 147 | 42.7 |
| 153 | 38.7 |
| 167 | 19.6 |
| 182 | 11.8 |
| 196 | 7.0 |
| 222 | 2.4 |
| 270 | 9.5 |
| 311 | 0.9 |
| 346 | 2.3 |
| 381 | 1.9 |
| 408 | 1.9 |
| 460 | 1.1 |
| 466 | 1.7 |
| 473 | 1.7 |
| 535 | 1.7 |
| 547 | 1.0 |

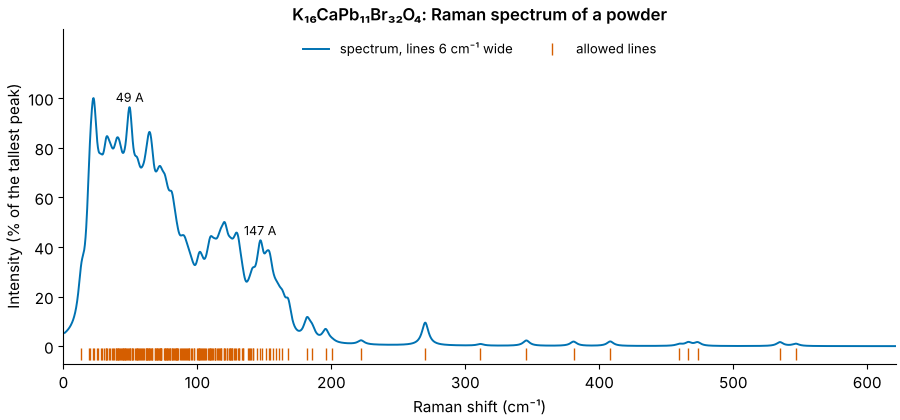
The Stokes Raman spectrum of a powder of ordering F1-1 (P1), for a laser at 532 nm and 300 K, with resonance left out, with an assumed width of 6 cm⁻¹. The ticks mark every real line that symmetry allows.

#### Error bars

The program's bound of 2.15 Å² is 10% of the largest slope, 21.4 Å². An area goes as a slope's square, so the strongest lines' areas are within about 21%, and weak lines' less well.

The error bars are numerical, and rounded up. They leave out the functional's own error, which is usually the larger, and all effects of temperature.

### Ordering F1-40 (P1)

#### The Raman tensors

A vibration scatters light if it changes the polarisability. The modes are from r²SCAN+rVV10. Third-order perturbation theory in r²SCAN, in our DFT code, gives how a shift of each atom changes the cell's polarisability. It bounds its own error by the change between its k-meshes and by a sum rule.

It returned these slopes of the polarisability in Å², for a shift of each atom along each axis, and 1.79 Å² as the bound on any one's error. They were then made to sum to zero over the atoms, and averaged over the symmetry.

| Atom | Shift | xx | yy | zz | yz | xz | xy |
| --- | --- | --- | --- | --- | --- | --- | --- |
| O1 | x | -3.5159 | 0.4750 | -4.6504 | -0.2288 | 2.3253 | -0.0750 |
| O1 | y | -3.1788 | -2.2323 | -1.6525 | -1.7456 | 0.8690 | 2.5779 |
| O1 | z | -1.3803 | -5.6366 | -0.8825 | 0.2548 | -1.6297 | -0.4800 |
| O2 | x | -1.5208 | -3.7679 | -1.8056 | -0.5298 | 0.1981 | 1.3873 |
| O2 | y | -0.8290 | -0.8113 | -3.1850 | 0.2091 | -0.0862 | -0.0778 |
| O2 | z | -2.9706 | -0.7765 | -5.3812 | -0.3808 | 2.0334 | 0.4954 |
| O3 | x | -3.6034 | 0.1516 | -4.2820 | -0.0845 | 2.3508 | 0.0436 |
| O3 | y | -2.9076 | -1.6229 | -1.7824 | -1.9949 | 0.8392 | 2.4223 |
| O3 | z | -0.9024 | -4.9682 | -0.4420 | 0.0303 | -1.3107 | -0.1385 |
| O4 | x | -1.4422 | -3.7363 | -1.7024 | -0.8112 | 0.2876 | 1.1861 |
| O4 | y | -0.5422 | -0.8159 | -3.2294 | 0.6948 | 0.1863 | 0.0058 |
| O4 | z | -3.2456 | -0.8599 | -4.4675 | -0.2147 | 1.9445 | 0.4547 |
| Pb1 | x | -4.8172 | 1.6208 | -0.5527 | 0.1395 | 1.3945 | -1.0511 |
| Pb1 | y | -2.9036 | -9.1103 | -5.5994 | 6.7355 | 3.1597 | 0.3243 |
| Pb1 | z | 4.4347 | 10.4563 | 7.2850 | -3.8846 | -3.0457 | -1.2699 |
| Pb2 | x | 7.0342 | 9.6139 | 4.6630 | -1.4520 | -3.0969 | -0.1448 |
| Pb2 | y | 0.3906 | -2.9696 | -3.2596 | 2.1218 | 0.7521 | 0.0651 |
| Pb2 | z | -1.3181 | -4.8979 | -5.1383 | -5.0788 | 2.7903 | 0.2534 |
| Pb3 | x | 2.7091 | 2.2156 | 3.6324 | -1.7238 | -3.3338 | 4.0958 |
| Pb3 | y | 8.9346 | 12.2736 | 3.5720 | 0.3625 | -3.9018 | 2.2715 |
| Pb3 | z | -3.4327 | -1.5781 | -4.0454 | 0.4606 | 3.2211 | -1.5932 |
| Pb4 | x | -6.2915 | -6.0988 | -2.7371 | 0.3622 | 3.9662 | 3.5670 |
| Pb4 | y | 7.2621 | 8.4392 | 5.2212 | 5.2550 | -3.7592 | -1.1453 |
| Pb4 | z | 3.9617 | 14.5468 | 8.3079 | -1.4626 | -2.0558 | 0.1345 |
| Pb5 | x | -8.1634 | -4.7360 | -5.0742 | -3.4791 | 4.3634 | 0.8220 |
| Pb5 | y | 0.1197 | -1.2640 | -1.1616 | 4.1722 | -2.8373 | -2.3245 |
| Pb5 | z | 6.3681 | 9.1253 | 16.3273 | 2.7935 | -5.4580 | -4.8715 |
| Pb6 | x | 6.7858 | 3.1699 | 4.0772 | -0.1583 | 2.4896 | -3.8299 |
| Pb6 | y | -7.8282 | -7.1500 | 0.7157 | -3.4417 | -1.9181 | 0.8714 |
| Pb6 | z | 1.0702 | -2.2434 | 4.0052 | 1.4060 | 2.8061 | 2.3023 |
| Pb7 | x | -2.6731 | 0.4491 | 0.0945 | 0.3033 | 1.4791 | -1.0008 |
| Pb7 | y | -2.8144 | -8.9298 | -6.0585 | 7.4655 | 2.7927 | 0.6215 |
| Pb7 | z | 4.3835 | 10.1087 | 9.7902 | -3.8175 | -2.4560 | -1.3943 |
| Pb8 | x | 6.8900 | 8.6090 | 3.0235 | -2.1655 | -3.5241 | -0.4529 |
| Pb8 | y | 0.4826 | -3.2978 | -3.8316 | 2.7727 | 0.6173 | 0.7571 |
| Pb8 | z | -1.7683 | -5.0178 | -5.4538 | -5.2570 | 2.2996 | -0.1718 |
| Pb9 | x | 1.6364 | 1.6126 | 3.1774 | -1.5125 | -3.3490 | 4.9860 |
| Pb9 | y | 9.6857 | 11.9685 | 4.0555 | 0.4560 | -4.2486 | 1.3337 |
| Pb9 | z | -3.9458 | -2.7059 | -2.9224 | 0.5263 | 3.0269 | -2.5742 |
| Pb10 | x | -5.5417 | -6.0896 | -2.1708 | -0.6327 | 3.0705 | 3.4746 |
| Pb10 | y | 6.4462 | 7.8119 | 5.0594 | 3.9905 | -4.3591 | -1.7952 |
| Pb10 | z | 2.4253 | 10.4487 | 9.2994 | -1.0402 | -1.4264 | -1.1392 |
| Pb11 | x | -9.5303 | -5.8902 | -6.2240 | -3.5316 | 3.9929 | 2.0811 |
| Pb11 | y | 0.8060 | -1.4105 | -1.2151 | 4.3027 | -2.4427 | -3.7573 |
| Pb11 | z | 5.1192 | 7.9680 | 15.3067 | 3.2429 | -5.5818 | -3.3802 |
| K1 | x | 0.0566 | -0.4387 | 0.0672 | 0.8071 | -0.6133 | -0.3576 |
| K1 | y | 0.4456 | 0.1277 | -0.1147 | 0.3503 | 0.1334 | -0.9657 |
| K1 | z | 0.6762 | 0.5616 | 0.4076 | -0.6822 | 0.3490 | -0.4909 |
| K2 | x | 0.8078 | 0.0408 | -0.3246 | 0.0710 | 0.6676 | 0.3592 |
| K2 | y | -0.0315 | -0.0830 | -0.2759 | 0.2320 | -0.2163 | 0.0781 |
| K2 | z | -0.2719 | -0.5404 | 0.3304 | 0.1137 | 0.1399 | 0.6139 |
| K3 | x | -0.2768 | -0.5083 | 1.1961 | 0.8343 | -0.4279 | -0.0831 |
| K3 | y | -0.0708 | -0.5139 | 0.2012 | -0.3925 | 0.0095 | -0.4172 |
| K3 | z | 0.1037 | -1.0954 | -1.4638 | 0.0296 | 0.1065 | -0.4767 |
| K4 | x | -0.3976 | 0.0997 | -0.2000 | -0.0255 | 0.7210 | -0.2054 |
| K4 | y | -0.2100 | -0.6623 | -0.1460 | -0.3121 | -0.4864 | 0.0299 |
| K4 | z | 0.4872 | -0.0517 | 0.9242 | 0.1910 | -1.2064 | -0.0039 |
| K5 | x | -0.4690 | 0.2691 | 0.0068 | -0.3777 | -0.0897 | -1.0587 |
| K5 | y | -0.0690 | -0.7889 | -0.3457 | 0.0213 | 0.2994 | 0.2186 |
| K5 | z | -0.6073 | 0.3782 | 0.9771 | 0.8061 | -0.3604 | 0.0801 |
| K6 | x | 0.4954 | 0.9698 | 0.2433 | -0.3941 | -0.2415 | 0.0025 |
| K6 | y | -0.0097 | -0.3883 | -0.8529 | -0.2917 | 0.7136 | 0.9732 |
| K6 | z | -1.0895 | 0.2013 | -0.1359 | -0.0886 | 0.4126 | 1.2293 |
| K7 | x | 0.8098 | -0.6560 | -0.5508 | -0.1226 | 0.8525 | 0.4567 |
| K7 | y | -0.2969 | 0.0811 | 0.5213 | -0.0282 | -0.2855 | 0.2071 |
| K7 | z | 0.9848 | 0.3758 | 1.4295 | 0.5032 | 0.0735 | 0.3094 |
| K8 | x | -0.4902 | 0.2757 | -0.2407 | -0.2121 | -0.0793 | -0.0374 |
| K8 | y | -0.4060 | -0.3542 | 0.7033 | 0.0392 | -0.0756 | 0.2347 |
| K8 | z | -0.2306 | -0.5471 | 0.1760 | 0.4204 | 0.4415 | -0.3795 |
| K9 | x | 0.6438 | -0.1255 | -0.0480 | 0.8125 | -0.5325 | -0.4499 |
| K9 | y | 0.7620 | 0.6040 | -0.3096 | 0.6334 | 0.2653 | -0.7168 |
| K9 | z | 0.5734 | 0.4839 | 0.4880 | -0.8377 | 0.6190 | -0.4422 |
| K10 | x | 0.8838 | -0.0225 | -0.4990 | -0.0249 | 0.3805 | 0.3520 |
| K10 | y | -0.0086 | -0.1567 | -0.0699 | 0.1423 | -0.0426 | 0.3400 |
| K10 | z | -0.3181 | -0.2101 | 0.1172 | -0.1972 | -0.2462 | 0.9333 |
| K11 | x | -0.4582 | -0.2548 | 1.1135 | 1.0948 | -0.3156 | 0.4072 |
| K11 | y | -0.4140 | -0.5538 | 0.3900 | -0.5395 | -0.0514 | -0.4125 |
| K11 | z | 0.1300 | -1.1391 | -1.6303 | 0.0337 | 0.1642 | -0.5217 |
| K12 | x | -0.5853 | -0.3295 | -0.3968 | -0.1801 | 0.3765 | -0.3120 |
| K12 | y | -0.3601 | -0.3708 | 0.0444 | -0.1905 | -0.2260 | 0.0404 |
| K12 | z | 0.3961 | 0.0714 | 1.1170 | 0.2895 | -0.7990 | 0.0367 |
| K13 | x | -0.7287 | 0.2457 | -0.1064 | -0.3203 | -0.0928 | -0.9421 |
| K13 | y | -0.2876 | -1.0310 | -0.6349 | 0.0863 | 0.0019 | 0.1089 |
| K13 | z | -0.6468 | 0.2875 | 1.0433 | 0.8079 | -0.3944 | 0.1888 |
| K14 | x | 0.3970 | 1.0059 | 0.4221 | -0.3818 | -0.0747 | 0.2871 |
| K14 | y | -0.0334 | -0.3494 | -0.9094 | -0.3094 | 0.6180 | 0.7342 |
| K14 | z | -0.6888 | 0.3590 | -0.5841 | -0.2270 | 0.3227 | 0.7427 |
| K15 | x | 0.7604 | -0.3277 | -0.8830 | -0.1215 | 0.3287 | 0.3087 |
| K15 | y | -0.1181 | 0.5008 | 0.5925 | 0.0160 | -0.4601 | 0.4395 |
| K15 | z | 0.6799 | 0.0703 | 0.8442 | 0.4867 | 0.0239 | 0.3029 |
| K16 | x | -0.5293 | 0.0514 | -0.1407 | -0.1378 | -0.0870 | -0.4388 |
| K16 | y | -0.7146 | -0.5446 | 1.0238 | -0.0527 | -0.0816 | 0.3881 |
| K16 | z | -0.2897 | -0.6585 | 0.3200 | 0.5895 | 0.8043 | -0.4959 |
| Br1 | x | -1.7082 | -2.2052 | 0.8734 | -0.0588 | 2.5346 | -0.3503 |
| Br1 | y | 0.3014 | 0.8871 | 0.3331 | 1.7381 | 0.0990 | -1.5072 |
| Br1 | z | 2.5854 | 1.7698 | 1.3602 | -0.3513 | 0.1722 | 0.4355 |
| Br2 | x | -1.6684 | 1.8708 | -0.5751 | -0.1247 | -0.4131 | -1.6256 |
| Br2 | y | -2.3192 | 0.3069 | -2.2483 | 0.2514 | -0.4195 | 1.8140 |
| Br2 | z | -0.5368 | 0.1682 | 0.4707 | -2.3492 | -0.5427 | -0.1875 |
| Br3 | x | -10.4812 | -3.4520 | -1.1692 | 0.5555 | -0.6284 | 0.0826 |
| Br3 | y | 0.9855 | 3.4244 | 1.0691 | 1.8783 | 1.4965 | -2.4011 |
| Br3 | z | 1.4378 | 3.1584 | 5.2127 | 1.1237 | 0.0996 | 0.8591 |
| Br4 | x | 1.1220 | 1.2620 | 0.3833 | 0.1434 | -1.4829 | -3.0924 |
| Br4 | y | -2.5198 | 0.4368 | -0.9278 | -0.6332 | 0.2088 | -0.0073 |
| Br4 | z | -1.2412 | -2.1608 | -8.5841 | -2.4880 | 2.7495 | -0.2442 |
| Br5 | x | 7.8951 | 5.6316 | 5.9270 | 3.3279 | -4.9445 | -3.5152 |
| Br5 | y | -5.1820 | -5.3890 | -4.5765 | -4.9096 | 4.0693 | 5.1717 |
| Br5 | z | -6.7928 | -6.1244 | -7.3090 | -3.0383 | 3.6040 | 3.8771 |
| Br6 | x | -4.5324 | -2.7247 | -0.3596 | 1.1736 | 0.4610 | 0.2589 |
| Br6 | y | 1.1166 | -0.6236 | -0.5711 | -1.5179 | 0.5809 | -2.1975 |
| Br6 | z | 1.2698 | -2.2163 | -3.9417 | -0.0030 | -0.9259 | -0.1649 |
| Br7 | x | -1.6925 | -0.5137 | 0.0045 | 0.1225 | -0.2153 | 1.4453 |
| Br7 | y | 1.8692 | -1.5362 | -0.0532 | -1.1017 | -0.2326 | -0.7244 |
| Br7 | z | -0.4587 | -1.7379 | -1.6546 | -0.1342 | 0.4496 | 0.1070 |
| Br8 | x | -2.5159 | -1.0666 | 1.0336 | -2.5152 | 0.0092 | 0.1918 |
| Br8 | y | -1.5716 | 2.4703 | -1.5224 | -2.0873 | -2.6465 | -1.2976 |
| Br8 | z | -1.3445 | -3.9859 | -4.0091 | -0.8425 | 1.1894 | -1.3741 |
| Br9 | x | 2.2801 | -0.2140 | -2.4171 | 0.9297 | 0.5218 | -1.0223 |
| Br9 | y | 0.2766 | -0.5414 | 1.9028 | -0.3236 | 1.3566 | -1.1981 |
| Br9 | z | 0.1546 | 0.5175 | 0.3355 | 2.7678 | -3.2962 | 0.6728 |
| Br10 | x | 1.3334 | 0.8210 | -2.9564 | 0.3852 | -0.1922 | 0.8462 |
| Br10 | y | 0.6070 | -0.7915 | 0.6085 | -3.2066 | 1.0939 | 0.9888 |
| Br10 | z | 0.4423 | -1.7792 | 5.0418 | 2.2890 | -1.9957 | 0.3969 |
| Br11 | x | 4.6419 | 2.8432 | 1.9113 | 0.3780 | 0.8665 | -0.6269 |
| Br11 | y | -0.9901 | 0.9159 | 1.9629 | 0.0281 | 0.3022 | 2.3622 |
| Br11 | z | 0.6783 | 0.4646 | -1.5312 | 2.1040 | 0.0380 | 1.7079 |
| Br12 | x | -3.0641 | 1.1312 | 2.1946 | 1.4405 | -1.4155 | -1.5248 |
| Br12 | y | -1.3739 | -3.7260 | 3.0959 | -2.2878 | 0.7379 | 1.7437 |
| Br12 | z | -1.0372 | -2.2729 | -2.5581 | 2.5197 | 0.8859 | 0.5360 |
| Br13 | x | 7.6688 | -0.7641 | -0.0032 | 0.1334 | -0.0916 | 1.7854 |
| Br13 | y | 2.3199 | 4.0030 | 4.6427 | -1.2602 | -0.5750 | -1.7478 |
| Br13 | z | 1.5407 | -1.9253 | 0.9456 | 4.6575 | -0.5373 | -0.0921 |
| Br14 | x | 6.6408 | -0.1982 | 0.6367 | -0.0363 | 0.9522 | 1.6789 |
| Br14 | y | 2.2371 | 4.8374 | 5.4435 | -1.4581 | -0.5462 | -1.5203 |
| Br14 | z | 1.6292 | -1.6610 | 0.9144 | 4.8938 | -0.2968 | -0.3478 |
| Br15 | x | 5.2634 | -1.7150 | -0.4794 | -0.6937 | -1.2708 | 2.6545 |
| Br15 | y | 3.0121 | 5.8074 | 3.5348 | -0.3163 | 0.1367 | -0.3323 |
| Br15 | z | -1.8849 | -1.7900 | -0.0645 | 2.5736 | 0.0766 | -2.3550 |
| Br16 | x | 5.2320 | 0.1129 | 2.6480 | 0.4150 | -0.1952 | -0.7414 |
| Br16 | y | -0.7717 | -1.8722 | 0.5552 | 0.1731 | 1.2334 | -1.0488 |
| Br16 | z | -0.6265 | 1.3009 | 2.4688 | -0.0330 | 2.5686 | 0.9297 |
| Br17 | x | -3.7431 | -1.3513 | 0.2180 | 1.1100 | 2.5882 | -0.3765 |
| Br17 | y | -0.1073 | -0.9468 | -1.4260 | 2.0467 | 0.4083 | -1.0492 |
| Br17 | z | 3.1582 | 1.8268 | -0.6820 | -1.7223 | -0.4918 | 1.3893 |
| Br18 | x | -1.6609 | 1.7530 | -0.5983 | -0.1894 | -0.4638 | -1.5947 |
| Br18 | y | -2.3400 | 0.2755 | -2.4434 | 0.3661 | -0.3600 | 2.0593 |
| Br18 | z | -0.5883 | 0.3819 | -0.1060 | -2.4841 | -0.6813 | -0.3393 |
| Br19 | x | -2.3929 | -1.3448 | 0.0145 | 0.7554 | -0.5384 | 0.1764 |
| Br19 | y | 1.5627 | 1.5693 | 0.0981 | 0.0515 | 0.9108 | -0.8570 |
| Br19 | z | 0.2246 | 0.9077 | 1.8738 | 0.1746 | 0.8195 | 0.6680 |
| Br20 | x | 1.8309 | -1.0049 | 0.2514 | 1.1940 | 0.7561 | -0.9054 |
| Br20 | y | -1.7042 | 0.3599 | 1.1008 | 0.4782 | 0.7437 | -1.4638 |
| Br20 | z | 1.2846 | 0.7649 | -1.4309 | -0.0067 | 0.0470 | 1.1589 |
| Br21 | x | 1.6006 | -1.1839 | 0.3816 | 1.1802 | 1.0180 | -1.1573 |
| Br21 | y | -1.8566 | 0.3070 | 1.0007 | 0.2191 | 0.6963 | -1.5262 |
| Br21 | z | 1.7771 | 0.4584 | -0.8521 | 0.0977 | 0.2871 | 1.3622 |
| Br22 | x | -4.8520 | -2.7640 | -0.5870 | 0.8727 | 0.4594 | 0.2538 |
| Br22 | y | 1.0577 | -0.6914 | -0.8204 | -1.8563 | 0.6612 | -2.2141 |
| Br22 | z | 1.4606 | -2.2674 | -4.1036 | -0.0247 | -0.6114 | 0.0726 |
| Br23 | x | -5.5359 | -1.9396 | -0.6196 | -0.4359 | -2.5018 | 1.0415 |
| Br23 | y | 2.6654 | 1.0947 | 0.0395 | -2.4785 | -0.0919 | -1.1925 |
| Br23 | z | -2.4698 | -3.9949 | -6.5683 | -0.8955 | -1.3057 | -1.2708 |
| Br24 | x | -1.5643 | -2.3707 | 1.9136 | -1.6929 | 0.4746 | 2.2469 |
| Br24 | y | 1.2117 | 1.6610 | -2.5499 | -2.6398 | -2.8893 | -2.7859 |
| Br24 | z | -0.1824 | -3.8429 | -5.0009 | -2.1552 | 2.4602 | -1.8104 |
| Br25 | x | 1.0291 | -1.2283 | -3.1468 | 1.1714 | 0.2023 | 0.0173 |
| Br25 | y | 1.4008 | 0.1341 | 2.0550 | -0.4624 | 1.4460 | -1.8783 |
| Br25 | z | -0.7958 | -0.0879 | 0.0545 | 2.8768 | -3.6841 | 1.2408 |
| Br26 | x | 1.4220 | 0.8587 | -3.2746 | 0.6392 | -0.1657 | 0.7381 |
| Br26 | y | 0.5500 | -1.4687 | 0.4854 | -3.5556 | 1.2793 | 1.1590 |
| Br26 | z | 0.2603 | -1.2804 | 3.3436 | 2.2678 | -2.1264 | 0.7208 |
| Br27 | x | 4.2915 | 3.2221 | 1.9725 | 0.4715 | 1.0448 | -0.4129 |
| Br27 | y | -0.6760 | 0.7808 | 2.0209 | 0.1472 | 0.3569 | 2.2373 |
| Br27 | z | 0.5087 | 0.6107 | -1.7990 | 2.0809 | -0.0492 | 1.6933 |
| Br28 | x | -1.6678 | 1.9280 | -0.0451 | 0.0654 | -2.8395 | -1.5117 |
| Br28 | y | -1.3378 | -2.6187 | 2.3382 | -1.3598 | -0.2308 | 2.0153 |
| Br28 | z | -1.9810 | -0.6289 | -2.8990 | 1.5847 | -0.9443 | -0.3600 |
| Br29 | x | 7.7924 | 5.6951 | 5.6995 | 3.4286 | -4.9429 | -4.3189 |
| Br29 | y | -5.0295 | -4.6623 | -4.2347 | -5.0170 | 3.7831 | 4.7395 |
| Br29 | z | -5.1234 | -5.4982 | -7.7879 | -2.6658 | 2.8687 | 2.8920 |
| Br30 | x | 1.1625 | 1.4847 | 0.4133 | 0.1273 | -1.5863 | -3.0510 |
| Br30 | y | -2.3056 | 0.1075 | -1.2444 | -0.8445 | 0.3106 | -0.0995 |
| Br30 | z | -1.1270 | -2.2053 | -9.3738 | -2.6541 | 2.8070 | -0.1627 |
| Br31 | x | 0.6411 | -2.8452 | -1.6142 | -0.6532 | -1.1731 | -0.0877 |
| Br31 | y | 0.3522 | 2.5437 | 0.9713 | -0.9568 | -1.4525 | -1.1541 |
| Br31 | z | -1.2115 | -0.3129 | 0.8999 | 0.3969 | -1.1392 | -1.5273 |
| Br32 | x | 5.6197 | 0.1668 | 2.8734 | 0.6129 | -0.0065 | -0.8084 |
| Br32 | y | -0.5450 | -2.2268 | 0.7459 | 0.4917 | 1.6336 | -0.7235 |
| Br32 | z | -0.4673 | 1.3459 | 2.3214 | 0.1070 | 2.4251 | 0.8864 |
| Ca1 | x | 0.7362 | 2.2116 | -0.6323 | -0.0503 | -0.2079 | -0.0712 |
| Ca1 | y | -2.1970 | -1.2234 | 1.1477 | -0.3571 | 0.1204 | 1.2049 |
| Ca1 | z | 0.7692 | -0.4192 | -0.9361 | -0.4846 | -0.5285 | 0.3758 |

Summing over the atoms with a mode's eigenvector, over the roots of the masses, gives its Raman tensor, in Å²/√amu. A degenerate mode has one for each partner.

| cm⁻¹ | Symmetry | xx | yy | zz | yz | xz | xy |
| --- | --- | --- | --- | --- | --- | --- | --- |
| 17.8 | A | 0.029 | 0.040 | 0.102 | 0.066 | -0.116 | -0.032 |
| 20.4 | A | 0.044 | -0.136 | -0.275 | 0.014 | 0.152 | 0.143 |
| 24.1 | A | -0.014 | 0.000 | -0.066 | 0.023 | -0.008 | 0.015 |
| 25.1 | A | 0.044 | 0.062 | 0.163 | 0.059 | -0.016 | -0.110 |
| 25.3 | A | -0.008 | -0.088 | -0.079 | 0.133 | 0.072 | 0.064 |
| 26.5 | A | 0.112 | -0.022 | 0.142 | 0.158 | -0.028 | 0.056 |
| 27.6 | A | 0.150 | 0.035 | 0.013 | 0.166 | -0.086 | 0.121 |
| 29.3 | A | 0.004 | 0.062 | 0.017 | 0.093 | 0.051 | 0.073 |
| 31.1 | A | -0.047 | 0.014 | -0.171 | 0.008 | 0.141 | 0.157 |
| 32.1 | A | -0.009 | -0.007 | -0.251 | -0.123 | 0.099 | 0.093 |
| 32.6 | A | 0.041 | -0.088 | 0.332 | 0.261 | -0.147 | -0.135 |
| 34.0 | A | -0.267 | -0.070 | 0.116 | -0.655 | -0.047 | -0.103 |
| 34.7 | A | 0.165 | -0.027 | 0.050 | 0.300 | 0.015 | 0.065 |
| 35.4 | A | 0.041 | 0.141 | 0.057 | 0.193 | -0.266 | -0.007 |
| 36.0 | A | -0.055 | -0.182 | -0.093 | -0.110 | 0.410 | 0.180 |
| 36.5 | A | -0.067 | 0.058 | -0.162 | 0.061 | 0.045 | -0.163 |
| 38.1 | A | -0.230 | 0.135 | -0.039 | -0.174 | -0.023 | -0.163 |
| 38.6 | A | 0.128 | -0.068 | 0.064 | 0.183 | -0.124 | 0.064 |
| 38.8 | A | 0.016 | -0.061 | -0.164 | 0.009 | -0.041 | 0.168 |
| 39.5 | A | 0.014 | -0.080 | -0.140 | 0.030 | -0.042 | 0.051 |
| 40.0 | A | 0.105 | 0.148 | -0.355 | -0.158 | 0.134 | -0.005 |
| 41.0 | A | 0.141 | 0.113 | -0.105 | -0.192 | 0.052 | -0.131 |
| 41.8 | A | -0.052 | -0.124 | 0.152 | -0.032 | 0.059 | 0.247 |
| 42.5 | A | -0.138 | 0.092 | 0.209 | 0.030 | -0.202 | -0.148 |
| 42.7 | A | -0.069 | 0.102 | 0.132 | 0.020 | -0.157 | -0.125 |
| 44.4 | A | 0.041 | 0.051 | 0.232 | 0.011 | -0.139 | -0.066 |
| 44.6 | A | -0.176 | -0.244 | -0.086 | -0.004 | 0.145 | 0.064 |
| 45.0 | A | -0.138 | -0.051 | -0.076 | -0.183 | 0.181 | -0.204 |
| 45.7 | A | -0.069 | 0.140 | 0.226 | -0.315 | -0.074 | -0.118 |
| 46.3 | A | 0.201 | 0.088 | -0.435 | 0.183 | -0.090 | 0.370 |
| 47.1 | A | 0.054 | 0.231 | -0.177 | 0.245 | -0.108 | 0.158 |
| 47.4 | A | -0.051 | -0.089 | 0.079 | -0.178 | 0.049 | 0.052 |
| 48.0 | A | 0.050 | 0.090 | 0.150 | -0.146 | -0.009 | 0.028 |
| 49.0 | A | 0.079 | -0.306 | -0.269 | 0.240 | 0.061 | -0.198 |
| 50.3 | A | -0.075 | 0.096 | -0.160 | 0.108 | -0.064 | 0.049 |
| 50.6 | A | 0.099 | 0.006 | -0.166 | 0.038 | -0.032 | 0.015 |
| 51.1 | A | -0.161 | 0.091 | -0.122 | -0.557 | 0.246 | 0.258 |
| 51.6 | A | -0.106 | -0.055 | -0.246 | -0.186 | 0.108 | 0.095 |
| 52.4 | A | 0.192 | 0.242 | 0.182 | 0.081 | -0.091 | -0.121 |
| 53.4 | A | -0.108 | 0.246 | 0.142 | -0.163 | 0.064 | -0.072 |
| 53.6 | A | -0.126 | 0.010 | -0.234 | -0.161 | 0.222 | -0.055 |
| 54.5 | A | 0.016 | 0.012 | 0.215 | -0.077 | -0.125 | 0.048 |
| 54.8 | A | -0.137 | 0.312 | 0.300 | 0.053 | -0.164 | -0.087 |
| 56.1 | A | -0.132 | 0.062 | 0.323 | -0.055 | -0.001 | 0.261 |
| 56.6 | A | -0.065 | -0.066 | -0.197 | -0.046 | 0.105 | 0.024 |
| 56.9 | A | 0.114 | 0.071 | -0.231 | 0.004 | 0.032 | -0.095 |
| 57.4 | A | 0.124 | -0.244 | -0.726 | 0.084 | -0.039 | 0.051 |
| 58.3 | A | 0.032 | -0.133 | -0.107 | 0.040 | 0.049 | 0.168 |
| 59.1 | A | 0.081 | 0.291 | 0.029 | -0.370 | -0.155 | -0.166 |
| 59.5 | A | 0.166 | -0.036 | -0.275 | -0.392 | 0.212 | -0.207 |
| 59.7 | A | 0.096 | 0.020 | -0.125 | -0.368 | 0.134 | -0.085 |
| 60.9 | A | 0.044 | 0.219 | -0.087 | -0.125 | 0.139 | -0.167 |
| 61.4 | A | 0.180 | 0.044 | -0.018 | 0.077 | 0.191 | -0.225 |
| 61.9 | A | -0.168 | -0.156 | -0.199 | 0.031 | -0.025 | 0.170 |
| 62.1 | A | -0.164 | -0.305 | 0.219 | -0.207 | 0.056 | 0.272 |
| 62.6 | A | -0.295 | 0.127 | 0.068 | 0.037 | -0.050 | 0.057 |
| 63.3 | A | 0.093 | -0.137 | -0.033 | 0.110 | 0.050 | -0.020 |
| 63.6 | A | -0.323 | -0.050 | 0.208 | -0.172 | 0.229 | 0.028 |
| 65.0 | A | 0.158 | -0.041 | -0.314 | 0.114 | -0.157 | 0.057 |
| 65.3 | A | 0.355 | 0.085 | -0.151 | 0.079 | -0.018 | -0.004 |
| 65.7 | A | -0.090 | -0.010 | 0.135 | -0.049 | 0.040 | -0.014 |
| 66.3 | A | -0.346 | 0.229 | 0.415 | -0.024 | 0.017 | 0.084 |
| 67.0 | A | 0.321 | -0.110 | -0.136 | -0.074 | -0.023 | -0.027 |
| 67.7 | A | 0.132 | 0.210 | 0.092 | 0.135 | -0.237 | 0.084 |
| 68.3 | A | 0.138 | 0.601 | 0.189 | -0.237 | 0.003 | -0.189 |
| 68.7 | A | -0.408 | -0.401 | -0.223 | 0.020 | 0.131 | 0.090 |
| 69.3 | A | 0.079 | 0.176 | 0.242 | 0.041 | -0.012 | 0.066 |
| 70.0 | A | 0.034 | -0.339 | -0.244 | -0.078 | -0.091 | 0.198 |
| 70.6 | A | 0.153 | -0.305 | -0.079 | -0.195 | 0.233 | -0.060 |
| 71.0 | A | -0.003 | 0.073 | 0.274 | 0.045 | -0.234 | -0.052 |
| 71.7 | A | 0.282 | 0.173 | -0.141 | 0.260 | 0.147 | -0.107 |
| 72.3 | A | 0.147 | 0.087 | 0.142 | 0.550 | -0.089 | -0.136 |
| 72.8 | A | 0.054 | 0.201 | -0.139 | -0.069 | -0.169 | 0.097 |
| 73.0 | A | -0.100 | -0.711 | 0.126 | 0.249 | 0.249 | -0.361 |
| 74.0 | A | -0.271 | -0.029 | 0.094 | -0.193 | 0.121 | 0.047 |
| 74.7 | A | -0.058 | -0.002 | 0.125 | 0.226 | -0.126 | -0.098 |
| 75.8 | A | -0.077 | 0.086 | 0.019 | -0.369 | 0.111 | 0.037 |
| 76.3 | A | -0.178 | 0.522 | 0.630 | -0.102 | -0.240 | -0.078 |
| 76.4 | A | -0.075 | -0.051 | -0.044 | -0.045 | 0.063 | 0.039 |
| 77.4 | A | -0.071 | 0.264 | 0.149 | -0.129 | -0.130 | 0.029 |
| 78.8 | A | -0.397 | -0.434 | 0.090 | 0.398 | 0.200 | -0.133 |
| 79.4 | A | -0.082 | 0.015 | 0.040 | 0.048 | 0.040 | 0.071 |
| 80.1 | A | -0.052 | -0.086 | -0.103 | 0.064 | 0.049 | 0.002 |
| 80.3 | A | -0.029 | 0.043 | -0.045 | -0.087 | -0.113 | 0.385 |
| 81.3 | A | -0.047 | -0.128 | -0.120 | 0.051 | 0.146 | 0.113 |
| 81.9 | A | -0.335 | 0.114 | 0.429 | -0.046 | 0.087 | 0.102 |
| 82.0 | A | 0.059 | -0.083 | -0.112 | 0.126 | 0.084 | 0.059 |
| 82.8 | A | -0.156 | 0.098 | 0.003 | 0.058 | -0.136 | -0.358 |
| 82.9 | A | 0.099 | 0.035 | 0.082 | -0.203 | 0.181 | 0.214 |
| 83.7 | A | 0.065 | -0.247 | -0.273 | -0.054 | 0.014 | 0.150 |
| 84.3 | A | -0.475 | -0.014 | -0.104 | 0.197 | 0.248 | -0.195 |
| 85.6 | A | -0.254 | 0.168 | 0.597 | 0.174 | -0.002 | 0.123 |
| 86.1 | A | -0.241 | 0.027 | 0.077 | -0.148 | -0.119 | 0.161 |
| 86.3 | A | -0.246 | -0.032 | 0.317 | 0.119 | 0.074 | 0.063 |
| 86.7 | A | 0.164 | -0.173 | -0.177 | 0.125 | 0.172 | -0.238 |
| 87.9 | A | 0.276 | 0.209 | 0.046 | -0.260 | 0.166 | 0.141 |
| 88.1 | A | 0.282 | -0.141 | -0.079 | -0.476 | 0.148 | -0.001 |
| 89.1 | A | -0.125 | -0.077 | -0.006 | -0.046 | 0.132 | 0.041 |
| 90.2 | A | -0.026 | -0.137 | -0.700 | 0.103 | 0.073 | -0.080 |
| 91.4 | A | 0.171 | -0.041 | -0.288 | 0.119 | 0.071 | 0.046 |
| 91.8 | A | -0.077 | -0.263 | -0.577 | 0.189 | -0.029 | -0.188 |
| 92.3 | A | -0.060 | -0.363 | 0.060 | -0.006 | -0.006 | 0.083 |
| 92.5 | A | 0.016 | -0.092 | -0.178 | -0.339 | -0.095 | 0.289 |
| 93.7 | A | 0.046 | 0.052 | -0.144 | 0.342 | -0.058 | -0.015 |
| 93.9 | A | 0.346 | 0.400 | 0.181 | 0.001 | 0.159 | 0.062 |
| 94.8 | A | 0.265 | -0.066 | 0.236 | -0.204 | -0.143 | -0.180 |
| 95.9 | A | -0.103 | -0.266 | -0.270 | -0.002 | 0.061 | -0.078 |
| 97.2 | A | 0.064 | -0.216 | -0.172 | -0.108 | 0.129 | -0.014 |
| 97.9 | A | -0.175 | 0.149 | 0.226 | 0.194 | -0.175 | -0.193 |
| 98.5 | A | 0.617 | 0.291 | 0.411 | 0.288 | -0.354 | -0.045 |
| 99.0 | A | -0.195 | -0.049 | 0.355 | 0.005 | -0.011 | 0.079 |
| 99.7 | A | -0.140 | 0.044 | -0.133 | 0.070 | 0.102 | -0.260 |
| 100.4 | A | 0.383 | 0.203 | -0.483 | -0.166 | 0.111 | -0.074 |
| 100.6 | A | 0.389 | 0.252 | 0.143 | -0.261 | 0.006 | -0.042 |
| 102.0 | A | 0.024 | -0.312 | -0.219 | 0.030 | -0.076 | -0.028 |
| 102.5 | A | -0.341 | -0.391 | -0.185 | -0.165 | -0.139 | 0.235 |
| 102.8 | A | -0.441 | -0.084 | 0.075 | 0.060 | -0.002 | -0.087 |
| 103.3 | A | 0.154 | 0.237 | 0.423 | 0.164 | 0.160 | 0.054 |
| 103.7 | A | -0.098 | -0.059 | 0.010 | 0.090 | 0.183 | -0.083 |
| 105.1 | A | 0.036 | -0.113 | 0.241 | 0.280 | -0.097 | -0.206 |
| 105.3 | A | 0.971 | -0.059 | 0.206 | -0.021 | 0.019 | 0.097 |
| 106.0 | A | 0.275 | 0.078 | 0.800 | 0.217 | -0.074 | -0.104 |
| 106.5 | A | -0.186 | 0.008 | 0.036 | 0.084 | 0.112 | -0.075 |
| 107.2 | A | 0.303 | -0.014 | 0.140 | -0.111 | 0.132 | 0.115 |
| 108.2 | A | -0.163 | -0.219 | -0.319 | -0.152 | 0.013 | 0.101 |
| 108.9 | A | 0.447 | 0.532 | 0.349 | 0.035 | -0.074 | -0.096 |
| 109.3 | A | 0.113 | -0.219 | -0.058 | -0.056 | 0.217 | 0.301 |
| 110.5 | A | -0.043 | 0.170 | 0.004 | 0.007 | 0.090 | -0.142 |
| 111.3 | A | -0.699 | -0.181 | -0.931 | -0.116 | 0.079 | 0.106 |
| 111.8 | A | 0.085 | 0.145 | -0.035 | -0.117 | 0.034 | -0.026 |
| 112.5 | A | 0.393 | 0.320 | 0.326 | 0.018 | -0.152 | -0.060 |
| 112.6 | A | 0.320 | 0.508 | 0.172 | 0.000 | -0.114 | -0.335 |
| 113.6 | A | -0.213 | 0.041 | -0.097 | -0.204 | 0.017 | 0.044 |
| 114.5 | A | -0.463 | -0.602 | -0.705 | -0.037 | 0.085 | 0.109 |
| 115.1 | A | -0.160 | -0.375 | -0.093 | 0.018 | 0.083 | 0.106 |
| 117.2 | A | -0.113 | 0.073 | 0.059 | 0.206 | -0.042 | -0.196 |
| 117.8 | A | 0.483 | 0.538 | 0.502 | -0.039 | -0.257 | -0.063 |
| 118.2 | A | -0.431 | -0.421 | -0.158 | 0.161 | 0.232 | -0.026 |
| 119.0 | A | 0.264 | 0.089 | 0.416 | 0.078 | 0.010 | -0.303 |
| 120.5 | A | 0.377 | 0.319 | -0.187 | 0.077 | -0.230 | -0.388 |
| 122.2 | A | -0.036 | -0.102 | -0.041 | -0.021 | 0.173 | 0.070 |
| 123.2 | A | 0.069 | -0.049 | -0.476 | -0.356 | 0.317 | 0.184 |
| 123.8 | A | -0.165 | 0.248 | 0.312 | 0.348 | -0.366 | -0.223 |
| 124.5 | A | 0.286 | 0.278 | 0.167 | -0.022 | -0.026 | 0.031 |
| 125.3 | A | 0.472 | 0.653 | 0.388 | 0.167 | -0.256 | -0.037 |
| 126.2 | A | -0.342 | 0.031 | -0.256 | -0.084 | 0.143 | -0.022 |
| 128.0 | A | 0.135 | 0.339 | 0.457 | 0.230 | -0.129 | 0.177 |
| 128.7 | A | 0.080 | 0.207 | 0.498 | 0.169 | 0.023 | 0.281 |
| 129.2 | A | -0.052 | 0.485 | 0.374 | -0.008 | 0.120 | -0.035 |
| 130.0 | A | 0.195 | 0.207 | 0.367 | 0.070 | 0.033 | -0.270 |
| 131.3 | A | 0.223 | 0.206 | 0.249 | 0.078 | -0.057 | 0.169 |
| 132.0 | A | 0.208 | -0.299 | 0.088 | 0.138 | 0.103 | -0.038 |
| 133.0 | A | -0.037 | 0.396 | -0.235 | -0.193 | -0.071 | 0.111 |
| 133.8 | A | 0.390 | 0.094 | 0.123 | -0.012 | 0.117 | 0.083 |
| 135.0 | A | -0.325 | 0.415 | 0.017 | -0.160 | -0.211 | 0.167 |
| 137.0 | A | 0.326 | 0.179 | 0.157 | 0.171 | -0.067 | -0.284 |
| 138.2 | A | 0.155 | 0.313 | 0.198 | 0.226 | -0.092 | -0.174 |
| 139.4 | A | -1.143 | -0.751 | -1.146 | -0.354 | 0.715 | 0.136 |
| 140.9 | A | 0.432 | 0.198 | 0.254 | 0.065 | -0.016 | -0.028 |
| 142.5 | A | 0.094 | 0.239 | 0.249 | 0.089 | -0.253 | -0.140 |
| 144.5 | A | -0.116 | -0.028 | -0.067 | -0.053 | -0.197 | -0.191 |
| 145.2 | A | -0.852 | -0.575 | -0.496 | -0.180 | 0.371 | 0.382 |
| 145.7 | A | 0.764 | 0.979 | 0.938 | 0.383 | -0.608 | -0.606 |
| 147.6 | A | -0.670 | -0.662 | -0.653 | -0.111 | 0.568 | 0.403 |
| 150.0 | A | 0.950 | 0.786 | 0.611 | 0.398 | -0.381 | -0.480 |
| 150.6 | A | 0.207 | 0.315 | 0.272 | 0.164 | -0.014 | 0.050 |
| 154.0 | A | 0.054 | 0.231 | -0.004 | -0.033 | -0.254 | -0.128 |
| 155.2 | A | 0.204 | -0.230 | 0.115 | -0.003 | 0.205 | 0.109 |
| 156.8 | A | -0.453 | -0.188 | -0.064 | -0.088 | -0.179 | -0.159 |
| 159.1 | A | -0.150 | -0.116 | -0.062 | 0.080 | 0.033 | -0.087 |
| 159.8 | A | -1.016 | -0.879 | -0.612 | -0.170 | -0.022 | 0.175 |
| 163.0 | A | -0.367 | -0.169 | -0.271 | -0.148 | -0.211 | -0.030 |
| 167.8 | A | 0.437 | 0.276 | 0.234 | 0.108 | -0.151 | 0.025 |
| 169.7 | A | -0.275 | -0.381 | -0.194 | 0.247 | -0.157 | 0.069 |
| 177.6 | A | 0.271 | 0.169 | 0.130 | 0.199 | -0.198 | -0.006 |
| 186.6 | A | 0.230 | 0.031 | -0.409 | -0.037 | -0.094 | -0.206 |
| 234.6 | A | -0.587 | -0.715 | -1.104 | -0.127 | 0.433 | 0.354 |
| 235.7 | A | 0.207 | 0.151 | 0.552 | 0.085 | -0.167 | -0.235 |
| 244.7 | A | -0.371 | -0.509 | 0.084 | -0.037 | -0.006 | 0.144 |
| 258.3 | A | -1.504 | -2.008 | -1.968 | 0.037 | 0.463 | 0.116 |
| 262.3 | A | 0.949 | 1.259 | 1.147 | -0.058 | -0.216 | 0.081 |
| 345.3 | A | 0.050 | -1.372 | 0.631 | -0.245 | -0.556 | 0.364 |
| 349.1 | A | -0.144 | 0.940 | -0.570 | 0.253 | 0.444 | -0.341 |
| 433.4 | A | 0.522 | 0.122 | 0.179 | 0.322 | -0.258 | -0.370 |
| 441.3 | A | -0.022 | 0.052 | -0.050 | -0.118 | -0.004 | -0.016 |
| 443.3 | A | -0.707 | 0.023 | -0.980 | -0.236 | 0.292 | 0.282 |
| 447.5 | A | 0.066 | 0.018 | -0.057 | -0.037 | 0.033 | 0.004 |
| 518.4 | A | 1.205 | 0.029 | 0.796 | 0.459 | -0.809 | -0.552 |
| 521.5 | A | -0.323 | 0.021 | -0.334 | -0.112 | 0.281 | 0.164 |

#### The lines of a powder

A powder sees only a tensor's mean a and its anisotropy γ, summed in squares over any partners. The activity, here for each primitive cell, is 45a² + 7γ², and the depolarisation ratio is 3γ²/(45a² + 4γ²), which is 0.75 unless the mode keeps the whole symmetry. For the strongest line, at 34 cm⁻¹ (A), a² = 0.0055 and γ² = 1.4349 Å⁴/amu, so 45a² + 7γ² = 10.29. A line's area is the activity times (ν₀ − ν)⁴ (n + 1)/ν, where ν₀ is the laser's 18,797 cm⁻¹ and n is the mode's occupation, here 5.652 at 300 K. These modes include polar ones. Light that is sent straight back makes a wave along its own path, whose field mixes those modes and moves some of their scattering to other frequencies. So the waves were found for 300 directions, and each one's scattering was shared among the modes that it is made of, with a weight of 1/(1 + (Δ/15 cm⁻¹)⁴) for its distance Δ from each. That usually lowers a polar line's activity, and mixing can raise it. The depolarisation ratios are those of the plain tensors. For this line the activity that is seen becomes 7.79. As the share of the light that is sent straight back, this line's is 54.6 × 10⁻⁹ per cm and steradian.

| cm⁻¹ | Symmetry | a² | γ² | Activity (Å⁴/amu) | Activity seen | Depolarisation | Area (strongest = 100) | Kinetic energy and motion |
| --- | --- | --- | --- | --- | --- | --- | --- | --- |
| 17.8 | A | 0.0033 | 0.0612 | 0.576 | 0.541 | 0.47 | 24.3 | Br 46%, Pb 43% |
| 20.4 | A | 0.0149 | 0.208 | 2.13 | 2.15 | 0.41 | 74.1 | Br 56%, Pb 36% |
| 24.1 | A | 0.0007 | 0.0060 | 0.0738 | 0.0745 | 0.32 | 1.9 | Br 54%, Pb 34% |
| 25.1 | A | 0.0080 | 0.0597 | 0.779 | 0.782 | 0.30 | 18.1 | Pb 48%, Br 44% |
| 25.3 | A | 0.0034 | 0.0860 | 0.755 | 0.855 | 0.52 | 19.4 | Br 62%, Pb 26% |
| 26.5 | A | 0.0060 | 0.109 | 1.04 | 0.961 | 0.46 | 20.0 | Pb 47%, Br 44% |
| 27.6 | A | 0.0043 | 0.165 | 1.35 | 1.30 | 0.58 | 24.9 | Br 52%, Pb 39% |
| 29.3 | A | 0.0008 | 0.0524 | 0.402 | 0.422 | 0.64 | 7.2 | Pb 63%, Br 28% |
| 31.1 | A | 0.0046 | 0.161 | 1.33 | 1.38 | 0.57 | 21.0 | Br 65%, Pb 25% |
| 32.1 | A | 0.0079 | 0.160 | 1.48 | 1.64 | 0.48 | 23.4 | Br 55%, Pb 34% |
| 32.6 | A | 0.0090 | 0.463 | 3.65 | 3.67 | 0.62 | 51.0 | Br 54%, Pb 41% |
| 34.0 | A | 0.0055 | 1.43 | 10.3 | 7.79 | 0.72 | 100.0 | Br 54%, Pb 38% |
| 34.7 | A | 0.0039 | 0.311 | 2.35 | 4.04 | 0.66 | 49.7 | Br 50%, Pb 41% |
| 35.4 | A | 0.0064 | 0.332 | 2.61 | 2.34 | 0.62 | 27.7 | Br 67%, Pb 27% |
| 36.0 | A | 0.0121 | 0.649 | 5.09 | 4.56 | 0.62 | 52.4 | Br 55%, Pb 36% |
| 36.5 | A | 0.0033 | 0.133 | 1.08 | 1.94 | 0.59 | 21.7 | Br 53%, Pb 37% |
| 38.1 | A | 0.0020 | 0.272 | 1.99 | 1.92 | 0.69 | 19.8 | Br 56%, Pb 32% |
| 38.6 | A | 0.0017 | 0.189 | 1.40 | 1.42 | 0.68 | 14.2 | Pb 53%, Br 41% |
| 38.8 | A | 0.0048 | 0.115 | 1.02 | 1.30 | 0.51 | 12.9 | Br 55%, Pb 35% |
| 39.5 | A | 0.0047 | 0.0338 | 0.449 | 0.750 | 0.29 | 7.2 | Br 52%, Pb 39% |
| 40.0 | A | 0.0011 | 0.363 | 2.59 | 2.42 | 0.72 | 22.7 | Br 53%, Pb 37% |
| 41.0 | A | 0.0025 | 0.225 | 1.69 | 1.58 | 0.67 | 14.1 | Br 57%, Pb 31% |
| 41.8 | A | 0.0001 | 0.258 | 1.81 | 1.75 | 0.75 | 15.1 | Br 59%, Pb 30% |
| 42.5 | A | 0.0029 | 0.284 | 2.12 | 2.07 | 0.67 | 17.3 | Br 61%, Pb 29% |
| 42.7 | A | 0.0031 | 0.158 | 1.24 | 1.11 | 0.62 | 9.2 | Br 49%, Pb 43% |
| 44.4 | A | 0.0116 | 0.106 | 1.26 | 1.21 | 0.34 | 9.3 | Br 51%, Pb 38% |
| 44.6 | A | 0.0285 | 0.0940 | 1.94 | 1.94 | 0.17 | 14.8 | Br 46%, Pb 44% |
| 45.0 | A | 0.0078 | 0.330 | 2.66 | 2.55 | 0.59 | 19.1 | Pb 49%, Br 38% |
| 45.7 | A | 0.0098 | 0.425 | 3.42 | 3.62 | 0.60 | 26.3 | Br 58%, Pb 30% |
| 46.3 | A | 0.0023 | 0.881 | 6.28 | 4.75 | 0.73 | 33.7 | Br 54%, Pb 32% |
| 47.1 | A | 0.0013 | 0.415 | 2.97 | 3.77 | 0.72 | 25.8 | Br 60%, Pb 27% |
| 47.4 | A | 0.0004 | 0.134 | 0.957 | 1.44 | 0.72 | 9.8 | Br 59%, Pb 27% |
| 48.0 | A | 0.0094 | 0.0746 | 0.944 | 1.94 | 0.31 | 12.8 | Br 52%, Pb 29%, K 17% |
| 49.0 | A | 0.0273 | 0.437 | 4.29 | 3.23 | 0.44 | 20.6 | Br 52%, Pb 33% |
| 50.3 | A | 0.0021 | 0.105 | 0.834 | 1.01 | 0.61 | 6.1 | Br 57%, Pb 29% |
| 50.6 | A | 0.0004 | 0.0625 | 0.456 | 0.827 | 0.70 | 5.0 | Br 63%, K 18%, Pb 16% |
| 51.1 | A | 0.0041 | 1.37 | 9.76 | 8.51 | 0.73 | 50.0 | Br 60%, Pb 27% |
| 51.6 | A | 0.0184 | 0.195 | 2.20 | 4.31 | 0.36 | 24.9 | Br 67%, K 18% |
| 52.4 | A | 0.0422 | 0.0913 | 2.54 | 2.01 | 0.12 | 11.3 | Br 65%, Pb 21% |
| 53.4 | A | 0.0087 | 0.207 | 1.84 | 1.91 | 0.51 | 10.3 | Br 69%, Pb 18% |
| 53.6 | A | 0.0136 | 0.279 | 2.57 | 1.89 | 0.48 | 10.2 | Br 66%, Pb 18%, K 15% |
| 54.5 | A | 0.0066 | 0.112 | 1.08 | 1.30 | 0.45 | 6.8 | Br 62%, Pb 22% |
| 54.8 | A | 0.0251 | 0.308 | 3.28 | 2.68 | 0.39 | 13.8 | Br 69%, Pb 17% |
| 56.1 | A | 0.0071 | 0.370 | 2.91 | 2.15 | 0.62 | 10.6 | Br 58%, K 21%, Pb 20% |
| 56.6 | A | 0.0119 | 0.0588 | 0.949 | 0.992 | 0.23 | 4.8 | Br 61%, Pb 29% |
| 56.9 | A | 0.0002 | 0.136 | 0.963 | 2.11 | 0.74 | 10.1 | Br 60%, K 20%, Pb 19% |
| 57.4 | A | 0.0796 | 0.579 | 7.63 | 5.61 | 0.29 | 26.5 | Br 62%, Pb 29% |
| 58.3 | A | 0.0048 | 0.120 | 1.06 | 2.36 | 0.52 | 10.8 | Br 64%, K 19%, Pb 16% |
| 59.1 | A | 0.0179 | 0.623 | 5.16 | 5.25 | 0.57 | 23.5 | Br 66%, Pb 16%, K 16% |
| 59.5 | A | 0.0023 | 0.870 | 6.19 | 4.16 | 0.73 | 18.4 | Br 62%, Pb 24% |
| 59.7 | A | 0 | 0.519 | 3.64 | 3.95 | 0.75 | 17.4 | Br 52%, Pb 36% |
| 60.9 | A | 0.0034 | 0.259 | 1.96 | 2.17 | 0.65 | 9.2 | Br 63%, Pb 23% |
| 61.4 | A | 0.0047 | 0.310 | 2.38 | 2.38 | 0.64 | 9.9 | Br 64%, Pb 21% |
| 61.9 | A | 0.0304 | 0.0933 | 2.02 | 2.70 | 0.16 | 11.1 | Br 60%, Pb 25% |
| 62.1 | A | 0.0069 | 0.580 | 4.37 | 3.45 | 0.66 | 14.0 | Br 72% |
| 62.6 | A | 0.0011 | 0.178 | 1.30 | 1.38 | 0.70 | 5.6 | Br 67%, Pb 19% |
| 63.3 | A | 0.0007 | 0.0850 | 0.625 | 0.843 | 0.69 | 3.3 | Br 61%, Pb 23% |
| 63.6 | A | 0.0030 | 0.459 | 3.35 | 3.39 | 0.70 | 13.2 | Br 65%, Pb 18%, K 17% |
| 65.0 | A | 0.0043 | 0.291 | 2.23 | 2.88 | 0.64 | 10.8 | Br 65%, K 23% |
| 65.3 | A | 0.0093 | 0.212 | 1.90 | 2.26 | 0.50 | 8.4 | Br 65%, K 21% |
| 65.7 | A | 0.0001 | 0.0514 | 0.366 | 0.709 | 0.73 | 2.6 | Br 70%, K 16% |
| 66.3 | A | 0.0099 | 0.496 | 3.92 | 3.41 | 0.61 | 12.3 | Br 69%, K 18% |
| 67.0 | A | 0.0006 | 0.218 | 1.55 | 2.04 | 0.73 | 7.2 | Br 69%, K 17% |
| 67.7 | A | 0.0209 | 0.255 | 2.73 | 2.46 | 0.39 | 8.5 | Br 68%, K 20% |
| 68.3 | A | 0.0957 | 0.469 | 7.59 | 4.65 | 0.23 | 15.9 | Br 68%, Pb 20% |
| 68.7 | A | 0.118 | 0.110 | 6.10 | 3.76 | 0.06 | 12.7 | Br 68%, K 17% |
| 69.3 | A | 0.0275 | 0.0388 | 1.51 | 1.83 | 0.08 | 6.1 | Br 61%, Pb 24% |
| 70.0 | A | 0.0335 | 0.273 | 3.42 | 3.72 | 0.31 | 12.1 | Br 65%, Pb 22% |
| 70.6 | A | 0.0059 | 0.446 | 3.39 | 3.80 | 0.65 | 12.2 | Br 69%, K 17% |
| 71.0 | A | 0.0132 | 0.240 | 2.28 | 2.78 | 0.46 | 8.8 | Br 63%, K 21%, Pb 15% |
| 71.7 | A | 0.0110 | 0.446 | 3.62 | 3.94 | 0.59 | 12.3 | Br 61%, Pb 27% |
| 72.3 | A | 0.0157 | 0.990 | 7.64 | 5.87 | 0.64 | 18.0 | Br 69%, K 21% |
| 72.8 | A | 0.0015 | 0.216 | 1.58 | 3.25 | 0.70 | 9.9 | Br 78% |
| 73.0 | A | 0.0520 | 1.33 | 11.6 | 9.92 | 0.52 | 29.9 | Br 72%, Pb 15% |
| 74.0 | A | 0.0047 | 0.266 | 2.08 | 1.94 | 0.62 | 5.7 | Br 57%, K 23%, Pb 18% |
| 74.7 | A | 0.0005 | 0.256 | 1.82 | 3.02 | 0.73 | 8.7 | Br 60%, K 22%, Pb 17% |
| 75.8 | A | 0.0001 | 0.469 | 3.29 | 4.50 | 0.75 | 12.6 | Br 67%, Pb 17%, K 16% |
| 76.3 | A | 0.105 | 0.800 | 10.3 | 5.79 | 0.30 | 16.1 | Br 66%, K 19% |
| 76.4 | A | 0.0032 | 0.0232 | 0.308 | 1.61 | 0.29 | 4.4 | Br 45%, K 40% |
| 77.4 | A | 0.0130 | 0.189 | 1.91 | 2.69 | 0.42 | 7.3 | Br 65%, K 18% |
| 78.8 | A | 0.0609 | 0.904 | 9.07 | 8.35 | 0.43 | 21.9 | Br 64%, K 19%, Pb 16% |
| 79.4 | A | 0.0001 | 0.0393 | 0.278 | 2.84 | 0.73 | 7.3 | Br 67%, K 16%, Pb 16% |
| 80.1 | A | 0.0064 | 0.0216 | 0.440 | 1.06 | 0.17 | 2.7 | Br 62%, Pb 23% |
| 80.3 | A | 0.0001 | 0.512 | 3.59 | 4.15 | 0.75 | 10.5 | Br 72%, Pb 16% |
| 81.3 | A | 0.0097 | 0.116 | 1.25 | 1.93 | 0.39 | 4.8 | Br 74%, K 16% |
| 81.9 | A | 0.0048 | 0.503 | 3.74 | 2.85 | 0.68 | 7.0 | Br 55%, Pb 22%, K 22% |
| 82.0 | A | 0.0021 | 0.105 | 0.826 | 1.92 | 0.61 | 4.7 | Br 60%, K 20%, Pb 19% |
| 82.8 | A | 0.0003 | 0.499 | 3.51 | 2.77 | 0.74 | 6.6 | Br 58%, K 30% |
| 82.9 | A | 0.0052 | 0.363 | 2.77 | 2.63 | 0.65 | 6.3 | Br 60%, K 22%, Pb 16% |
| 83.7 | A | 0.0230 | 0.183 | 2.31 | 2.73 | 0.31 | 6.4 | Br 72%, K 16% |
| 84.3 | A | 0.0391 | 0.593 | 5.91 | 4.59 | 0.43 | 10.6 | Br 69%, Pb 19% |
| 85.6 | A | 0.0290 | 0.680 | 6.06 | 5.36 | 0.51 | 12.1 | Br 74%, K 16%; stretches Pb–Br |
| 86.1 | A | 0.0021 | 0.274 | 2.01 | 1.92 | 0.69 | 4.3 | Br 62%, K 26% |
| 86.3 | A | 0.0002 | 0.313 | 2.20 | 3.18 | 0.75 | 7.1 | Br 68%, K 18%; stretches Pb–Br |
| 86.7 | A | 0.0039 | 0.420 | 3.11 | 4.18 | 0.68 | 9.2 | Br 61%, K 27%; stretches Pb–Br |
| 87.9 | A | 0.0314 | 0.387 | 4.12 | 3.85 | 0.39 | 8.2 | Br 65%, K 20% |
| 88.1 | A | 0.0004 | 0.902 | 6.33 | 4.19 | 0.75 | 8.9 | Br 48%, K 30%, Pb 21% |
| 89.1 | A | 0.0048 | 0.0743 | 0.734 | 2.47 | 0.44 | 5.2 | Br 63%, K 24% |
| 90.2 | A | 0.0828 | 0.459 | 6.94 | 4.96 | 0.25 | 10.1 | Br 58%, K 26%, Pb 15% |
| 91.4 | A | 0.0028 | 0.222 | 1.68 | 2.58 | 0.66 | 5.1 | Br 48%, K 43% |
| 91.8 | A | 0.0934 | 0.406 | 7.05 | 4.41 | 0.21 | 8.7 | Br 64%, K 22% |
| 92.3 | A | 0.0147 | 0.163 | 1.80 | 3.62 | 0.37 | 7.1 | Br 50%, K 43% |
| 92.5 | A | 0.0072 | 0.651 | 4.88 | 4.82 | 0.67 | 9.4 | Br 55%, K 35% |
| 93.7 | A | 0.0002 | 0.399 | 2.81 | 3.44 | 0.75 | 6.6 | Br 50%, K 32%, Pb 17% |
| 93.9 | A | 0.0956 | 0.126 | 5.19 | 5.06 | 0.08 | 9.6 | Br 55%, K 31% |
| 94.8 | A | 0.0210 | 0.384 | 3.64 | 3.92 | 0.46 | 7.3 | Br 59%, K 28% |
| 95.9 | A | 0.0453 | 0.0567 | 2.43 | 2.74 | 0.08 | 5.0 | Br 48%, K 44% |
| 97.2 | A | 0.0117 | 0.153 | 1.60 | 2.45 | 0.40 | 4.4 | Br 55%, K 34% |
| 97.9 | A | 0.0044 | 0.451 | 3.36 | 3.93 | 0.68 | 6.9 | Br 53%, K 34% |
| 98.5 | A | 0.193 | 0.712 | 13.7 | 8.31 | 0.18 | 14.5 | Br 64%, K 24% |
| 99.0 | A | 0.0014 | 0.264 | 1.91 | 3.76 | 0.71 | 6.5 | Br 59%, K 34% |
| 99.7 | A | 0.0058 | 0.282 | 2.23 | 3.59 | 0.61 | 6.1 | Br 48%, K 31%, Pb 19% |
| 100.4 | A | 0.0012 | 0.763 | 5.39 | 5.38 | 0.74 | 9.1 | Br 57%, K 36% |
| 100.6 | A | 0.0683 | 0.255 | 4.86 | 6.12 | 0.19 | 10.3 | Br 58%, K 35% |
| 102.0 | A | 0.0286 | 0.113 | 2.07 | 2.34 | 0.19 | 3.8 | Br 56%, K 30% |
| 102.5 | A | 0.0936 | 0.340 | 6.59 | 6.15 | 0.18 | 10.0 | Br 68%, K 27% |
| 102.8 | A | 0.0225 | 0.243 | 2.71 | 3.32 | 0.37 | 5.4 | Br 50%, K 34%, Pb 16% |
| 103.3 | A | 0.0737 | 0.223 | 4.88 | 5.91 | 0.16 | 9.5 | Br 52%, K 36% |
| 103.7 | A | 0.0024 | 0.154 | 1.19 | 3.81 | 0.64 | 6.1 | Br 59%, K 35% |
| 105.1 | A | 0.0030 | 0.484 | 3.52 | 5.26 | 0.70 | 8.2 | Br 47%, K 40% |
| 105.3 | A | 0.139 | 0.889 | 12.5 | 7.68 | 0.27 | 11.9 | Br 53%, K 42% |
| 106.0 | A | 0.148 | 0.608 | 10.9 | 7.58 | 0.20 | 11.6 | Br 54%, K 36% |
| 106.5 | A | 0.0023 | 0.120 | 0.939 | 2.73 | 0.62 | 4.1 | Br 54%, K 31%; stretches Pb–Br |
| 107.2 | A | 0.0204 | 0.204 | 2.35 | 2.88 | 0.35 | 4.3 | Br 55%, K 38% |
| 108.2 | A | 0.0546 | 0.119 | 3.29 | 2.93 | 0.12 | 4.3 | Br 61%, K 26%; stretches Pb–Br |
| 108.9 | A | 0.196 | 0.0728 | 9.33 | 7.85 | 0.02 | 11.4 | Br 52%, K 34% |
| 109.3 | A | 0.0030 | 0.506 | 3.67 | 4.99 | 0.70 | 7.2 | Br 62%, K 28%; stretches Pb–Br |
| 110.5 | A | 0.0019 | 0.122 | 0.940 | 4.24 | 0.64 | 6.0 | K 45%, Br 42% |
| 111.3 | A | 0.364 | 0.535 | 20.1 | 11.9 | 0.09 | 16.7 | Br 54%, K 35%; stretches Pb–Br |
| 111.8 | A | 0.0042 | 0.0720 | 0.693 | 2.86 | 0.45 | 4.0 | Br 48%, K 39% |
| 112.5 | A | 0.120 | 0.0857 | 6.00 | 5.38 | 0.04 | 7.4 | Br 54%, K 30% |
| 112.6 | A | 0.111 | 0.460 | 8.23 | 6.09 | 0.20 | 8.4 | Br 49%, K 44% |
| 113.6 | A | 0.0080 | 0.181 | 1.63 | 4.83 | 0.50 | 6.5 | Br 49%, K 38% |
| 114.5 | A | 0.348 | 0.106 | 16.4 | 12.2 | 0.02 | 16.3 | Br 56%, K 35% |
| 115.1 | A | 0.0439 | 0.120 | 2.82 | 7.42 | 0.15 | 9.8 | Br 49%, K 42% |
| 117.2 | A | 0 | 0.280 | 1.96 | 6.99 | 0.75 | 8.9 | Br 54%, K 35% |
| 117.8 | A | 0.258 | 0.217 | 13.1 | 10.6 | 0.05 | 13.5 | Br 50%, K 41% |
| 118.2 | A | 0.113 | 0.313 | 7.29 | 7.12 | 0.15 | 9.0 | Br 45%, K 43% |
| 119.0 | A | 0.0657 | 0.375 | 5.58 | 6.64 | 0.25 | 8.3 | Br 50%, K 37% |
| 120.5 | A | 0.0288 | 0.915 | 7.70 | 7.10 | 0.55 | 8.6 | Br 64%, K 27% |
| 122.2 | A | 0.0036 | 0.110 | 0.930 | 2.68 | 0.55 | 3.2 | K 55%, Br 27%, Pb 17% |
| 123.2 | A | 0.0231 | 1.03 | 8.25 | 7.26 | 0.60 | 8.5 | Br 54%, K 33%; stretches Pb–Br |
| 123.8 | A | 0.0173 | 1.11 | 8.58 | 8.39 | 0.64 | 9.7 | Br 46%, K 46% |
| 124.5 | A | 0.0594 | 0.0194 | 2.81 | 4.01 | 0.02 | 4.6 | Br 47%, K 39% |
| 125.3 | A | 0.255 | 0.340 | 13.8 | 8.92 | 0.08 | 10.1 | K 46%, Br 33%, Pb 19% |
| 126.2 | A | 0.0358 | 0.199 | 3.00 | 5.14 | 0.25 | 5.8 | K 63%, Br 27% |
| 128.0 | A | 0.0964 | 0.381 | 7.01 | 6.09 | 0.20 | 6.7 | K 72%, Br 23% |
| 128.7 | A | 0.0684 | 0.463 | 6.32 | 5.09 | 0.28 | 5.5 | K 48%, Br 40% |
| 129.2 | A | 0.0724 | 0.289 | 5.28 | 5.27 | 0.20 | 5.7 | K 48%, Br 45% |
| 130.0 | A | 0.0657 | 0.264 | 4.80 | 4.32 | 0.20 | 4.6 | Br 54%, K 41% |
| 131.3 | A | 0.0510 | 0.115 | 3.10 | 3.80 | 0.13 | 4.0 | K 49%, Br 42% |
| 132.0 | A | 0 | 0.304 | 2.13 | 2.78 | 0.75 | 2.9 | K 53%, Br 39% |
| 133.0 | A | 0.0017 | 0.476 | 3.41 | 5.28 | 0.72 | 5.4 | K 45%, Br 27%, Pb 26% |
| 133.8 | A | 0.0409 | 0.142 | 2.83 | 3.75 | 0.18 | 3.8 | K 45%, Br 29%, Pb 24% |
| 135.0 | A | 0.0013 | 0.704 | 4.99 | 6.15 | 0.74 | 6.1 | K 42%, Br 35%, Pb 21% |
| 137.0 | A | 0.0487 | 0.369 | 4.78 | 9.67 | 0.30 | 9.4 | K 51%, Br 40% |
| 138.2 | A | 0.0492 | 0.289 | 4.24 | 13.9 | 0.26 | 13.3 | Br 47%, K 46% |
| 139.4 | A | 1.03 | 2.12 | 61.0 | 26.6 | 0.12 | 25.1 | K 61%, Br 33% |
| 140.9 | A | 0.0869 | 0.0603 | 4.33 | 10.2 | 0.04 | 9.4 | K 67%, Br 28% |
| 142.5 | A | 0.0376 | 0.297 | 3.77 | 9.66 | 0.31 | 8.8 | K 62%, Br 29% |
| 144.5 | A | 0.0049 | 0.240 | 1.90 | 10.1 | 0.61 | 9.0 | K 65%, Br 32% |
| 145.2 | A | 0.411 | 1.05 | 25.9 | 19.8 | 0.14 | 17.4 | K 56%, Br 36% |
| 145.7 | A | 0.798 | 2.69 | 54.8 | 26.7 | 0.17 | 23.3 | Br 57%, K 28%; stretches Pb–Br |
| 147.6 | A | 0.438 | 1.49 | 30.1 | 25.9 | 0.17 | 22.2 | K 60%, Br 33% |
| 150.0 | A | 0.612 | 1.69 | 39.3 | 31.1 | 0.15 | 25.9 | Br 55%, K 33%; stretches Pb–Br |
| 150.6 | A | 0.0701 | 0.0980 | 3.84 | 21.4 | 0.08 | 17.7 | K 64%, Br 30% |
| 154.0 | A | 0.0088 | 0.290 | 2.43 | 5.90 | 0.56 | 4.7 | K 75%, Br 20% |
| 155.2 | A | 0.0009 | 0.319 | 2.27 | 14.9 | 0.73 | 11.7 | K 74%, Br 23% |
| 156.8 | A | 0.0552 | 0.314 | 4.68 | 9.70 | 0.25 | 7.5 | K 66%, Br 28% |
| 159.1 | A | 0.0120 | 0.0513 | 0.898 | 8.33 | 0.21 | 6.3 | K 63%, Br 33% |
| 159.8 | A | 0.698 | 0.308 | 33.6 | 19.3 | 0.03 | 14.4 | K 51%, Br 41% |
| 163.0 | A | 0.0724 | 0.231 | 4.87 | 6.94 | 0.17 | 5.0 | K 47%, Br 33% |
| 167.8 | A | 0.0998 | 0.140 | 5.47 | 5.33 | 0.08 | 3.7 | K 45%, Ca 31%, Br 22% |
| 169.7 | A | 0.0803 | 0.298 | 5.70 | 4.77 | 0.19 | 3.2 | K 60%, Br 27% |
| 177.6 | A | 0.0360 | 0.252 | 3.38 | 2.55 | 0.29 | 1.6 | K 65%, Br 22% |
| 186.6 | A | 0.0024 | 0.479 | 3.46 | 3.52 | 0.71 | 2.0 | Ca 69%, Br 22% |
| 234.6 | A | 0.644 | 1.20 | 37.4 | 35.4 | 0.11 | 14.0 | O 84%; stretches Pb–O |
| 235.7 | A | 0.0920 | 0.412 | 7.03 | 7.77 | 0.21 | 3.1 | O 84%; stretches Pb–O |
| 244.7 | A | 0.0704 | 0.355 | 5.66 | 5.86 | 0.23 | 2.2 | Ca 79%, Br 20% |
| 258.3 | A | 3.34 | 0.922 | 157 | 123 | 0.02 | 41.9 | O 88%; stretches Pb–O symmetrically |
| 262.3 | A | 1.25 | 0.244 | 58.0 | 92.3 | 0.01 | 30.7 | O 89%; stretches Pb–O symmetrically |
| 345.3 | A | 0.0529 | 4.69 | 35.2 | 32.4 | 0.67 | 7.1 | O 97%; stretches Pb–O out of phase |
| 349.1 | A | 0.0057 | 2.95 | 20.9 | 24.5 | 0.73 | 5.3 | O 97%; stretches Pb–O out of phase |
| 433.4 | A | 0.0752 | 1.06 | 10.8 | 6.49 | 0.42 | 1.0 | O 95%; stretches Pb–O |
| 441.3 | A | 0 | 0.0513 | 0.361 | 0.527 | 0.74 | 0.1 | O 96%; stretches Pb–O |
| 443.3 | A | 0.308 | 1.47 | 24.1 | 16.5 | 0.22 | 2.5 | O 95%; stretches Pb–O |
| 447.5 | A | 0.0001 | 0.0188 | 0.135 | 0.667 | 0.72 | 0.1 | O 95%; stretches Pb–O |
| 518.4 | A | 0.458 | 4.58 | 52.7 | 48.2 | 0.35 | 6.0 | O 98%; stretches Pb–O symmetrically |
| 521.5 | A | 0.0450 | 0.477 | 5.37 | 9.26 | 0.36 | 1.1 | O 98%; stretches Pb–O symmetrically |

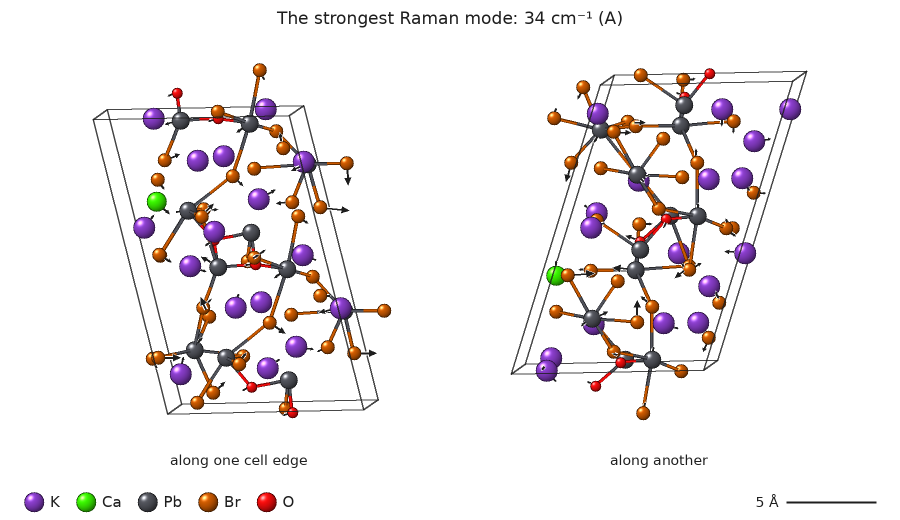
The strongest Raman mode of ordering F1-40 (P1), at 34 cm⁻¹ (A). Its kinetic energy and motion: Br 54%, Pb 38%. The arrows give the atoms' displacements, much enlarged and seen along two edges of the cell. Those under 15% of the largest are left out.

With each line a Lorentzian of 6 cm⁻¹, an assumed width, the spectrum's peaks are as follows, in % of the tallest.

| cm⁻¹ | Height |
| --- | --- |
| 21 | 37.6 |
| 34 | 100.0 |
| 46 | 69.1 |
| 50 | 64.0 |
| 59 | 56.8 |
| 72 | 49.7 |
| 92 | 29.5 |
| 103 | 30.7 |
| 112 | 29.6 |
| 124 | 20.9 |
| 140 | 23.8 |
| 146 | 28.5 |
| 186 | 1.6 |
| 235 | 5.3 |
| 245 | 2.0 |
| 259 | 15.3 |
| 346 | 2.7 |
| 434 | 0.4 |
| 443 | 0.8 |
| 518 | 1.9 |

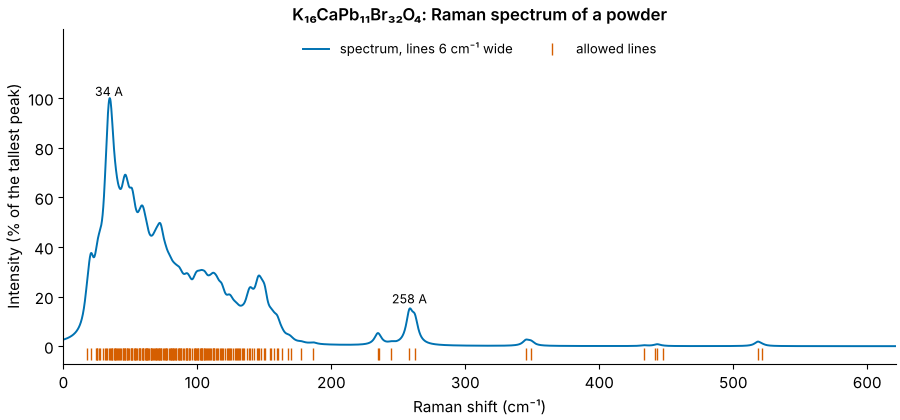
The Stokes Raman spectrum of a powder of ordering F1-40 (P1), for a laser at 532 nm and 300 K, with resonance left out, with an assumed width of 6 cm⁻¹. The ticks mark every real line that symmetry allows.

#### Error bars

The program's bound of 1.79 Å² is 11% of the largest slope, 16.3 Å². An area goes as a slope's square, so the strongest lines' areas are within about 22%, and weak lines' less well.

The error bars are numerical, and rounded up. They leave out the functional's own error, which is usually the larger, and all effects of temperature.

### The polymorph's average

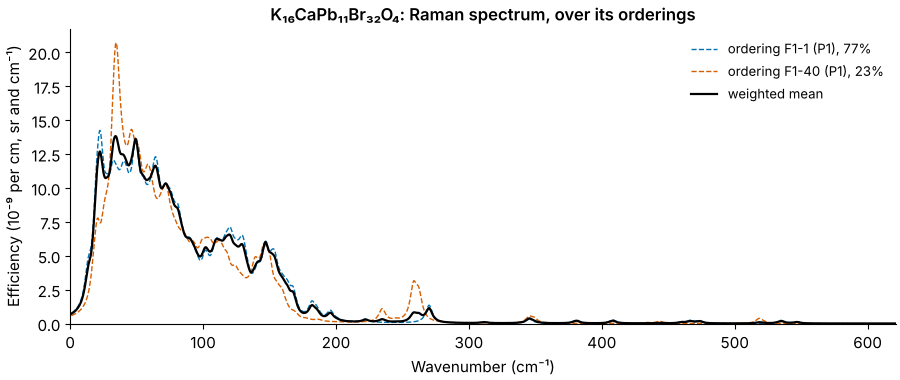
The Raman spectrum of each ordering that was calculated, with the share of the polymorph that it stands for at 300 K, and their mean, weighted by those shares alone. Real disorder would also widen the lines.

```
Our DFT code, r²SCAN, the Raman tensors by third-order perturbation theory: 64 atoms (P1 at rest), 2×2×1 k-points, 500 eV, 15.9 min on one NVIDIA GB200 GPU
Our DFT code, r²SCAN, the Raman tensors by third-order perturbation theory: 64 atoms (P1 at rest), 2×2×1 k-points, 500 eV, 15.1 min on one NVIDIA GB200 GPU
```

### Limits

The polarisability is the static one. Widths are assumed, and overtones and longitudinal lines are left out.
